# Simulated properties of Ce3Tl2Zn2O9, polymorph S1 (part 3 of 3)

The nominal charges in Ce3Tl2Zn2O9 are Ce +4, Tl +1, Zn +2 and O -2. A structure search gave the polymorphs and their orderings their names. “The learned potential” is the interatomic potential of that search. PET-MAD and PET-OMat are open learned potentials, and are named wherever they're used. Our DFT code, like VASP, is a plane-wave DFT code. These logs supplement a report on the compound, whose other calculations supply the inputs that aren't derived here.

S1, an ordered state, as relaxed in r²SCAN+rVV10 with no U, in fractional coordinates:
P1; a 7.734, b 7.794, c 16.420, α 83.1, β 80.8, γ 89.9
Ce 0.150 0.385 0.494
Ce 0.150 0.892 0.488
Ce 0.460 0.677 0.327
Ce 0.844 0.605 0.663
Ce 0.327 0.600 0.660
Ce 0.457 0.184 0.322
Ce 0.642 0.891 0.493
Ce 0.643 0.385 0.499
Ce 0.949 0.190 0.328
Ce 0.341 0.100 0.659
Ce 0.842 0.081 0.660
Ce 0.942 0.669 0.333
Tl 0.063 0.284 0.837
Tl 0.497 0.233 0.025
Tl 0.761 0.580 0.884
Tl 0.499 0.731 0.066
Tl 0.224 0.570 0.936
Tl 0.767 0.479 0.156
Tl 0.040 0.207 0.065
Tl 0.810 0.971 0.951
Zn 0.278 0.989 0.184
Zn 0.727 0.950 0.192
Zn 0.093 0.826 0.791
Zn 0.543 0.862 0.797
Zn 0.073 0.781 0.112
Zn 0.232 0.446 0.192
Zn 0.503 0.291 0.805
Zn 0.294 0.966 0.937
O 0.468 0.784 0.913
O 0.313 0.342 0.737
O 0.281 0.979 0.064
O 0.211 0.195 0.232
O 0.884 0.929 0.091
O 0.476 0.944 0.239
O 0.110 0.806 0.229
O 0.351 0.821 0.737
O 0.183 0.163 0.403
O 0.182 0.658 0.403
O 0.121 0.617 0.573
O 0.363 0.871 0.572
O 0.060 0.608 0.745
O 0.368 0.365 0.575
O 0.429 0.914 0.405
O 0.923 0.915 0.403
O 0.610 0.619 0.589
O 0.085 0.860 0.908
O 0.682 0.461 0.771
O 0.781 0.820 0.745
O 0.750 0.165 0.244
O 0.730 0.712 0.254
O 0.443 0.464 0.245
O 0.989 0.452 0.255
O 0.215 0.586 0.088
O 0.576 0.102 0.740
O 0.665 0.654 0.420
O 0.670 0.164 0.410
O 0.873 0.870 0.573
O 0.865 0.358 0.594
O 0.617 0.112 0.576
O 0.122 0.118 0.570
O 0.919 0.401 0.422
O 0.430 0.406 0.410
O 0.064 0.064 0.736
O 0.368 0.204 0.910
Ce has 7 or 8 O at 2.14–2.58 Å; Tl has 2 to 4 O at 2.31–2.79 Å (uncounted ones from 2.84); Zn has 4 O at 1.89–2.21 Å.
By those neighbours, the Ce polyhedra share corners and edges with one another and form sheets; the Tl polyhedra share corners and edges with one another and form isolated groups; the Zn polyhedra share corners and edges with one another and form sheets. All the bonds between cations and anions together form a three-dimensional network.

A calculation below may use another cell or other axes, or relax the structure again.

## Optical properties of Ce3Tl2Zn2O9 in polymorph S1

Values are for ordering S1 (P1) alone. It stands for 100% of this polymorph's weight at 300 K, which includes any orderings that have no DFT of their own.

#### Set-up

The cell has 64 atoms, and these vectors in Å, which fix the axes x, y and z and all fractional coordinates: a₁ = (7.7338, 0.0000, 0.0000); a₂ = (0.0108, 7.7938, 0.0000); a₃ = (2.6232, 1.9792, 16.0880). The ground state is that of r²SCAN+rVV10 in VASP, at 600 eV on a 2×2×1 mesh, with 576 valence electrons.

```
       N       E                     dE             d eps       ncg     rms          rms(c)
DAV:   1    -0.122812252459E+04   -0.12281E+04   -0.22523E-04  3510   0.492E-02    0.256E-02
DAV:   2    -0.122812252553E+04   -0.93583E-06   -0.25283E-05  2235   0.269E-02    0.243E-02
DAV:   3    -0.122812252507E+04    0.45952E-06   -0.69567E-06  1740   0.186E-02    0.236E-02
DAV:   4    -0.122812252437E+04    0.70068E-06   -0.63952E-06  1740   0.115E-02    0.225E-02
DAV:   5    -0.122812252083E+04    0.35374E-05   -0.29835E-06  1740   0.195E-02
   1 F= -.12281225E+04 E0= -.12281225E+04  d E =-.370107E-89
```

Its density was then held while many empty bands were found on other meshes. ε₂ is the sum of the squared dipoles of all the vertical transitions at each energy, broadened by Gaussians of 0.1 eV, since tetrahedra need too much memory in so large a cell. This treats electrons and holes as independent, so it has no excitons, no local fields and no transitions that need a phonon. These are the optical run's main settings.

```
ENCUT = 600
NBANDS = 560
ISMEAR = 0
SIGMA = 0.1
METAGGA = R2SCAN
LUSE_VDW = True
BPARAM = 11.95
CPARAM = 0.0093
ICHARG = 11
LOPTICS = True
OMEGAMAX = 120
NEDOS = 12001
CSHIFT = 1e-06
```

#### Convergence

On the 2×2×1 mesh VASP's real part begins with the static tensor:

```
  frequency dependent      REAL DIELECTRIC FUNCTION (independent particle, no local field effects) density-density
     E(ev)        X           Y           Z
    0.000000    6.685368    6.860058    6.542976
```

On the 3×3×2 mesh VASP's real part begins with the static tensor:

```
  frequency dependent      REAL DIELECTRIC FUNCTION (independent particle, no local field effects) density-density
     E(ev)        X           Y           Z
    0.000000    6.762286    6.904962    6.593051
```

| Mesh | Distinct points | Bands | Complete to (eV) | Least direct gap (eV) | ε₁(0) along x | Along y | Along z | Mean |
| --- | --- | --- | --- | --- | --- | --- | --- | --- |
| 2×2×1 | 4 | 570 | 18.83 | 0.929 | 6.683 | 6.858 | 6.541 | 6.694 |
| 3×3×2 | 10 | 600 | 20.53 | 0.979 | 6.760 | 6.903 | 6.591 | 6.751 |

A run is complete up to its top band's lowest level, measured from the valence top. VASP rounds the number of bands up to suit its processors, so two meshes can have unlike numbers. The finer mesh is the one used from here on. As a check, the static limit was also summed directly from the dipoles at the mesh's points, as ε = 1 + (8π e²/V) Σ w r²/ΔE, where r² is the squared dipole as a mean over x, y and z, with e² = 14.400 eV Å, V = 969.71 Å³ and w each point's weight with its spins. That gives 6.751, against 6.753 from VASP. Up to 16 eV, where both runs are complete, this sum is 6.363 on the coarser mesh and 6.371 on the finer. The table shows how this sum and the oscillator strengths build up with the transitions' energy.

| Up to (eV) | ε₁(0) so far | Electrons' worth of strength |
| --- | --- | --- |
| 1 | 1.000 | 0.00 |
| 2 | 1.261 | 0.53 |
| 3 | 2.412 | 5.98 |
| 4 | 3.504 | 15.24 |
| 5 | 4.212 | 25.20 |
| 6 | 4.672 | 34.83 |
| 7 | 4.926 | 42.35 |
| 8 | 5.183 | 52.58 |
| 10 | 5.693 | 81.74 |
| 12 | 6.078 | 113.95 |
| 14 | 6.278 | 137.23 |
| 16 | 6.371 | 151.91 |
| 18 | 6.439 | 165.68 |
| 20 | 6.502 | 181.82 |
| 22 | 6.587 | 208.03 |
| 24 | 6.652 | 232.08 |
| 26 | 6.695 | 250.94 |
| 28 | 6.724 | 265.90 |
| 30 | 6.738 | 273.97 |
| all | 6.751 | 283.58 |

A complete set of bands would give about the cell's 576 electrons, so 292 are missing, all in transitions above 20.53 eV. One electron's strength at the energy ΔE adds (4π e² ħ²/mV)/ΔE² = 1.42 eV²/ΔE² to the static permittivity. So the permittivity here is too low, by at most 292 × 1.42/20.53² = 0.99, and by less as far as those transitions lie higher.

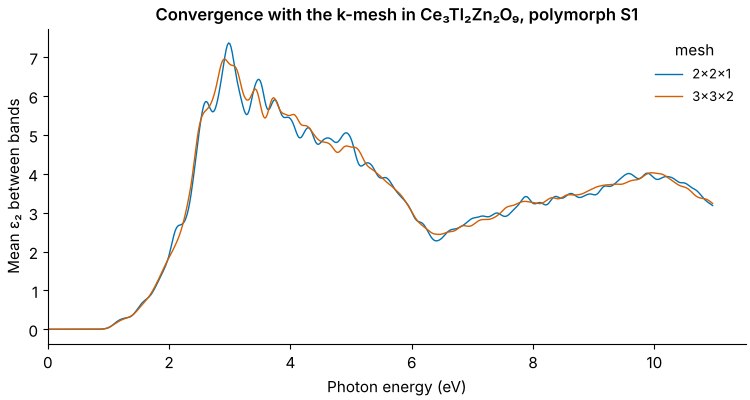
The mean ε₂ of transitions between bands on each k-mesh, as calculated, with no shift and no further smoothing.

#### The gap

The band edges were sought on the finer mesh and in a further run at the held density, at Γ and at the band edges' own points. These are VASP's levels in eV round the gap, where the edges and the least direct gap lie.

```
 k-point     1 :       0.0000    0.3333    0.0000
  band No.  band energies     occupation
    287       4.2312      2.00000
    288       4.3561      2.00000
    289       5.3355      0.00000
    290       5.3642      0.00000
 k-point     2 :       0.0000    0.0000    0.0000
  band No.  band energies     occupation
    287       4.0391      2.00000
    288       4.1571      2.00000
    289       5.3130      0.00000
    290       5.3410      0.00000
```

So r²SCAN+rVV10 has the valence top at (0, 0.333, 0) and the conduction bottom at Γ, and its gap is 5.3130 − 4.3561 = 0.957 eV. The least direct gap is 0.979 eV, at (0, 0.333, 0).

A semilocal functional tends to make gaps too narrow, so the levels were calculated again in the hybrid HSE06. A gap needs fewer k-points than a spectrum does. It was run at 500 eV on a 2×2×1 mesh, with the band edges' own points added at no weight where the mesh lacks them. r²SCAN was run first with the same settings and no rVV10, to give the starting orbitals and a gap to compare with.

```
 k-point     3 :       0.0000    0.5000    0.0000
  band No.  band energies     occupation
    287       4.3228      2.00000
    288       4.4386      2.00000
    289       5.3632      0.00000
    290       5.3891      0.00000
 k-point     1 :       0.0000    0.0000    0.0000
  band No.  band energies     occupation
    287       4.0676      2.00000
    288       4.1823      2.00000
    289       5.3326      0.00000
    290       5.3575      0.00000
```

Its gap is 5.3326 − 4.4386 = 0.894 eV, and its least direct gap among these few points 0.925 eV. The hybrid then took these settings and cycles.

```
ENCUT = 500
NBANDS = 380
GGA = PE
LHFCALC = True
HFSCREEN = 0.20787
PRECFOCK = Fast
```

```
       N       E                     dE             d eps       ncg     rms          rms(c)
DAV:   1    -0.527430664635E+03   -0.52743E+03   -0.10292E+01  6620   0.419E+01    0.330E+01
DAV:   2    -0.525882695560E+03    0.15480E+01   -0.48971E+00  5660   0.873E+00    0.362E+01
DAV:   3    -0.525850923646E+03    0.31772E-01   -0.19124E+00  6360   0.556E+00    0.500E+01
DAV:   4    -0.525879576704E+03   -0.28653E-01   -0.39800E-01  6660   0.262E+00    0.491E+01
DAV:   5    -0.525827508991E+03    0.52068E-01   -0.28828E-01  6600   0.196E+00    0.363E+01
DAV:   6    -0.525843827726E+03   -0.16319E-01   -0.94698E-02  6440   0.941E-01    0.249E+01
DAV:   7    -0.525839727965E+03    0.40998E-02   -0.88243E-03  4040   0.538E-01    0.187E+01
DAV:   8    -0.525839691692E+03    0.36273E-04   -0.49392E-03  4080   0.306E-01
   1 F= -.52583969E+03 E0= -.52583969E+03  d E =-.233826E-36
```

These are its levels at every point that was run.

```
 k-point     1 :       0.0000    0.0000    0.0000
  band No.  band energies     occupation
    287       3.7555      2.00000
    288       3.9093      2.00000
    289       5.9807      0.00000
    290       6.0167      0.00000
 k-point     2 :       0.5000    0.0000    0.0000
  band No.  band energies     occupation
    287       3.9782      2.00000
    288       4.0145      2.00000
    289       6.0266      0.00000
    290       6.0381      0.00000
 k-point     3 :       0.0000    0.5000    0.0000
  band No.  band energies     occupation
    287       4.0909      2.00000
    288       4.2379      2.00000
    289       6.0189      0.00000
    290       6.0417      0.00000
 k-point     4 :       0.5000    0.5000    0.0000
  band No.  band energies     occupation
    287       3.7064      2.00000
    288       4.0168      2.00000
    289       6.0417      0.00000
    290       6.0610      0.00000
 k-point     5 :       0.0000    0.3333    0.0000
  band No.  band energies     occupation
    287       4.0097      2.00000
    288       4.1624      2.00000
    289       6.0081      0.00000
    290       6.0344      0.00000
```

The valence top lies at (0, 0.5, 0) and the conduction bottom at Γ, so the gap is 5.9807 − 4.2379 = 1.743 eV. Among these points the least direct gap is 1.781 eV, at (0, 0.5, 0). At the same settings the hybrid thus changes the gap by +0.849 eV. Those settings, with no rVV10, a lower cutoff and fewer points, take the gap from r²SCAN+rVV10's 0.957 to 0.894 eV, which no error bar here covers. Against the gap of the spectrum's own bands, HSE06's lies 1.7428 − 0.9569 = 0.7859 eV higher. Moving all their empty levels up by that puts their least direct gap at 0.979 + 0.786 = 1.77 eV.

For an error bar both were run again on a 1×1×1 mesh. First r²SCAN, then HSE06:

```
 k-point     2 :       0.0000    0.3333    0.0000
  band No.  band energies     occupation
    287       4.2611      2.00000
    288       4.3828      2.00000
    289       5.4046      0.00000
    290       5.4322      0.00000
 k-point     1 :       0.0000    0.0000    0.0000
  band No.  band energies     occupation
    287       4.0783      2.00000
    288       4.1938      2.00000
    289       5.3819      0.00000
    290       5.4025      0.00000
```

```
 k-point     2 :       0.0000    0.3333    0.0000
  band No.  band energies     occupation
    287       4.0257      2.00000
    288       4.1751      0.31347
    289       6.0699      0.00000
    290       6.0946      0.00000
 k-point     1 :       0.0000    0.0000    0.0000
  band No.  band energies     occupation
    287       3.7474      2.00000
    288       3.8961      2.00000
    289       6.0427      0.00000
    290       6.0663      0.00000
```

Filled bands are counted from the number of electrons, so the lower half of each point's levels is filled. VASP prints other occupations for some, since it smears them, and points of no weight don't set its Fermi level.

Here the gaps are 5.3819 − 4.3828 = 0.999 eV and 6.0427 − 4.1751 = 1.868 eV, so the hybrid's change is +0.868 eV. HSE06's gaps on the two meshes differ by |1.7428 − 1.8676| = 0.1248 eV.

Heavy atoms' orbitals make up part of the band edges, so r²SCAN was also run with spinors and spin–orbit coupling, self-consistently on a 2×2×1 mesh with the band edges' own points added. These are the edges without the coupling, and then with it, where each level holds one electron.

```
 k-point     3 :       0.0000    0.5000    0.0000
  band No.  band energies     occupation
    287       4.3143      2.00000
    288       4.4334      2.00000
    289       5.3655      0.00000
    290       5.3913      0.00000
 k-point     1 :       0.0000    0.0000    0.0000
  band No.  band energies     occupation
    287       4.0590      2.00000
    288       4.1768      2.00000
    289       5.3350      0.00000
    290       5.3626      0.00000
```

```
 k-point     3 :       0.0000    0.5000    0.0000
  band No.  band energies     occupation
    573       4.3107      1.00000
    574       4.3107      1.00000
    575       4.4249      1.00000
    576       4.4249      1.00000
    577       5.2301      0.00000
    578       5.2301      0.00000
    579       5.2615      0.00000
    580       5.2615      0.00000
 k-point     1 :       0.0000    0.0000    0.0000
  band No.  band energies     occupation
    573       4.0479      1.00000
    574       4.0479      1.00000
    575       4.1691      1.00000
    576       4.1691      1.00000
    577       5.2104      0.00000
    578       5.2104      0.00000
    579       5.2378      0.00000
    580       5.2378      0.00000
```

The gap goes from 5.3350 − 4.4334 = 0.902 eV to 5.2104 − 4.4249 = 0.785 eV, a change of -0.116 eV. Added to HSE06's gap, that gives 1.63 eV. The spectrum below leaves the coupling out.

#### Which transitions are allowed

A transition's oscillator strength along an axis is f = ΔE |r|² / (ħ²/2m), with r the dipole between its two states, read from VASP's file WAVEDER. It is added up over degenerate levels, for one spin. ħ²/2m is 3.810 eV Å². Here and below, physical constants are CODATA's. V1 is the highest filled band and C1 the lowest empty one. Here a transition counts as allowed if f reaches 0.05 along some axis, as forbidden if it stays under 0.001, and as weak in between. These are the lowest at the points of the further run, among those from at most the 11 highest filled bands to at most the 7 lowest empty ones, with r²SCAN+rVV10's own energies.

At (0, 0.333, 0):

| ΔE (eV) | From | To | r² along x, y, z (Å²) | f along x | f along y | f along z | Kind |
| --- | --- | --- | --- | --- | --- | --- | --- |
| 0.979 | V1 (O p 48% and Tl s 35%) | C1 (Ce f 98%) | 0.0008, 0.0016, 0.0002 | 0.0002 | 0.0004 | 0.0001 | forbidden |
| 1.008 | V1 (O p 48% and Tl s 35%) | C2 (Ce f 98%) | 0.0003, 0.0005, 0.0003 | 0.0001 | 0.0001 | 0.0001 | forbidden |
| 1.019 | V1 (O p 48% and Tl s 35%) | C3 (Ce f 98%) | 0.0013, 0.0006, 0.0102 | 0.0003 | 0.0001 | 0.0027 | weak |
| 1.035 | V1 (O p 48% and Tl s 35%) | C4 (Ce f 98%) | 0.0006, 0.0020, 0.0016 | 0.0002 | 0.0006 | 0.0004 | forbidden |
| 1.058 | V1 (O p 48% and Tl s 35%) | C5 (Ce f 98%) | 0.0016, 0.0012, 0.0024 | 0.0004 | 0.0003 | 0.0007 | forbidden |
| 1.074 | V1 (O p 48% and Tl s 35%) | C6 (Ce f 98%) | 0.0025, 0.0003, 0.0010 | 0.0007 | 0.0001 | 0.0003 | forbidden |
| 1.093 | V1 (O p 48% and Tl s 35%) | C7 (Ce f 99%) | 0.0009, 0.0016, 0.0015 | 0.0003 | 0.0005 | 0.0004 | forbidden |
| 1.104 | V2 (O p 47% and Tl s 37%) | C1 (Ce f 98%) | 0.0009, 0.0004, 0.0018 | 0.0003 | 0.0001 | 0.0005 | forbidden |
| 1.133 | V2 (O p 47% and Tl s 37%) | C2 (Ce f 98%) | 0.0007, 0.0022, 0.0009 | 0.0002 | 0.0006 | 0.0003 | forbidden |
| 1.144 | V2 (O p 47% and Tl s 37%) | C3 (Ce f 98%) | 0.0006, 0.0013, 0.0020 | 0.0002 | 0.0004 | 0.0006 | forbidden |
| 1.160 | V2 (O p 47% and Tl s 37%) | C4 (Ce f 98%) | 0.0001, 0.0007, 0.0024 | 0.0000 | 0.0002 | 0.0007 | forbidden |
| 1.183 | V2 (O p 47% and Tl s 37%) | C5 (Ce f 98%) | 0.0001, 0.0002, 0.0027 | 0.0000 | 0.0001 | 0.0008 | forbidden |

At Γ:

| ΔE (eV) | From | To | r² along x, y, z (Å²) | f along x | f along y | f along z | Kind |
| --- | --- | --- | --- | --- | --- | --- | --- |
| 1.156 | V1 (O p 51% and Tl s 32%) | C1 (Ce f 98%) | 0.0031, 0.0017, 0.0023 | 0.0009 | 0.0005 | 0.0007 | forbidden |
| 1.184 | V1 (O p 51% and Tl s 32%) | C2 (Ce f 99%) | 0.0000, 0.0000, 0.0015 | 0.0000 | 0.0000 | 0.0005 | forbidden |
| 1.198 | V1 (O p 51% and Tl s 32%) | C3 (Ce f 99%) | 0.0042, 0.0029, 0.0233 | 0.0013 | 0.0009 | 0.0073 | weak |
| 1.203 | V1 (O p 51% and Tl s 32%) | C4 (Ce f 98%) | 0.0011, 0.0022, 0.0007 | 0.0003 | 0.0007 | 0.0002 | forbidden |
| 1.246 | V1 (O p 51% and Tl s 32%) | C5 (Ce f 98%) | 0.0027, 0.0038, 0.0053 | 0.0009 | 0.0012 | 0.0018 | weak |
| 1.267 | V1 (O p 51% and Tl s 32%) | C6 (Ce f 98%) | 0.0000, 0.0028, 0.0142 | 0.0000 | 0.0009 | 0.0047 | weak |
| 1.274 | V2 (O p 56% and Tl s 26%) | C1 (Ce f 98%) | 0.0001, 0.0008, 0.0004 | 0.0000 | 0.0003 | 0.0001 | forbidden |
| 1.278 | V1 (O p 51% and Tl s 32%) | C7 (Ce f 100%) | 0.0003, 0.0000, 0.0007 | 0.0001 | 0.0000 | 0.0002 | forbidden |
| 1.302 | V2 (O p 56% and Tl s 26%) | C2 (Ce f 99%) | 0.0001, 0.0019, 0.0018 | 0.0000 | 0.0006 | 0.0006 | forbidden |
| 1.316 | V2 (O p 56% and Tl s 26%) | C3 (Ce f 99%) | 0.0005, 0.0014, 0.0045 | 0.0002 | 0.0005 | 0.0016 | weak |
| 1.321 | V2 (O p 56% and Tl s 26%) | C4 (Ce f 98%) | 0.0018, 0.0014, 0.0000 | 0.0006 | 0.0005 | 0.0000 | forbidden |
| 1.364 | V2 (O p 56% and Tl s 26%) | C5 (Ce f 98%) | 0.0000, 0.0009, 0.0001 | 0.0000 | 0.0003 | 0.0000 | forbidden |

The lowest transition, at (0, 0.333, 0), goes from O p 48% and Tl s 35% to Ce f 98%. It is forbidden. None of the transitions listed is allowed.

#### The spectrum

These are rows of VASP's imaginary part, every 0.1 eV and then every 0.5, on the 3×3×2 mesh, from just under the gap, before any shift.

```
  frequency dependent IMAGINARY DIELECTRIC FUNCTION (independent particle, no local field effects) density-density
     E(ev)      X         Y         Z
    0.700000    0.000000    0.000001    0.000002
    0.800000    0.000070    0.000216    0.000270
    0.900000    0.002589    0.006309    0.007832
    1.000000    0.025071    0.045889    0.063207
    1.100000    0.083019    0.115743    0.207801
    1.200000    0.146302    0.181452    0.355340
    1.300000    0.191302    0.238010    0.437985
    1.400000    0.236463    0.326625    0.545430
    1.500000    0.332937    0.524925    0.730526
    1.600000    0.491903    0.737148    0.914355
    1.700000    0.674208    0.924979    1.163336
    1.800000    0.882742    1.246036    1.482784
    1.900000    1.142573    1.717427    1.727468
    2.000000    1.443278    2.145280    1.942636
    2.100000    1.802415    2.443740    2.219879
    2.200000    2.332713    2.789382    2.558544
    2.300000    3.129512    3.434919    3.064584
    2.400000    3.943957    4.786106    3.733572
    2.500000    4.977607    6.403506    4.362142
    2.600000    5.506133    6.614051    4.809754
    2.700000    5.850996    6.511678    5.152945
    2.800000    7.394684    6.633076    5.214886
    2.900000    8.404175    7.164807    5.284854
    3.000000    7.639917    7.386841    5.361879
    3.100000    7.320388    7.336570    5.447804
    3.200000    6.895426    6.605644    5.173386
    3.300000    7.022019    5.902308    4.747395
    3.400000    6.601777    7.212635    4.678560
    3.500000    5.888767    7.004205    4.604536
    3.600000    5.905701    5.653794    4.903460
    3.700000    6.431878    5.951829    5.420993
    3.800000    6.024165    5.875236    5.257141
    3.900000    5.815656    5.857104    4.881205
    4.000000    5.967037    5.505755    5.155760
    4.100000    5.415028    5.331199    5.570140
    4.200000    4.866414    5.381342    5.404017
    4.300000    5.198622    5.409299    4.994742
    4.400000    4.892662    5.008909    4.995806
    4.500000    4.611519    4.892801    5.055038
    4.600000    4.712170    4.701681    5.040075
    4.700000    4.539439    4.404741    5.077244
    4.800000    4.306863    4.250258    5.110387
    4.900000    4.316255    4.320499    5.494179
    5.000000    4.294525    4.341101    5.424060
    5.100000    4.476400    4.448270    5.041748
    5.200000    4.337770    4.179099    4.641635
    5.300000    4.178107    3.902547    4.406937
    5.400000    4.042174    3.683910    4.417106
    5.500000    3.877145    3.411427    4.481872
    5.600000    3.639815    3.241410    4.410088
    5.700000    3.482667    3.194722    4.217396
    5.800000    3.318793    3.125090    4.029310
    5.900000    3.106308    2.929871    3.818205
    6.000000    2.941561    2.658620    3.481914
    6.100000    2.683838    2.448853    3.201717
    6.200000    2.549792    2.379033    2.998192
    6.300000    2.397382    2.292763    2.837358
    6.400000    2.322374    2.216932    2.787048
    6.500000    2.339972    2.322447    2.708637
    6.600000    2.384558    2.408900    2.708540
    6.700000    2.440268    2.449057    2.706783
    6.800000    2.601865    2.582858    2.717350
    6.900000    2.675675    2.623722    2.673869
    7.000000    2.692927    2.686350    2.645509
    7.100000    2.777454    2.846643    2.744052
    7.200000    2.853061    2.936134    2.706683
    7.300000    2.929351    2.984114    2.615276
    7.400000    2.986107    3.035182    2.695436
    7.500000    3.161294    3.074022    2.911333
    7.600000    3.329786    3.139281    3.019400
    7.700000    3.366910    3.238632    3.016457
    7.800000    3.333276    3.375748    3.128492
    7.900000    3.251576    3.391848    3.221065
    8.000000    3.298000    3.300012    3.170047
    8.100000    3.277262    3.277346    3.154277
    8.200000    3.287763    3.326833    3.270002
    8.300000    3.359963    3.375562    3.395663
    8.400000    3.381961    3.295536    3.398442
    8.500000    3.405387    3.340840    3.481758
    8.600000    3.451802    3.406400    3.513058
    8.700000    3.497308    3.442292    3.438053
    8.800000    3.566031    3.544637    3.340318
    8.900000    3.699619    3.551908    3.421470
    9.000000    3.796301    3.557675    3.538552
    9.100000    3.933323    3.627919    3.499100
    9.200000    3.903806    3.692339    3.539724
    9.300000    3.767192    3.786598    3.626754
    9.400000    3.677894    3.731003    3.777873
    9.500000    3.712650    3.693049    3.833226
    9.600000    3.761420    3.747169    3.944830
    9.700000    3.801169    3.780151    3.926350
    9.800000    3.923736    3.913812    3.912458
    9.900000    3.973763    4.031479    4.049665
   10.000000    3.874784    4.072696    4.120952
   10.100000    3.940140    4.033819    4.036013
   10.200000    3.906256    3.995270    3.856967
   10.300000    3.836945    3.923085    3.713532
   10.400000    3.708972    3.803591    3.625553
   10.500000    3.592290    3.829784    3.524029
   10.600000    3.553365    3.722652    3.398299
   10.700000    3.496761    3.443430    3.315086
   10.800000    3.465769    3.354049    3.264219
   10.900000    3.415661    3.354080    3.155429
   11.000000    3.250004    3.285524    3.031839
   11.500000    2.893312    2.870535    3.044272
   12.000000    2.832283    2.807459    2.857871
   12.500000    2.330364    2.326847    2.491076
   13.000000    1.984517    1.881889    2.084234
   13.500000    1.621925    1.603961    1.557954
   14.000000    1.312968    1.315128    1.288990
   14.500000    1.174266    1.165055    1.108257
   15.000000    1.129059    1.075218    0.999375
   15.500000    1.022945    1.027218    0.988409
   16.000000    0.958937    1.009209    0.941093
   16.500000    0.955259    0.989020    0.938109
   17.000000    0.876467    0.887620    0.882996
   17.500000    0.870646    0.842373    0.857074
   18.000000    0.859885    0.831075    0.841909
   18.500000    0.811497    0.834847    0.827454
   19.000000    0.974640    0.977951    0.872174
   19.500000    0.993491    1.023388    1.038471
   20.000000    1.180579    1.226637    1.227110
   20.500000    1.419870    1.441692    1.446459
```

Every transition under 30 eV was moved up by the 0.786 eV that brings the gap to HSE06's, with its dipole kept, and ε₁ was found again. That takes the mean static permittivity from 6.75 to 5.88, with principal values from 5.68 to 6.00.

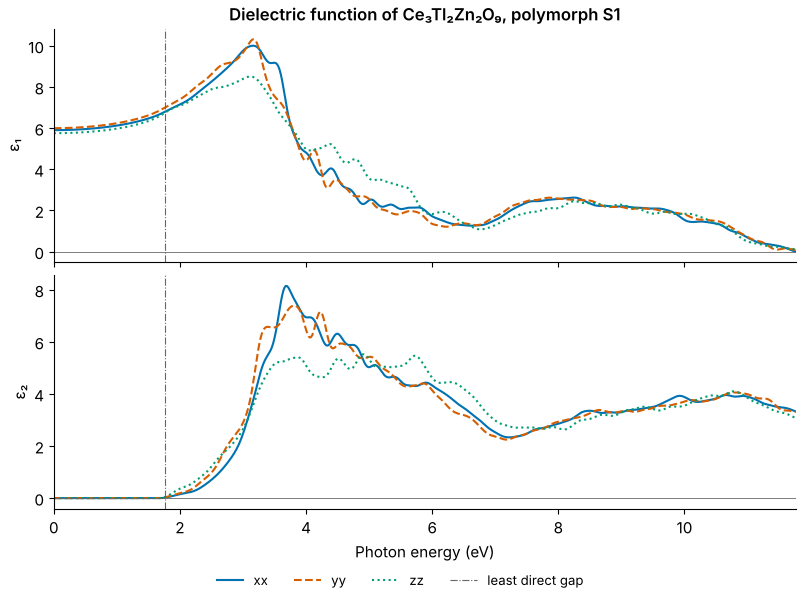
The real (top) and imaginary (bottom) diagonal parts of the dielectric tensor from independent transitions in r²SCAN+rVV10, moved up by 0.79 eV to HSE06's gap, smoothed by 0.05 eV.

The table gives the tensor that results, in the axes above, each value as a mean over 0.02 eV. The complex index is n + ik = √ε, the absorption coefficient is α = 4πk/λ, and the reflectance face on is |(√ε − 1)/(√ε + 1)|². In the table n, k and α are those of the mean of the tensor's diagonal, and R is the mean over its three principal polarisations.

| Energy (eV) | ε₁ xx | ε₁ yy | ε₁ zz | ε₁ xy | ε₁ xz | ε₁ yz | ε₂ xx | ε₂ yy | ε₂ zz | ε₂ xy | ε₂ xz | ε₂ yz | n | k | α (1/µm) | R (%) |
| --- | --- | --- | --- | --- | --- | --- | --- | --- | --- | --- | --- | --- | --- | --- | --- | --- |
| 0.0 | 5.90 | 5.99 | 5.75 | 0.00 | -0.13 | -0.02 | 0.00 | 0.00 | 0.00 | 0.00 | 0.00 | 0.00 | 2.425 | 0.000 | 0.00 | 17.3 |
| 0.5 | 5.95 | 6.05 | 5.80 | 0.00 | -0.13 | -0.02 | 0.00 | 0.00 | 0.00 | 0.00 | 0.00 | 0.00 | 2.436 | 0.000 | 0.00 | 17.5 |
| 0.8 | 6.04 | 6.14 | 5.89 | 0.00 | -0.13 | -0.02 | 0.00 | 0.00 | 0.00 | 0.00 | 0.00 | 0.00 | 2.454 | 0.000 | 0.00 | 17.7 |
| 0.9 | 6.08 | 6.19 | 5.93 | 0.00 | -0.13 | -0.02 | 0.00 | 0.00 | 0.00 | 0.00 | 0.00 | 0.00 | 2.462 | 0.000 | 0.00 | 17.8 |
| 1.0 | 6.12 | 6.24 | 5.97 | 0.00 | -0.13 | -0.02 | 0.00 | 0.00 | 0.00 | 0.00 | 0.00 | 0.00 | 2.472 | 0.000 | 0.00 | 18.0 |
| 1.1 | 6.17 | 6.29 | 6.03 | 0.00 | -0.13 | -0.02 | 0.00 | 0.00 | 0.00 | 0.00 | 0.00 | 0.00 | 2.483 | 0.000 | 0.00 | 18.1 |
| 1.2 | 6.23 | 6.36 | 6.09 | 0.00 | -0.14 | -0.02 | 0.00 | 0.00 | 0.00 | 0.00 | 0.00 | 0.00 | 2.495 | 0.000 | 0.00 | 18.3 |
| 1.3 | 6.30 | 6.43 | 6.16 | -0.01 | -0.14 | -0.01 | 0.00 | 0.00 | 0.00 | 0.00 | 0.00 | 0.00 | 2.509 | 0.000 | 0.00 | 18.5 |
| 1.4 | 6.37 | 6.52 | 6.24 | -0.01 | -0.14 | -0.01 | 0.00 | 0.00 | 0.00 | 0.00 | 0.00 | 0.00 | 2.525 | 0.000 | 0.00 | 18.7 |
| 1.5 | 6.46 | 6.62 | 6.34 | -0.01 | -0.14 | -0.01 | 0.00 | 0.00 | 0.00 | 0.00 | 0.00 | 0.00 | 2.544 | 0.000 | 0.00 | 19.0 |
| 1.6 | 6.57 | 6.74 | 6.46 | -0.01 | -0.14 | -0.01 | 0.00 | 0.00 | 0.00 | 0.00 | 0.00 | 0.00 | 2.567 | 0.000 | 0.00 | 19.3 |
| 1.7 | 6.70 | 6.89 | 6.62 | -0.01 | -0.13 | 0.00 | 0.00 | 0.00 | 0.00 | 0.00 | 0.00 | 0.00 | 2.595 | 0.000 | 0.00 | 19.7 |
| 1.8 | 6.85 | 7.06 | 6.82 | -0.01 | -0.12 | 0.02 | 0.03 | 0.05 | 0.08 | 0.00 | 0.02 | 0.01 | 2.629 | 0.011 | 0.19 | 20.1 |
| 1.9 | 7.00 | 7.23 | 6.99 | -0.01 | -0.13 | 0.02 | 0.09 | 0.12 | 0.23 | 0.01 | 0.05 | 0.04 | 2.660 | 0.028 | 0.54 | 20.6 |
| 2.0 | 7.14 | 7.39 | 7.09 | -0.03 | -0.17 | 0.00 | 0.15 | 0.19 | 0.37 | 0.02 | 0.07 | 0.07 | 2.685 | 0.044 | 0.90 | 20.9 |
| 2.1 | 7.30 | 7.59 | 7.20 | -0.05 | -0.20 | -0.03 | 0.20 | 0.25 | 0.45 | 0.01 | 0.05 | 0.08 | 2.715 | 0.055 | 1.17 | 21.3 |
| 2.2 | 7.51 | 7.86 | 7.39 | -0.07 | -0.21 | -0.05 | 0.25 | 0.35 | 0.57 | 0.00 | 0.05 | 0.09 | 2.756 | 0.070 | 1.57 | 21.9 |
| 2.3 | 7.76 | 8.12 | 7.56 | -0.08 | -0.24 | -0.11 | 0.35 | 0.56 | 0.76 | -0.01 | 0.06 | 0.09 | 2.797 | 0.099 | 2.32 | 22.5 |
| 2.4 | 8.01 | 8.33 | 7.72 | -0.10 | -0.28 | -0.17 | 0.51 | 0.76 | 0.94 | -0.04 | 0.02 | 0.03 | 2.835 | 0.130 | 3.16 | 23.0 |
| 2.5 | 8.25 | 8.61 | 7.90 | -0.12 | -0.25 | -0.15 | 0.70 | 0.96 | 1.21 | -0.09 | -0.02 | -0.10 | 2.878 | 0.166 | 4.20 | 23.6 |
| 2.6 | 8.51 | 8.94 | 7.97 | -0.09 | -0.22 | 0.00 | 0.92 | 1.31 | 1.52 | -0.14 | 0.03 | -0.16 | 2.919 | 0.214 | 5.64 | 24.2 |
| 2.7 | 8.78 | 9.14 | 8.00 | -0.03 | -0.30 | 0.14 | 1.18 | 1.81 | 1.76 | -0.16 | 0.05 | -0.02 | 2.952 | 0.268 | 7.34 | 24.7 |
| 2.8 | 9.07 | 9.16 | 8.11 | -0.03 | -0.34 | 0.05 | 1.50 | 2.20 | 1.98 | -0.12 | 0.00 | 0.18 | 2.980 | 0.318 | 9.01 | 25.2 |
| 2.9 | 9.40 | 9.31 | 8.23 | -0.08 | -0.33 | -0.15 | 1.87 | 2.49 | 2.26 | -0.20 | -0.02 | 0.13 | 3.019 | 0.366 | 10.74 | 25.8 |
| 3.0 | 9.79 | 9.64 | 8.40 | 0.08 | -0.37 | -0.11 | 2.44 | 2.85 | 2.62 | -0.32 | -0.01 | 0.00 | 3.076 | 0.429 | 13.04 | 26.7 |
| 3.1 | 9.98 | 10.14 | 8.53 | 0.23 | -0.38 | -0.07 | 3.23 | 3.53 | 3.15 | -0.10 | -0.04 | 0.03 | 3.135 | 0.527 | 16.56 | 27.8 |
| 3.2 | 10.03 | 10.47 | 8.45 | -0.01 | -0.41 | -0.10 | 4.10 | 5.05 | 3.83 | 0.01 | 0.00 | 0.07 | 3.180 | 0.680 | 22.05 | 29.0 |
| 3.3 | 9.66 | 9.23 | 8.10 | -0.15 | -0.53 | -0.18 | 5.08 | 6.51 | 4.43 | -0.35 | 0.00 | -0.04 | 3.119 | 0.856 | 28.64 | 29.5 |
| 3.4 | 9.12 | 8.05 | 7.65 | 0.39 | -0.68 | 0.05 | 5.50 | 6.59 | 4.85 | -0.49 | -0.08 | -0.06 | 3.024 | 0.933 | 32.17 | 29.2 |
| 3.5 | 9.23 | 7.51 | 7.13 | 0.40 | -0.79 | -0.03 | 5.99 | 6.53 | 5.20 | -0.09 | -0.26 | 0.27 | 2.988 | 0.988 | 35.05 | 29.2 |
| 3.6 | 8.85 | 7.25 | 6.59 | 0.45 | -0.81 | -0.34 | 7.65 | 6.71 | 5.21 | -0.16 | -0.52 | 0.21 | 2.963 | 1.101 | 40.18 | 29.8 |
| 3.7 | 6.73 | 6.71 | 6.29 | 0.55 | -0.68 | -0.47 | 8.32 | 7.22 | 5.31 | 0.17 | -0.70 | 0.08 | 2.841 | 1.223 | 45.87 | 29.9 |
| 3.8 | 5.73 | 5.83 | 5.88 | 0.28 | -0.69 | -0.61 | 7.63 | 7.42 | 5.37 | 0.29 | -0.86 | -0.23 | 2.717 | 1.253 | 48.24 | 29.2 |
| 3.9 | 5.02 | 4.89 | 5.41 | 0.31 | -0.33 | -0.38 | 7.28 | 7.33 | 5.45 | 0.13 | -1.31 | -0.57 | 2.600 | 1.286 | 50.82 | 28.7 |
| 4.0 | 4.87 | 4.22 | 4.91 | 0.41 | 0.21 | 0.06 | 6.85 | 6.39 | 5.09 | 0.41 | -1.06 | -0.61 | 2.486 | 1.229 | 49.83 | 27.2 |
| 4.1 | 4.34 | 5.02 | 4.93 | 0.24 | 0.24 | 0.25 | 7.00 | 6.02 | 4.72 | 0.63 | -0.77 | -0.25 | 2.486 | 1.189 | 49.42 | 26.7 |
| 4.2 | 3.72 | 4.63 | 5.00 | -0.21 | 0.20 | 0.02 | 6.50 | 7.37 | 4.66 | 0.91 | -0.71 | -0.03 | 2.456 | 1.258 | 53.53 | 27.4 |
| 4.3 | 3.72 | 2.95 | 5.11 | -0.90 | 0.27 | -0.15 | 5.79 | 6.74 | 4.61 | 0.40 | -0.67 | -0.24 | 2.330 | 1.226 | 53.41 | 26.6 |
| 4.4 | 4.20 | 3.31 | 5.30 | -0.67 | 0.25 | -0.05 | 5.99 | 5.56 | 4.99 | -0.40 | -0.68 | -0.36 | 2.371 | 1.162 | 51.84 | 25.7 |
| 4.5 | 3.57 | 3.56 | 4.80 | 0.07 | 0.50 | 0.15 | 6.43 | 5.97 | 5.45 | -0.41 | -0.67 | -0.50 | 2.359 | 1.261 | 57.53 | 26.9 |
| 4.6 | 3.07 | 3.17 | 4.28 | -0.09 | 0.46 | 0.43 | 5.97 | 5.89 | 5.18 | 0.11 | -0.47 | -0.25 | 2.257 | 1.259 | 58.68 | 26.2 |
| 4.7 | 3.08 | 2.84 | 4.36 | -0.19 | 0.63 | 0.29 | 5.86 | 5.87 | 4.87 | -0.35 | -0.49 | -0.03 | 2.229 | 1.241 | 59.12 | 25.9 |
| 4.8 | 2.64 | 2.65 | 4.58 | 0.27 | 0.71 | 0.20 | 5.89 | 5.43 | 5.22 | -0.13 | -0.11 | 0.01 | 2.204 | 1.251 | 60.86 | 26.0 |
| 4.9 | 2.19 | 2.71 | 4.03 | -0.05 | 0.39 | 0.06 | 5.32 | 5.35 | 5.60 | 0.15 | 0.13 | -0.08 | 2.140 | 1.267 | 62.91 | 25.6 |
| 5.0 | 2.58 | 2.60 | 3.49 | -0.16 | 0.07 | 0.24 | 4.93 | 5.45 | 5.35 | -0.20 | -0.06 | -0.19 | 2.107 | 1.244 | 63.07 | 24.8 |
| 5.1 | 2.42 | 2.15 | 3.48 | 0.20 | 0.18 | 0.35 | 5.20 | 5.33 | 4.98 | -0.22 | -0.28 | -0.06 | 2.063 | 1.253 | 64.78 | 24.9 |
| 5.2 | 2.12 | 2.05 | 3.50 | 0.21 | 0.26 | 0.38 | 4.83 | 4.99 | 5.05 | 0.07 | -0.27 | 0.14 | 2.017 | 1.229 | 64.78 | 24.3 |
| 5.3 | 2.29 | 1.97 | 3.35 | 0.04 | 0.30 | 0.19 | 4.59 | 4.88 | 5.03 | 0.09 | -0.28 | 0.31 | 1.999 | 1.208 | 64.89 | 23.7 |
| 5.4 | 2.26 | 1.79 | 3.30 | 0.01 | 0.38 | -0.03 | 4.71 | 4.64 | 5.03 | 0.11 | -0.30 | 0.23 | 1.979 | 1.211 | 66.30 | 23.7 |
| 5.5 | 2.01 | 1.82 | 3.16 | -0.16 | 0.53 | -0.07 | 4.48 | 4.36 | 5.07 | 0.06 | -0.24 | 0.06 | 1.939 | 1.195 | 66.64 | 23.2 |
| 5.6 | 2.15 | 1.96 | 3.16 | -0.12 | 0.56 | 0.05 | 4.32 | 4.26 | 5.17 | -0.19 | 0.04 | -0.03 | 1.951 | 1.174 | 66.64 | 22.8 |
| 5.7 | 2.11 | 1.97 | 2.80 | 0.12 | 0.33 | 0.15 | 4.31 | 4.32 | 5.52 | -0.17 | 0.08 | 0.05 | 1.941 | 1.214 | 70.16 | 23.3 |
| 5.8 | 2.18 | 1.90 | 2.18 | 0.09 | 0.30 | 0.13 | 4.32 | 4.36 | 5.38 | 0.00 | 0.02 | 0.19 | 1.899 | 1.234 | 72.55 | 23.4 |
| 5.9 | 1.97 | 1.59 | 1.85 | 0.06 | 0.31 | -0.04 | 4.47 | 4.43 | 4.98 | -0.05 | -0.01 | 0.25 | 1.840 | 1.257 | 75.20 | 23.7 |
| 6.0 | 1.69 | 1.32 | 1.80 | 0.07 | 0.35 | -0.14 | 4.32 | 4.12 | 4.59 | 0.01 | -0.01 | 0.09 | 1.765 | 1.231 | 74.85 | 23.0 |
| 6.1 | 1.59 | 1.28 | 1.92 | 0.01 | 0.42 | -0.08 | 4.16 | 3.88 | 4.41 | 0.00 | 0.08 | 0.03 | 1.738 | 1.194 | 73.81 | 22.2 |
| 6.2 | 1.46 | 1.19 | 1.94 | -0.01 | 0.34 | -0.06 | 4.01 | 3.65 | 4.43 | -0.05 | 0.21 | 0.01 | 1.709 | 1.179 | 74.11 | 21.8 |
| 6.3 | 1.36 | 1.24 | 1.79 | 0.01 | 0.22 | -0.02 | 3.84 | 3.37 | 4.47 | -0.10 | 0.20 | 0.02 | 1.676 | 1.161 | 74.14 | 21.2 |
| 6.4 | 1.31 | 1.36 | 1.57 | 0.08 | 0.21 | -0.08 | 3.62 | 3.24 | 4.39 | -0.15 | 0.16 | 0.05 | 1.646 | 1.139 | 73.89 | 20.6 |
| 6.5 | 1.30 | 1.39 | 1.37 | 0.17 | 0.19 | -0.10 | 3.47 | 3.19 | 4.19 | -0.11 | 0.18 | -0.05 | 1.614 | 1.121 | 73.83 | 20.2 |
| 6.6 | 1.25 | 1.33 | 1.25 | 0.19 | 0.16 | 0.00 | 3.28 | 3.10 | 4.01 | -0.03 | 0.20 | -0.10 | 1.576 | 1.099 | 73.53 | 19.6 |
| 6.7 | 1.28 | 1.27 | 1.09 | 0.18 | 0.10 | 0.07 | 3.09 | 2.89 | 3.76 | 0.04 | 0.20 | -0.03 | 1.529 | 1.061 | 72.07 | 18.6 |
| 6.8 | 1.28 | 1.34 | 1.08 | 0.10 | 0.06 | 0.05 | 2.90 | 2.62 | 3.43 | 0.08 | 0.18 | 0.04 | 1.493 | 0.999 | 68.86 | 17.2 |
| 6.9 | 1.39 | 1.53 | 1.16 | 0.07 | 0.04 | 0.01 | 2.66 | 2.43 | 3.18 | 0.02 | 0.13 | 0.05 | 1.489 | 0.925 | 64.70 | 15.5 |
| 7.0 | 1.53 | 1.72 | 1.28 | 0.07 | 0.04 | -0.01 | 2.53 | 2.37 | 2.97 | 0.00 | 0.09 | 0.05 | 1.506 | 0.870 | 61.75 | 14.5 |
| 7.1 | 1.69 | 1.85 | 1.45 | 0.12 | 0.09 | -0.05 | 2.38 | 2.28 | 2.83 | -0.04 | 0.08 | 0.04 | 1.527 | 0.817 | 58.82 | 13.5 |
| 7.2 | 1.92 | 2.09 | 1.57 | 0.18 | 0.08 | -0.03 | 2.32 | 2.23 | 2.78 | 0.00 | 0.12 | 0.00 | 1.570 | 0.778 | 56.81 | 13.0 |
| 7.3 | 2.10 | 2.28 | 1.70 | 0.19 | 0.06 | -0.01 | 2.34 | 2.34 | 2.69 | 0.07 | 0.10 | 0.03 | 1.614 | 0.761 | 56.32 | 13.0 |
| 7.4 | 2.25 | 2.34 | 1.82 | 0.15 | 0.09 | -0.04 | 2.39 | 2.41 | 2.72 | 0.12 | 0.10 | 0.04 | 1.647 | 0.761 | 57.07 | 13.2 |
| 7.5 | 2.40 | 2.47 | 1.87 | 0.10 | 0.07 | -0.05 | 2.46 | 2.47 | 2.70 | 0.14 | 0.18 | 0.00 | 1.679 | 0.757 | 57.54 | 13.4 |
| 7.6 | 2.46 | 2.50 | 1.93 | 0.05 | -0.01 | -0.03 | 2.62 | 2.60 | 2.72 | 0.12 | 0.16 | 0.02 | 1.704 | 0.777 | 59.88 | 14.0 |
| 7.7 | 2.44 | 2.51 | 1.96 | 0.04 | -0.02 | -0.06 | 2.67 | 2.63 | 2.66 | 0.08 | 0.12 | 0.02 | 1.706 | 0.778 | 60.70 | 14.0 |
| 7.8 | 2.50 | 2.62 | 2.10 | 0.06 | 0.00 | -0.08 | 2.71 | 2.71 | 2.66 | 0.05 | 0.11 | -0.01 | 1.734 | 0.776 | 61.37 | 14.2 |
| 7.9 | 2.53 | 2.62 | 2.11 | 0.10 | -0.02 | -0.06 | 2.79 | 2.86 | 2.75 | 0.07 | 0.14 | -0.03 | 1.750 | 0.800 | 64.07 | 14.7 |
| 8.0 | 2.56 | 2.57 | 2.09 | 0.08 | -0.06 | -0.06 | 2.85 | 2.94 | 2.69 | 0.09 | 0.12 | -0.03 | 1.749 | 0.808 | 65.49 | 14.8 |
| 8.1 | 2.58 | 2.55 | 2.25 | 0.12 | -0.10 | -0.06 | 2.94 | 2.99 | 2.61 | 0.07 | 0.11 | -0.05 | 1.764 | 0.807 | 66.21 | 14.9 |
| 8.2 | 2.61 | 2.52 | 2.44 | 0.18 | -0.13 | -0.04 | 3.01 | 3.05 | 2.73 | 0.16 | 0.03 | -0.07 | 1.787 | 0.820 | 68.12 | 15.3 |
| 8.3 | 2.63 | 2.51 | 2.45 | 0.06 | -0.08 | -0.01 | 3.19 | 3.09 | 2.95 | 0.28 | -0.01 | -0.05 | 1.805 | 0.853 | 71.72 | 16.0 |
| 8.4 | 2.48 | 2.50 | 2.34 | -0.08 | -0.07 | -0.06 | 3.33 | 3.15 | 3.02 | 0.21 | -0.01 | -0.05 | 1.794 | 0.883 | 75.15 | 16.4 |
| 8.5 | 2.34 | 2.49 | 2.36 | -0.07 | -0.04 | -0.02 | 3.36 | 3.26 | 3.03 | 0.11 | -0.04 | -0.10 | 1.790 | 0.898 | 77.37 | 16.7 |
| 8.6 | 2.22 | 2.38 | 2.37 | -0.03 | -0.03 | 0.00 | 3.32 | 3.38 | 3.14 | 0.09 | -0.03 | -0.09 | 1.781 | 0.921 | 80.27 | 17.0 |
| 8.7 | 2.23 | 2.21 | 2.25 | -0.03 | -0.01 | 0.05 | 3.25 | 3.38 | 3.22 | 0.10 | -0.05 | -0.09 | 1.761 | 0.933 | 82.23 | 17.1 |
| 8.8 | 2.21 | 2.16 | 2.19 | -0.05 | 0.05 | 0.07 | 3.31 | 3.30 | 3.16 | 0.07 | -0.02 | -0.04 | 1.748 | 0.931 | 83.06 | 17.0 |
| 8.9 | 2.17 | 2.18 | 2.26 | -0.02 | 0.00 | 0.05 | 3.27 | 3.27 | 3.16 | 0.05 | 0.05 | 0.00 | 1.748 | 0.925 | 83.46 | 16.8 |
| 9.0 | 2.21 | 2.18 | 2.30 | 0.01 | -0.05 | 0.01 | 3.29 | 3.34 | 3.29 | 0.06 | -0.01 | 0.00 | 1.763 | 0.937 | 85.48 | 17.2 |
| 9.1 | 2.18 | 2.08 | 2.19 | 0.01 | -0.02 | -0.02 | 3.38 | 3.38 | 3.40 | 0.09 | -0.01 | 0.00 | 1.755 | 0.964 | 88.92 | 17.6 |
| 9.2 | 2.13 | 2.07 | 2.13 | -0.01 | -0.06 | -0.05 | 3.38 | 3.29 | 3.40 | 0.09 | -0.04 | -0.05 | 1.743 | 0.963 | 89.83 | 17.5 |
| 9.3 | 2.13 | 2.13 | 2.07 | -0.03 | -0.01 | -0.01 | 3.42 | 3.36 | 3.50 | 0.09 | -0.11 | -0.09 | 1.751 | 0.978 | 92.21 | 17.8 |
| 9.4 | 2.10 | 2.07 | 1.91 | -0.02 | 0.08 | 0.02 | 3.46 | 3.41 | 3.51 | 0.06 | -0.10 | -0.10 | 1.738 | 0.996 | 94.89 | 18.1 |
| 9.5 | 2.09 | 2.08 | 1.83 | 0.01 | 0.13 | 0.08 | 3.50 | 3.45 | 3.42 | 0.09 | -0.03 | -0.12 | 1.731 | 0.999 | 96.15 | 18.1 |
| 9.6 | 2.10 | 2.00 | 1.88 | -0.04 | 0.11 | 0.15 | 3.58 | 3.55 | 3.34 | 0.11 | 0.04 | -0.05 | 1.734 | 1.006 | 97.87 | 18.3 |
| 9.7 | 2.04 | 1.92 | 1.96 | -0.06 | 0.08 | 0.11 | 3.71 | 3.54 | 3.44 | 0.06 | 0.07 | 0.04 | 1.739 | 1.025 | 100.79 | 18.7 |
| 9.8 | 1.95 | 1.92 | 1.85 | -0.02 | 0.02 | 0.07 | 3.81 | 3.57 | 3.54 | 0.05 | 0.07 | 0.05 | 1.734 | 1.049 | 104.22 | 19.1 |
| 9.9 | 1.76 | 1.86 | 1.82 | -0.02 | 0.04 | 0.04 | 3.95 | 3.63 | 3.49 | 0.08 | 0.03 | 0.06 | 1.722 | 1.072 | 107.54 | 19.5 |
| 10.0 | 1.52 | 1.82 | 1.84 | -0.04 | 0.06 | 0.00 | 3.89 | 3.71 | 3.55 | 0.08 | 0.07 | 0.05 | 1.706 | 1.089 | 110.37 | 19.8 |
| 10.1 | 1.43 | 1.68 | 1.85 | -0.04 | 0.03 | -0.01 | 3.75 | 3.79 | 3.65 | 0.05 | 0.12 | 0.02 | 1.693 | 1.101 | 112.75 | 20.0 |
| 10.2 | 1.45 | 1.55 | 1.74 | 0.01 | -0.05 | 0.00 | 3.68 | 3.72 | 3.79 | 0.08 | 0.12 | -0.01 | 1.678 | 1.112 | 114.92 | 20.2 |
| 10.3 | 1.46 | 1.55 | 1.64 | -0.05 | -0.06 | 0.04 | 3.72 | 3.70 | 3.85 | 0.14 | 0.05 | -0.03 | 1.676 | 1.121 | 117.03 | 20.4 |
| 10.4 | 1.41 | 1.52 | 1.50 | -0.14 | -0.04 | 0.08 | 3.77 | 3.75 | 3.95 | 0.08 | 0.06 | 0.03 | 1.670 | 1.145 | 120.68 | 20.9 |
| 10.5 | 1.37 | 1.49 | 1.32 | -0.09 | -0.07 | 0.04 | 3.82 | 3.80 | 3.93 | -0.03 | 0.04 | 0.09 | 1.657 | 1.161 | 123.59 | 21.2 |
| 10.6 | 1.28 | 1.43 | 1.28 | -0.01 | -0.07 | 0.00 | 3.95 | 3.93 | 3.92 | 0.01 | 0.03 | 0.07 | 1.655 | 1.188 | 127.60 | 21.8 |
| 10.7 | 1.05 | 1.26 | 1.18 | -0.01 | -0.08 | -0.03 | 3.96 | 4.03 | 4.06 | 0.07 | -0.01 | 0.09 | 1.635 | 1.229 | 133.26 | 22.6 |
| 10.8 | 0.96 | 1.05 | 0.90 | -0.05 | -0.05 | -0.07 | 3.88 | 4.06 | 4.11 | 0.09 | -0.04 | 0.08 | 1.598 | 1.257 | 137.62 | 23.3 |
| 10.9 | 0.87 | 0.88 | 0.64 | -0.10 | -0.02 | -0.12 | 3.93 | 4.03 | 4.02 | 0.07 | -0.06 | 0.04 | 1.561 | 1.280 | 141.40 | 23.8 |
| 11.0 | 0.67 | 0.71 | 0.48 | -0.11 | 0.06 | -0.12 | 3.90 | 4.00 | 3.84 | 0.02 | -0.02 | -0.04 | 1.513 | 1.292 | 144.10 | 24.3 |
| 11.1 | 0.53 | 0.55 | 0.41 | -0.11 | 0.01 | -0.08 | 3.83 | 3.89 | 3.70 | -0.03 | 0.06 | -0.10 | 1.472 | 1.292 | 145.36 | 24.3 |
| 11.2 | 0.40 | 0.51 | 0.36 | -0.03 | 0.00 | 0.02 | 3.69 | 3.81 | 3.61 | -0.06 | 0.03 | -0.10 | 1.440 | 1.285 | 145.84 | 24.3 |
| 11.3 | 0.39 | 0.35 | 0.27 | 0.04 | 0.00 | 0.03 | 3.60 | 3.84 | 3.51 | 0.02 | 0.10 | -0.02 | 1.415 | 1.290 | 147.70 | 24.5 |
| 11.4 | 0.32 | 0.12 | 0.23 | -0.01 | -0.10 | -0.01 | 3.54 | 3.68 | 3.38 | 0.08 | 0.11 | -0.03 | 1.372 | 1.288 | 148.78 | 24.6 |
| 11.5 | 0.28 | 0.09 | 0.24 | -0.07 | -0.16 | 0.00 | 3.49 | 3.41 | 3.30 | 0.09 | 0.03 | -0.05 | 1.344 | 1.266 | 147.55 | 24.3 |
| 11.6 | 0.19 | 0.18 | 0.18 | -0.12 | -0.13 | 0.02 | 3.46 | 3.36 | 3.26 | 0.06 | -0.05 | -0.05 | 1.333 | 1.262 | 148.35 | 24.2 |
| 11.7 | 0.06 | 0.11 | 0.12 | -0.13 | -0.08 | 0.04 | 3.40 | 3.35 | 3.14 | 0.00 | -0.08 | -0.02 | 1.302 | 1.265 | 150.01 | 24.5 |
| 12.0 | 0.02 | -0.06 | 0.25 | -0.03 | -0.08 | 0.00 | 2.99 | 3.12 | 2.94 | -0.03 | -0.04 | -0.02 | 1.243 | 1.215 | 147.73 | 23.6 |
| 12.5 | -0.01 | -0.05 | -0.02 | 0.02 | 0.00 | -0.03 | 2.84 | 2.79 | 2.85 | -0.03 | -0.04 | -0.02 | 1.184 | 1.194 | 151.30 | 23.6 |
| 13.0 | -0.37 | -0.39 | -0.28 | 0.02 | 0.05 | -0.02 | 2.61 | 2.55 | 2.67 | 0.02 | -0.04 | -0.01 | 1.069 | 1.221 | 160.88 | 25.9 |
| 13.5 | -0.42 | -0.44 | -0.45 | 0.00 | 0.03 | -0.01 | 2.22 | 2.22 | 2.35 | 0.04 | -0.13 | -0.02 | 0.965 | 1.171 | 160.19 | 26.2 |
| 14.0 | -0.45 | -0.44 | -0.60 | 0.01 | 0.07 | 0.00 | 1.79 | 1.80 | 1.87 | 0.00 | -0.05 | -0.01 | 0.833 | 1.091 | 154.85 | 26.8 |
| 14.5 | -0.35 | -0.32 | -0.38 | -0.03 | 0.06 | 0.01 | 1.55 | 1.50 | 1.55 | 0.03 | 0.04 | -0.05 | 0.782 | 0.981 | 144.14 | 24.4 |
| 15.0 | -0.15 | -0.15 | -0.21 | -0.07 | 0.02 | 0.03 | 1.25 | 1.25 | 1.26 | 0.02 | -0.01 | -0.02 | 0.740 | 0.848 | 128.88 | 21.0 |
| 15.5 | 0.03 | 0.07 | -0.02 | -0.03 | 0.04 | 0.02 | 1.17 | 1.15 | 1.05 | 0.00 | -0.02 | 0.00 | 0.758 | 0.740 | 116.32 | 16.7 |
| 16.0 | 0.07 | 0.13 | 0.17 | -0.01 | 0.03 | -0.01 | 1.09 | 1.06 | 1.01 | 0.01 | 0.01 | -0.01 | 0.769 | 0.685 | 111.15 | 14.5 |
| 16.5 | 0.23 | 0.28 | 0.27 | -0.01 | 0.03 | 0.01 | 1.01 | 1.00 | 0.94 | 0.00 | 0.02 | 0.02 | 0.800 | 0.615 | 102.79 | 11.5 |
| 17.0 | 0.33 | 0.33 | 0.36 | -0.04 | 0.03 | 0.01 | 0.97 | 0.97 | 0.94 | 0.02 | 0.01 | 0.00 | 0.825 | 0.583 | 100.46 | 10.1 |
| 17.5 | 0.36 | 0.36 | 0.41 | -0.03 | 0.01 | 0.01 | 0.94 | 0.97 | 0.93 | 0.00 | -0.02 | 0.00 | 0.835 | 0.567 | 100.52 | 9.5 |
| 18.0 | 0.47 | 0.45 | 0.49 | -0.03 | 0.01 | 0.00 | 0.87 | 0.90 | 0.88 | -0.03 | 0.00 | -0.01 | 0.857 | 0.515 | 93.87 | 7.7 |
| 18.5 | 0.55 | 0.55 | 0.55 | -0.02 | 0.03 | 0.01 | 0.85 | 0.83 | 0.85 | -0.01 | -0.01 | -0.01 | 0.882 | 0.477 | 89.38 | 6.4 |
| 19.0 | 0.61 | 0.66 | 0.64 | -0.02 | 0.02 | 0.02 | 0.85 | 0.81 | 0.83 | -0.01 | 0.01 | -0.02 | 0.917 | 0.454 | 87.40 | 5.5 |
| 19.5 | 0.81 | 0.82 | 0.78 | -0.03 | 0.02 | 0.01 | 0.89 | 0.90 | 0.80 | -0.01 | 0.00 | -0.01 | 0.996 | 0.434 | 85.74 | 4.5 |
| 20.0 | 0.77 | 0.83 | 0.93 | 0.00 | 0.04 | 0.02 | 0.97 | 0.95 | 0.95 | -0.02 | 0.01 | 0.01 | 1.030 | 0.465 | 94.18 | 5.0 |
| 20.5 | 0.90 | 0.91 | 0.94 | 0.03 | 0.01 | 0.01 | 1.02 | 1.07 | 1.15 | -0.01 | 0.01 | 0.00 | 1.080 | 0.500 | 103.95 | 5.6 |
| 21.0 | 0.89 | 0.87 | 0.92 | -0.03 | 0.02 | 0.04 | 1.29 | 1.38 | 1.27 | -0.02 | 0.02 | 0.02 | 1.113 | 0.590 | 125.55 | 7.5 |

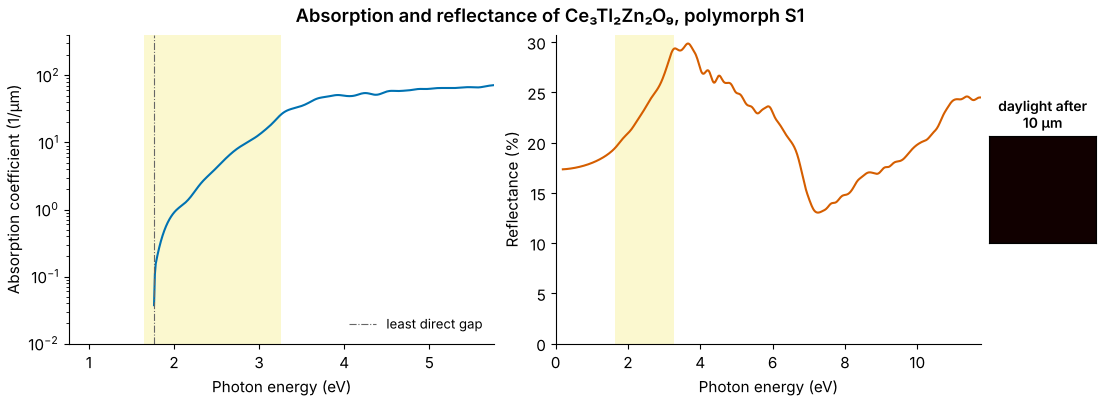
The absorption coefficient of the mean permittivity (left), and the reflectance face on as a mean over polarisations, smoothed by 0.05 eV (middle), moved up by 0.79 eV to HSE06's gap. Yellow marks the visible range. The square is the colour of daylight after 10 µm of the crystal, with no loss to reflection.

Daylight that has passed 10 µm of the crystal has the CIELAB coordinates L* 1, a* 6, b* 1, which is black. With no shift it has L* 0, a* 0, b* 0, which is black. Daylight and the eye are the CIE's standards, D65 and the observer of 1931.

These are the most prominent peaks of the mean ε₂ between bands below 12 eV, after smoothing by 0.1 eV. The shares are those of the transitions within 0.25 eV of each, by the shells on which they start and end.

| Energy (eV) | ε₂ | Largest shares |
| --- | --- | --- |
| 3.76 | 6.78 | O p → Ce f 55% |
| 10.78 | 4.00 | O p → Ce d 34% and O p → O p 10% |

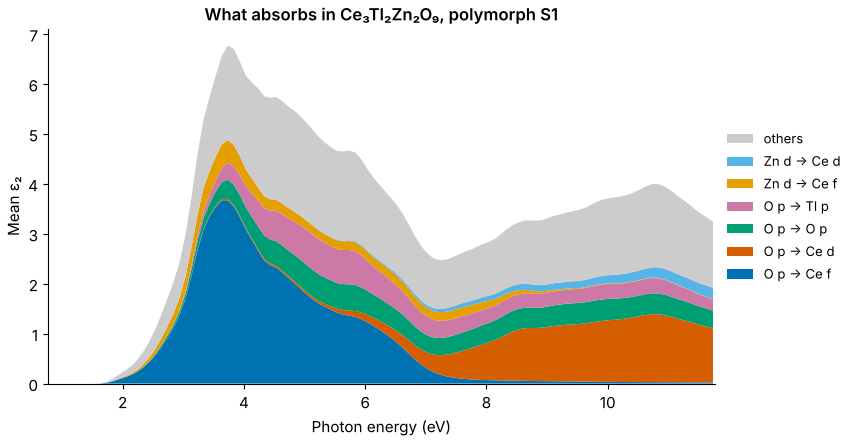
The mean ε₂, moved up by 0.79 eV to HSE06's gap, smoothed by 0.1 eV and split by the shells on which its transitions start and end. The shares are those at the coarser mesh's points, by the states' weights in the atoms' spheres.

#### Energy loss and films

A fast electron loses energy in proportion to −Im(1/ε), which peaks at a plasmon, where ε₁ passes through zero. A peak at which ε₁ stays far from zero comes from transitions between bands, and the main plasmon can lie above the range shown. Local fields, which are left out, move such peaks, and transitions above 30 eV count here only by their static part.

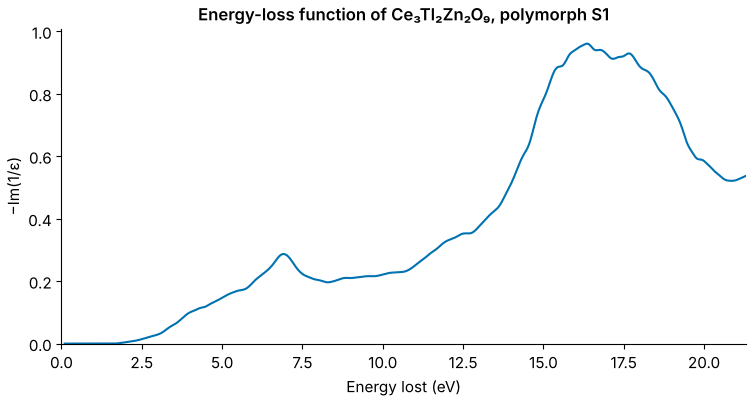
The loss function of the mean permittivity, as fast electrons would see it at small angles, moved up by 0.79 eV to HSE06's gap, smoothed by 0.1 eV.

| Peak (eV) | −Im(1/ε) | ε₁ there | ε₂ there |
| --- | --- | --- | --- |
| 16.36 | 0.96 | 0.20 | 0.99 |

A free-standing film of thickness d passes the share |(1 − r²) e^(iδ) / (1 − r² e^(2iδ))|² of the light, with r = (√ε − 1)/(√ε + 1) and δ = 2π √ε d/λ. The table gives it in %, for the mean permittivity.

| Wavelength (nm) | 50 nm | 200 nm | 1000 nm |
| --- | --- | --- | --- |
| 193 | 2.3 | 0.0 | 0.0 |
| 248 | 3.3 | 0.0 | 0.0 |
| 355 | 10.7 | 0.1 | 0.0 |
| 405 | 27.3 | 2.7 | 0.0 |
| 486 | 34.5 | 18.9 | 0.4 |
| 589 | 40.7 | 58.9 | 19.2 |
| 656 | 44.8 | 43.9 | 46.8 |
| 1064 | 67.1 | 95.9 | 56.4 |
| 1550 | 80.7 | 53.4 | 79.3 |
| 2500 | 91.5 | 52.4 | 97.4 |

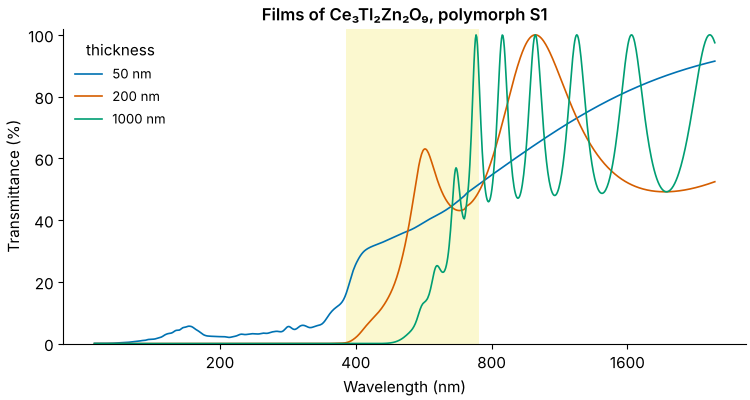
The transmittance of free-standing films of fine grains, with their interference fringes, moved up by 0.79 eV to HSE06's gap. Yellow marks the visible range.

#### Refractive index

Under the gap the principal indices are the roots of the tensor's eigenvalues, and the birefringence is the greatest less the least. The lattice's part, which lowers the index in the infrared, is left out.

| Wavelength (nm) | Least | Middle | Greatest | Mean | Birefringence |
| --- | --- | --- | --- | --- | --- |
| 1064 | 2.446 | 2.508 | 2.517 | 2.490 | 0.071 |
| 1550 | 2.411 | 2.472 | 2.479 | 2.454 | 0.069 |
| 2500 | 2.393 | 2.454 | 2.460 | 2.436 | 0.067 |
| 5000 | 2.385 | 2.446 | 2.452 | 2.428 | 0.067 |

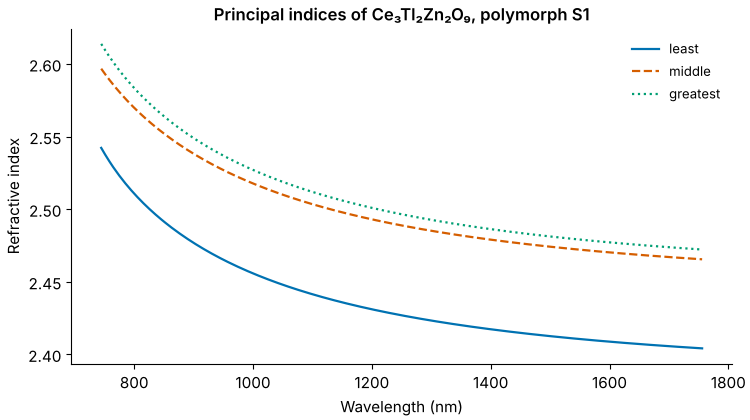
The three principal refractive indices where the crystal doesn't absorb by direct transitions, moved up by 0.79 eV to HSE06's gap. The lattice's part is left out.

Up to 1.32 eV the mean permittivity fits Sellmeier's form n² = 3.5895 + 2.2924 λ²/(λ² − 0.13907), with λ in µm, and misses by 1.5e-04 as a root mean square. From it come the group index, n − λ dn/dλ, and the dispersion of the group velocity, λ³/(2πc²) d²n/dλ². The lattice's part, which turns the dispersion negative in the infrared, is left out.

| Wavelength (nm) | Index | Group index | Dispersion (fs²/mm) |
| --- | --- | --- | --- |
| 1064 | 2.491 | 2.638 | 969 |
| 1550 | 2.454 | 2.515 | 539 |
| 2500 | 2.436 | 2.458 | 299 |

#### Excitons

The gap is indirect, so this is the exciton between the two band edges, and not the one that light makes directly. The band structure's run gave the edges' curvatures along x, y and z, as inverse masses in units of the free electron's: -0.310, 0.525, 0.021 for holes and 0.168, 0.105, 0.000 for electrons. Their means are 0.079 and 0.091, so the reduced mass is μ = 1/(0.079 + 0.091) = 5.894. With the electronic permittivity ε = 5.88, the hydrogen model binds an exciton by 13.606 eV × μ/ε² = 2318 meV, at a radius of 0.529 Å × ε/μ = 0.5 Å. That radius is under 8 Å, the least at which the model is trusted here, so the number only says that the exciton is tightly bound.

#### As a solar absorber

A film of thickness d with a mirror behind it absorbs the share 1 − exp(−2αd) of each energy in the standard spectrum AM1.5G (ASTM G173, 1000 W/m²), which gives its short-circuit current J. Its dark current is taken as the emission of a perfect absorber with its gap of 1.7428 eV, without spin–orbit coupling, at 300 K: J₀ = 2πq (kT)³ (x² + 2x + 2) exp(−x)/(h³c²) = 6.76e-24 mA/cm², with q the electron's charge and x the gap over kT. So a weak edge lowers the current, and isn't allowed to raise the open-circuit voltage, V = kT ln(J/J₀ + 1)/q. The efficiency is the greatest power on the diode's curve, J × V × the fill factor, over the sunlight's. All the sunlight above the gap would give 21.3 mA/cm² and 28.3%, which is Shockley and Queisser's limit. Defects, reflection and transport are left out.

| Thickness (nm) | J (mA/cm²) | Share of the light above the gap (%) | V (V) | Fill factor | Efficiency (%) |
| --- | --- | --- | --- | --- | --- |
| 50 | 5.66 | 27 | 1.424 | 0.910 | 7.3 |
| 100 | 8.28 | 39 | 1.434 | 0.911 | 10.8 |
| 200 | 11.22 | 53 | 1.442 | 0.911 | 14.7 |
| 500 | 15.07 | 71 | 1.449 | 0.912 | 19.9 |
| 1000 | 17.49 | 82 | 1.453 | 0.912 | 23.2 |
| 2000 | 19.13 | 90 | 1.456 | 0.912 | 25.4 |
| 5000 | 20.19 | 95 | 1.457 | 0.912 | 26.8 |

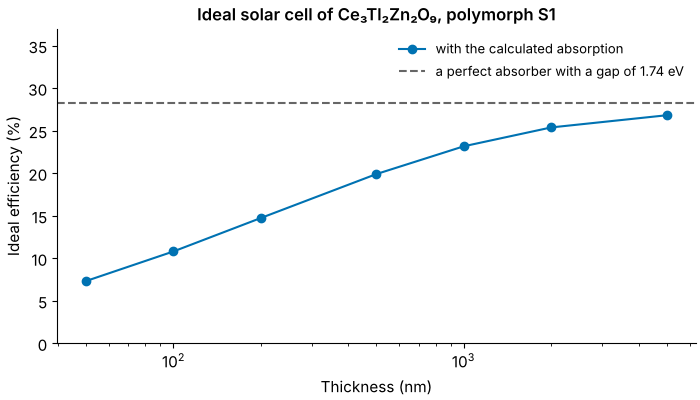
An ideal solar cell's efficiency against the film's thickness, with two passes of the light and a perfect absorber's dark current.

#### Error bars

Each value was found again from the coarser mesh's spectrum, and with the gap raised by its own error bar. Its error bar is the root of the sum of the two changes' squares. That covers the sampling of the Brillouin zone alone. The last column has each value with r²SCAN+rVV10's own gap, and so shows how much it hangs on the functional. Neither covers excitons, local fields or the lattice's motion.

|  | Finer mesh | Coarser mesh | Gap raised by its error bar | ± | With no shift |
| --- | --- | --- | --- | --- | --- |
| Mean electronic permittivity after the shift | 5.882 | 5.875 | 5.773 | 0.109 | 6.751 |
| Least principal permittivity | 5.677 | 5.676 | 5.575 | 0.103 | 6.497 |
| Greatest principal permittivity | 5.999 | 6.000 | 5.886 | 0.113 | 6.904 |
| Mean index at 1064 nm | 2.4903 | 2.4890 | 2.4614 | 0.0289 | – |
| Birefringence at 1064 nm without local fields | 0.0707 | 0.0719 | 0.0690 | 0.0021 | – |
| Energy at which absorption first reaches 1 per µm (eV) | 2.034 | 2.004 | 2.137 | 0.107 | 1.419 |
| Absorption 0.5 eV above the least direct gap (1/µm) | 2.03 | 2.16 | 2.15 | 0.17 | 1.29 |
| Absorption 1 eV above the least direct gap (1/µm) | 8.45 | 8.44 | 8.85 | 0.40 | 5.93 |
| Ideal solar efficiency of a 500 nm film (%) | 19.91 | 20.16 | 18.14 | 1.79 | 21.88 |
| Ideal solar efficiency of a 2 µm film (%) | 25.39 | 25.45 | 23.14 | 2.25 | 27.49 |
| Solar limit of a perfect absorber with the same gap (%) | 28.30 | 28.30 | 25.69 | 2.61 | 31.17 |
| Reflectance at 589 nm (%) | 21.34 | 21.29 | 20.72 | 0.63 | 26.42 |

The error bar of HSE06's gaps is the 0.1248 eV between its two meshes, and covers the mesh alone.

#### Limits

The shift rests on HSE06. Another hybrid can give another gap, which the error bars don't cover.

The exciton's radius is too small for the hydrogen model, so its binding is only a rough size.

Local fields differ between the axes, so they can change the birefringence by far more than its error bar here. A self-consistent response to a field includes them, and this spectrum doesn't.

Gaussians at a few k-points give the absorption just above the edge as separate bumps, and what they spill under the least direct gap is cut from ε₂ but kept in ε₁. So the onset and any thin film's efficiency are rough.

The search for the band edges of S1 (P1) left out the spectrum's 2×2×1 mesh, which has a higher valence top. These are VASP's levels there in r²SCAN+rVV10.

```
 k-point     3 :       0.0000    0.5000    0.0000
  band No.  band energies     occupation
    287       4.2985      2.00000
    288       4.4156      2.00000
    289       5.3445      0.00000
    290       5.3705      0.00000
```

With them the gap is 5.3130 − 4.4156 = 0.897 eV and not 0.957, so HSE06's gap or the shift may be off by about as much.

Not in the ±, here or in VASP's other gaps of this compound: VASP holds cerium's core frozen, which misplaces its 4f levels. In the test on CeO₂ below, VASP's HSE06 gap is 0.16 eV under the all-electron one, and freezing the cores in our DFT code accounts for 0.14 eV of that. The gaps here end on the empty 4f levels too, so in every polymorph HSE06's is probably too narrow by about as much (9% of this one), and the electron affinity too large by the same if the whole error lies in the 4f level. The semilocal gaps are probably too narrow by about half that.

Tests of cerium's frozen core, in VASP and our DFT code, each compound in one cell and on one k-mesh.

```
| Compound and functional | Code and cores | Gap (eV) | Below the all-electron gap by |
| --- | --- | --- | --- |
| CeO₂, HSE06 | Our DFT code, all electrons (LAPW) | 3.791 |  |
| CeO₂, HSE06 | Our DFT code, PAW with responding cores | 3.790 | 0.001 eV, or 0% |
| CeO₂, HSE06 | Our DFT code, PAW with frozen cores | 3.650 | 0.141 eV, or 4% |
| CeO₂, HSE06 | VASP, PAW with frozen cores | 3.629 | 0.162 eV, or 4% |
| CeO₂, r²SCAN | Our DFT code, all electrons (LAPW) | 2.374 |  |
| CeO₂, r²SCAN | Our DFT code, PAW with frozen cores | 2.303 | 0.071 eV, or 3% |
```

Not in the loss function: the higher bands that are left out lower its peak, often by over 10% in height, and can make another peak the highest. They also raise the permittivity, by up to about 8% in other structures.

Further known sources of error: the PAW files or their frozen cores.

## The gap against temperature of Ce3Tl2Zn2O9 in polymorph S1

Structure: S1 (P1), 64 atoms; these results are for that ordering alone

Atoms move even at 0 K, and that moves the band edges. The shift is found here by freezing the motion. In a supercell every phonon is given its root mean square amplitude at a temperature, with a random sign, and DFT gives the levels of that one arrangement. Each pattern of signs is calculated forward and reversed, which cancels every term that is odd in the displacements, and several patterns show how much is left of the cross terms between modes. The same signs serve at every temperature. Freezing the atoms is sound between levels that lie far more than a phonon's energy apart, and is rough for closer ones.

The levels are from VASP with r²SCAN+rVV10 at a cutoff of 500 eV. The density is summed at the one wave vector (¼, ¼, ¼) of the supercell, which can split degenerate levels a little, and the wave vectors of the band edges are added with no weight. The weighted point alone sets the Fermi level, so the occupations that VASP prints at the others mean nothing, and the edges are found by counting bands. Only differences from the same supercell at rest are used. A single edge's shift is measured from the cell's mean electrostatic potential, and only the gap's is free of that reference.

### The supercells and their phonons

A displaced supercell samples only the phonons whose waves fit it, so it should be wide in every direction. Among the multiples of the cell of its size, the roundest was taken. There is no smaller one to check it against. One of 128 atoms was tried first, and its electrons didn't settle in the time given.

| Supercell | Atoms | Rows, in the cell's vectors | Lengths (Å) | Volume (Å³) |
| --- | --- | --- | --- | --- |
| Main | 64 | 1 0 0; 0 1 0; 0 0 1 | 7.73, 7.79, 16.42 | 970 |

The phonons come from PET-MAD, a potential learned from r²SCAN, which is the one meant here unless another is named, by displacements of 0.02 Å at DFT's lattice. Relaxed in it, the atoms moved by up to 0.49 Å, to another structure, so its curvatures were taken at DFT's own positions, where its forces reach 0.33 eV/Å. The main supercell has 189 modes besides the translations, all real. Their frequencies in THz are:

```
0.62 0.78 0.90 0.98 1.03 1.12 1.17 1.22 1.27 1.35 1.40 1.48 1.53 1.64 1.68 1.78
1.81 1.84 1.94 1.98 2.09 2.15 2.21 2.27 2.29 2.36 2.48 2.52 2.61 2.68 2.74 2.79
2.84 2.88 2.91 2.94 2.96 2.99 3.02 3.04 3.07 3.13 3.22 3.26 3.36 3.40 3.47 3.51
3.54 3.56 3.64 3.68 3.74 3.77 3.81 3.84 3.91 4.06 4.08 4.17 4.22 4.40 4.41 4.52
4.61 4.67 4.82 4.89 4.97 5.05 5.24 5.28 5.37 5.45 5.53 5.59 5.64 5.66 5.73 5.78
5.93 6.03 6.15 6.17 6.23 6.29 6.44 6.50 6.56 6.60 6.64 6.75 6.79 6.87 6.92 6.96
7.01 7.08 7.16 7.22 7.33 7.34 7.37 7.46 7.61 7.72 7.79 7.88 7.99 8.04 8.05 8.32
8.34 8.51 8.69 8.89 8.91 9.05 9.20 9.55 9.69 9.74 9.80 9.85 10.03 10.08 10.11 10.18
10.27 10.30 10.39 10.48 10.53 10.54 10.63 10.72 10.80 10.85 10.94 11.20 11.24 11.43 11.51 11.78
11.81 11.96 12.04 12.09 12.24 12.42 12.48 12.54 12.61 12.63 12.73 12.77 12.91 12.93 12.94 13.03
13.12 13.26 13.30 13.74 13.86 13.95 14.06 14.23 14.28 14.42 14.63 14.70 14.72 14.77 15.08 15.25
15.39 15.52 15.81 16.05 16.10 16.26 16.72 17.25 17.66 17.75 18.40 18.51 19.50
```

A mode of angular frequency ω has the mean square amplitude σ² = (ħ/2ω) coth(ħω/2kT), in coordinates weighted by the square root of the mass. Summed over the modes, that gives each element's root mean square displacement along one axis, in pm:

| T (K) | O | Zn | Ce | Tl |
| --- | --- | --- | --- | --- |
| 0 | 6.2 | 4.3 | 3.1 | 4.0 |
| 75 | 6.9 | 5.2 | 3.8 | 6.5 |
| 150 | 8.1 | 6.7 | 5.0 | 9.0 |
| 300 | 10.5 | 9.1 | 6.8 | 12.7 |
| 600 | 14.5 | 12.8 | 9.6 | 17.9 |

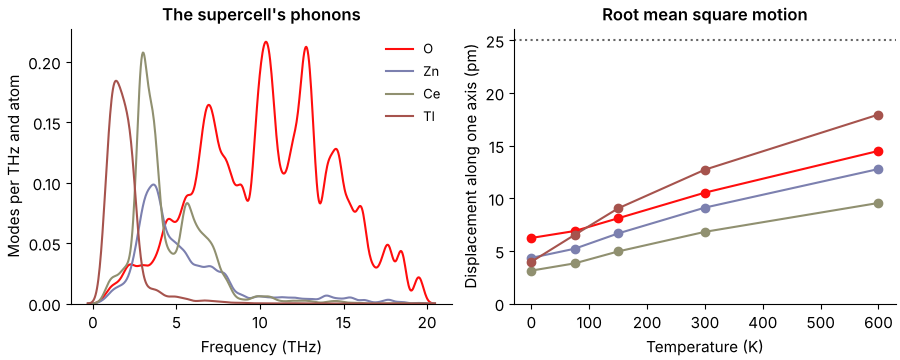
The phonons from which the supercell of 64 atoms is displaced, divided among the elements by their shares of each mode's kinetic energy (left), and each element's harmonic motion (right). Temperatures at which any element passes the dotted line aren't used.

Harmonic motion is taken as a guide only up to 25 pm, and the supercells are displaced as at 0, 300 and 600 K.

### The main supercell, of 64 atoms

At rest its 576 electrons fill 288 bands. VASP's settings, its cycles and its levels round the gap were:

```
ENCUT = 500
EDIFF = 1.92e-05
NBANDS = 382
ISMEAR = 0
SIGMA = 0.02
METAGGA = R2SCAN
LUSE_VDW = True
BPARAM = 11.95
CPARAM = 0.0093
ISYM = -1
```

```
       N       E                     dE             d eps       ncg     rms          rms(c)
DAV:   1    -0.122810286695E+04   -0.12281E+04   -0.44336E-04  3400   0.956E-02    0.641E-02
DAV:   2    -0.122810285862E+04    0.83246E-05   -0.37357E-05  1810   0.395E-02    0.560E-02
DAV:   3    -0.122810285185E+04    0.67733E-05   -0.67029E-06  1290   0.229E-02    0.487E-02
DAV:   4    -0.122810284804E+04    0.38105E-05   -0.53577E-06  1290   0.513E-02    0.394E-02
DAV:   5    -0.122810284823E+04   -0.18760E-06   -0.89989E-06  1490   0.440E-02    0.246E-02
DAV:   6    -0.122810284730E+04    0.93068E-06   -0.13076E-05  1360   0.182E-02    0.119E-02
DAV:   7    -0.122810284806E+04   -0.76367E-06   -0.66632E-06  1290   0.136E-02    0.101E-02
DAV:   8    -0.122810284869E+04   -0.63100E-06   -0.41435E-06  1290   0.103E-02    0.102E-02
DAV:   9    -0.122810284890E+04   -0.20913E-06   -0.24951E-06  1290   0.122E-02    0.122E-02
DAV:  10    -0.122810284886E+04    0.43932E-07   -0.13422E-06  1280   0.175E-02    0.136E-02
DAV:  11    -0.122810284859E+04    0.26825E-06   -0.32733E-06  1230   0.363E-02    0.856E-03
DAV:  12    -0.122810284848E+04    0.11091E-06   -0.16843E-06  1230   0.145E-02
   1 F= -.12281028E+04 E0= -.12281028E+04  d E =-.139869E-80
```

```
 k-point     2 :       0.0000    0.3333    0.0000
  band No.  band energies     occupation
    283       3.6175      2.00000
    284       3.6270      2.00000
    285       3.7163      2.00000
    286       3.8997      2.00000
    287       4.2416      2.00000
    288       4.3707      2.00000
    289       5.3356      0.00000
    290       5.3641      0.00000
    291       5.3745      0.00000
    292       5.3907      0.00000
    293       5.4135      0.00000
    294       5.4281      0.00000
 k-point     3 :       0.0000    0.0000    0.0000
  band No.  band energies     occupation
    283       3.5680      2.00000
    284       3.6592      2.00000
    285       3.7186      2.00000
    286       3.8236      2.00000
    287       4.0503      2.00000
    288       4.1726      2.00000
    289       5.3125      0.00000
    290       5.3392      0.00000
    291       5.3536      0.00000
    292       5.3606      0.00000
    293       5.4034      0.00000
    294       5.4245      0.00000
```
The first 10 conduction levels, from the gap outwards: 5.3125 5.3392 5.3536 5.3606 5.4034 5.4245 5.4328 5.4442 5.4529 5.4596

In the supercell's zone the valence edge lies at (0, 0.333, 0), and the conduction edge at Γ. The gap at rest is 5.3125 − 4.3707 = 0.9418 eV, the energy is −1228.1028 eV, and the root mean square force 0.031 eV/Å.

Vibrations mix levels that are closer than a phonon's energy, which here reaches 81 meV. So each edge is followed as the mean of a group of levels, cut off at the widest spacing that starts within 81 meV of the edge and ends beyond 35 meV. That is one level for the valence edge, at 4.3707 eV, and the mean of 4 levels within 0.048 eV for the conduction edge, at 5.3415 eV. Their separation at rest is 0.9708 eV, and its change is taken as the gap's shift.

#### Main supercell at 0 K

Pattern 1, forward: 12 cycles, energy −1226.4341 eV, root mean square force 0.530 eV/Å.

```
 k-point     2 :       0.0000    0.3333    0.0000
  band No.  band energies     occupation
    283       3.6585      2.00000
    284       3.7152      2.00000
    285       3.8869      2.00000
    286       4.0203      2.00000
    287       4.2713      2.00000
    288       4.4106      2.00000
    289       5.0754      0.00000
    290       5.1216      0.00000
    291       5.1480      0.00000
    292       5.2040      0.00000
    293       5.2153      0.00000
    294       5.2394      0.00000
 k-point     3 :       0.0000    0.0000    0.0000
  band No.  band energies     occupation
    283       3.6861      2.00000
    284       3.7205      2.00000
    285       3.8029      2.00000
    286       3.9962      2.00000
    287       4.0646      2.00000
    288       4.2171      2.00000
    289       5.0679      0.00000
    290       5.1138      0.00000
    291       5.1462      0.00000
    292       5.2014      0.00000
    293       5.2098      0.00000
    294       5.2314      0.00000
```
The first 10 conduction levels, from the gap outwards: 5.0679 5.1138 5.1462 5.2014 5.2098 5.2314 5.2534 5.2602 5.2752 5.3528

Pattern 1, reversed: 92 cycles, energy −1226.5208 eV, root mean square force 0.442 eV/Å.

```
 k-point     2 :       0.0000    0.3333    0.0000
  band No.  band energies     occupation
    283       3.5741      2.00000
    284       3.5926      2.00000
    285       3.7174      2.00000
    286       3.8667      2.00000
    287       4.2543      2.00000
    288       4.3638      2.00000
    289       5.2732      0.00000
    290       5.3002      0.00000
    291       5.3479      0.00000
    292       5.4020      0.00000
    293       5.4381      0.00000
    294       5.4658      0.00000
 k-point     3 :       0.0000    0.0000    0.0000
  band No.  band energies     occupation
    283       3.5378      2.00000
    284       3.6263      2.00000
    285       3.7147      2.00000
    286       3.7967      2.00000
    287       4.1135      2.00000
    288       4.1673      2.00000
    289       5.2711      0.00000
    290       5.2957      0.00000
    291       5.3295      0.00000
    292       5.3978      0.00000
    293       5.4269      0.00000
    294       5.4419      0.00000
```
The first 10 conduction levels, from the gap outwards: 5.2711 5.2957 5.3295 5.3978 5.4269 5.4419 5.4672 5.4756 5.4983 5.5064

Pattern 2, forward: 96 cycles, energy −1226.5086 eV, root mean square force 0.511 eV/Å.

```
 k-point     2 :       0.0000    0.3333    0.0000
  band No.  band energies     occupation
    283       3.5960      2.00000
    284       3.6694      2.00000
    285       3.7776      2.00000
    286       3.8488      2.00000
    287       4.2030      2.00000
    288       4.3895      2.00000
    289       5.2100      0.00000
    290       5.2380      0.00000
    291       5.2763      0.00000
    292       5.3131      0.00000
    293       5.3823      0.00000
    294       5.3877      0.00000
 k-point     3 :       0.0000    0.0000    0.0000
  band No.  band energies     occupation
    283       3.6035      2.00000
    284       3.6829      2.00000
    285       3.7430      2.00000
    286       3.8647      2.00000
    287       4.0446      2.00000
    288       4.1591      2.00000
    289       5.2056      0.00000
    290       5.2295      0.00000
    291       5.2444      0.00000
    292       5.3076      0.00000
    293       5.3669      0.00000
    294       5.3748      0.00000
```
The first 10 conduction levels, from the gap outwards: 5.2056 5.2295 5.2444 5.3076 5.3669 5.3748 5.3998 5.4071 5.4618 5.5000

Pattern 2, reversed: 17 cycles, energy −1226.4538 eV, root mean square force 0.504 eV/Å.

```
 k-point     2 :       0.0000    0.3333    0.0000
  band No.  band energies     occupation
    283       3.6158      2.00000
    284       3.6876      2.00000
    285       3.7987      2.00000
    286       4.0100      2.00000
    287       4.2921      2.00000
    288       4.3788      2.00000
    289       5.2508      0.00000
    290       5.2803      0.00000
    291       5.2884      0.00000
    292       5.3160      0.00000
    293       5.3245      0.00000
    294       5.3347      0.00000
 k-point     3 :       0.0000    0.0000    0.0000
  band No.  band energies     occupation
    283       3.6176      2.00000
    284       3.6564      2.00000
    285       3.7634      2.00000
    286       3.9421      2.00000
    287       4.0852      2.00000
    288       4.2358      2.00000
    289       5.2314      0.00000
    290       5.2722      0.00000
    291       5.2771      0.00000
    292       5.3012      0.00000
    293       5.3117      0.00000
    294       5.3183      0.00000
```
The first 10 conduction levels, from the gap outwards: 5.2314 5.2722 5.2771 5.3012 5.3117 5.3183 5.3311 5.3502 5.3753 5.3831

Pattern 3, forward: 82 cycles, energy −1226.5226 eV, root mean square force 0.522 eV/Å.

```
 k-point     2 :       0.0000    0.3333    0.0000
  band No.  band energies     occupation
    283       3.4556      2.00000
    284       3.5215      2.00000
    285       3.5410      2.00000
    286       3.7120      2.00000
    287       4.1135      2.00000
    288       4.2381      2.00000
    289       5.5053      0.00000
    290       5.5511      0.00000
    291       5.5688      0.00000
    292       5.5849      0.00000
    293       5.6040      0.00000
    294       5.6171      0.00000
 k-point     3 :       0.0000    0.0000    0.0000
  band No.  band energies     occupation
    283       3.4305      2.00000
    284       3.5331      2.00000
    285       3.5861      2.00000
    286       3.6147      2.00000
    287       3.8351      2.00000
    288       4.0918      2.00000
    289       5.4701      0.00000
    290       5.5387      0.00000
    291       5.5511      0.00000
    292       5.5801      0.00000
    293       5.5865      0.00000
    294       5.5961      0.00000
```
The first 10 conduction levels, from the gap outwards: 5.4701 5.5387 5.5511 5.5801 5.5865 5.5961 5.6112 5.6371 5.6489 5.6565

Pattern 3, reversed: 12 cycles, energy −1226.4755 eV, root mean square force 0.519 eV/Å.

```
 k-point     2 :       0.0000    0.3333    0.0000
  band No.  band energies     occupation
    283       3.7738      2.00000
    284       3.8093      2.00000
    285       3.9133      2.00000
    286       4.0745      2.00000
    287       4.4024      2.00000
    288       4.5169      2.00000
    289       5.0766      0.00000
    290       5.0865      0.00000
    291       5.1254      0.00000
    292       5.1588      0.00000
    293       5.1838      0.00000
    294       5.2072      0.00000
 k-point     3 :       0.0000    0.0000    0.0000
  band No.  band energies     occupation
    283       3.7385      2.00000
    284       3.8357      2.00000
    285       3.8653      2.00000
    286       4.0567      2.00000
    287       4.2124      2.00000
    288       4.3550      2.00000
    289       5.0429      0.00000
    290       5.0675      0.00000
    291       5.0849      0.00000
    292       5.1757      0.00000
    293       5.1791      0.00000
    294       5.1983      0.00000
```
The first 10 conduction levels, from the gap outwards: 5.0429 5.0675 5.0849 5.1757 5.1791 5.1983 5.2061 5.2199 5.2322 5.2404

| Pattern | Separation, forward (eV) | Reversed (eV) | Their mean (eV) | Less that at rest (meV) | Valence edge's shift (meV) | Conduction edge's shift (meV) |
| --- | --- | --- | --- | --- | --- | --- |
| 1 | 0.7217 | 0.9597 | 0.8407 | −130.0 | +16.5 | −113.5 |
| 2 | 0.8573 | 0.8917 | 0.8745 | −96.3 | +13.4 | −82.8 |
| 3 | 1.2969 | 0.5758 | 0.9364 | −34.4 | +6.8 | −27.6 |

The mean shift of the gap is −86.9 meV, with a standard error of 28.0 meV over the 3 patterns.

#### Main supercell at 300 K

Pattern 1, forward: 12 cycles, energy −1224.7720 eV, root mean square force 0.693 eV/Å.

```
 k-point     2 :       0.0000    0.3333    0.0000
  band No.  band energies     occupation
    283       3.6860      2.00000
    284       3.8061      2.00000
    285       3.9576      2.00000
    286       4.0980      2.00000
    287       4.2388      2.00000
    288       4.4486      1.99999
    289       5.0485      0.00000
    290       5.0868      0.00000
    291       5.1381      0.00000
    292       5.1852      0.00000
    293       5.2086      0.00000
    294       5.2209      0.00000
 k-point     3 :       0.0000    0.0000    0.0000
  band No.  band energies     occupation
    283       3.7475      2.00000
    284       3.7774      2.00000
    285       3.8165      2.00000
    286       4.0971      2.00000
    287       4.1608      2.00000
    288       4.2354      2.00000
    289       5.0413      0.00000
    290       5.0793      0.00000
    291       5.1349      0.00000
    292       5.1811      0.00000
    293       5.1983      0.00000
    294       5.2127      0.00000
```
The first 10 conduction levels, from the gap outwards: 5.0413 5.0793 5.1349 5.1811 5.1983 5.2127 5.2371 5.2458 5.2603 5.3164

Pattern 1, reversed: 12 cycles, energy −1225.0912 eV, root mean square force 0.542 eV/Å.

```
 k-point     2 :       0.0000    0.3333    0.0000
  band No.  band energies     occupation
    283       3.5770      2.00000
    284       3.6111      2.00000
    285       3.7546      2.00000
    286       3.8890      2.00000
    287       4.3452      2.00000
    288       4.3853      2.00000
    289       5.2844      0.00000
    290       5.3131      0.00000
    291       5.3691      0.00000
    292       5.4115      0.00000
    293       5.4683      0.00000
    294       5.4893      0.00000
 k-point     3 :       0.0000    0.0000    0.0000
  band No.  band energies     occupation
    283       3.6015      2.00000
    284       3.6325      2.00000
    285       3.7411      2.00000
    286       3.8774      2.00000
    287       4.1692      2.00000
    288       4.2448      2.00000
    289       5.2830      0.00000
    290       5.3113      0.00000
    291       5.3530      0.00000
    292       5.4080      0.00000
    293       5.4558      0.00000
    294       5.4663      0.00000
```
The first 10 conduction levels, from the gap outwards: 5.2830 5.3113 5.3530 5.4080 5.4558 5.4663 5.4999 5.5107 5.5231 5.5500

Pattern 2, forward: 12 cycles, energy −1225.0436 eV, root mean square force 0.674 eV/Å.

```
 k-point     2 :       0.0000    0.3333    0.0000
  band No.  band energies     occupation
    283       3.5517      2.00000
    284       3.6635      2.00000
    285       3.7888      2.00000
    286       3.8646      2.00000
    287       4.1991      2.00000
    288       4.4801      2.00000
    289       5.2150      0.00000
    290       5.2543      0.00000
    291       5.2901      0.00000
    292       5.3195      0.00000
    293       5.4025      0.00000
    294       5.4180      0.00000
 k-point     3 :       0.0000    0.0000    0.0000
  band No.  band energies     occupation
    283       3.5638      2.00000
    284       3.6587      2.00000
    285       3.8058      2.00000
    286       3.9154      2.00000
    287       4.0630      2.00000
    288       4.1831      2.00000
    289       5.2113      0.00000
    290       5.2471      0.00000
    291       5.2658      0.00000
    292       5.3144      0.00000
    293       5.3877      0.00000
    294       5.4024      0.00000
```
The first 10 conduction levels, from the gap outwards: 5.2113 5.2471 5.2658 5.3144 5.3877 5.4024 5.4143 5.4257 5.4749 5.5144

Pattern 2, reversed: 17 cycles, energy −1224.9132 eV, root mean square force 0.626 eV/Å.

```
 k-point     2 :       0.0000    0.3333    0.0000
  band No.  band energies     occupation
    283       3.6626      2.00000
    284       3.7319      2.00000
    285       3.8642      2.00000
    286       4.0960      2.00000
    287       4.2897      2.00000
    288       4.4037      2.00000
    289       5.2283      0.00000
    290       5.2434      0.00000
    291       5.2585      0.00000
    292       5.2784      0.00000
    293       5.2886      0.00000
    294       5.2993      0.00000
 k-point     3 :       0.0000    0.0000    0.0000
  band No.  band energies     occupation
    283       3.6643      2.00000
    284       3.7344      2.00000
    285       3.8296      2.00000
    286       4.0248      2.00000
    287       4.1212      2.00000
    288       4.3244      2.00000
    289       5.2113      0.00000
    290       5.2284      0.00000
    291       5.2514      0.00000
    292       5.2597      0.00000
    293       5.2809      0.00000
    294       5.2981      0.00000
```
The first 10 conduction levels, from the gap outwards: 5.2113 5.2284 5.2514 5.2597 5.2809 5.2981 5.2995 5.3107 5.3282 5.3387

Pattern 3, forward: 75 cycles, energy −1225.0884 eV, root mean square force 0.653 eV/Å.

```
 k-point     2 :       0.0000    0.3333    0.0000
  band No.  band energies     occupation
    283       3.4190      2.00000
    284       3.5133      2.00000
    285       3.5341      2.00000
    286       3.6771      2.00000
    287       4.1205      2.00000
    288       4.2536      2.00000
    289       5.5430      0.00000
    290       5.5764      0.00000
    291       5.6028      0.00000
    292       5.6227      0.00000
    293       5.6445      0.00000
    294       5.6555      0.00000
 k-point     3 :       0.0000    0.0000    0.0000
  band No.  band energies     occupation
    283       3.4371      2.00000
    284       3.5076      2.00000
    285       3.5518      2.00000
    286       3.5968      2.00000
    287       3.7726      2.00000
    288       4.1593      2.00000
    289       5.5024      0.00000
    290       5.5627      0.00000
    291       5.5814      0.00000
    292       5.6150      0.00000
    293       5.6244      0.00000
    294       5.6577      0.00000
```
The first 10 conduction levels, from the gap outwards: 5.5024 5.5627 5.5814 5.6150 5.6244 5.6577 5.6662 5.6691 5.6811 5.6853

Pattern 3, reversed: 45 cycles, energy −1224.9801 eV, root mean square force 0.640 eV/Å.

```
 k-point     2 :       0.0000    0.3333    0.0000
  band No.  band energies     occupation
    283       3.7539      2.00000
    284       3.8252      2.00000
    285       3.9149      2.00000
    286       4.0488      2.00000
    287       4.3814      2.00000
    288       4.4764      2.00000
    289       5.1362      0.00000
    290       5.1598      0.00000
    291       5.1855      0.00000
    292       5.2563      0.00000
    293       5.2779      0.00000
    294       5.2891      0.00000
 k-point     3 :       0.0000    0.0000    0.0000
  band No.  band energies     occupation
    283       3.7608      2.00000
    284       3.8414      2.00000
    285       3.8446      2.00000
    286       4.0805      2.00000
    287       4.1897      2.00000
    288       4.3487      2.00000
    289       5.1281      0.00000
    290       5.1401      0.00000
    291       5.1648      0.00000
    292       5.2513      0.00000
    293       5.2751      0.00000
    294       5.2842      0.00000
```
The first 10 conduction levels, from the gap outwards: 5.1281 5.1401 5.1648 5.2513 5.2751 5.2842 5.3004 5.3030 5.3246 5.3500

| Pattern | Separation, forward (eV) | Reversed (eV) | Their mean (eV) | Less that at rest (meV) | Valence edge's shift (meV) | Conduction edge's shift (meV) |
| --- | --- | --- | --- | --- | --- | --- |
| 1 | 0.6605 | 0.9535 | 0.8070 | −163.7 | +46.2 | −117.5 |
| 2 | 0.7795 | 0.8340 | 0.8068 | −164.0 | +71.2 | −92.8 |
| 3 | 1.3118 | 0.6947 | 1.0032 | +32.5 | −5.7 | +26.8 |

The mean shift of the gap is −98.4 meV, with a standard error of 65.4 meV over the 3 patterns.

#### Main supercell at 600 K

Pattern 1, forward: 12 cycles, energy −1221.7785 eV, root mean square force 0.982 eV/Å.

```
 k-point     2 :       0.0000    0.3333    0.0000
  band No.  band energies     occupation
    283       3.7509      2.00000
    284       3.9372      2.00000
    285       4.0333      2.00000
    286       4.2149      2.00000
    287       4.2490      2.00000
    288       4.4970      2.00000
    289       4.9880      0.00000
    290       5.0198      0.00000
    291       5.0977      0.00000
    292       5.1369      0.00000
    293       5.1482      0.00000
    294       5.1692      0.00000
 k-point     3 :       0.0000    0.0000    0.0000
  band No.  band energies     occupation
    283       3.7869      2.00000
    284       3.8453      2.00000
    285       3.9048      2.00000
    286       4.1898      2.00000
    287       4.2824      2.00000
    288       4.3327      2.00000
    289       4.9829      0.00000
    290       5.0134      0.00000
    291       5.0946      0.00000
    292       5.1272      0.00000
    293       5.1418      0.00000
    294       5.1643      0.00000
```
The first 10 conduction levels, from the gap outwards: 4.9829 5.0134 5.0946 5.1272 5.1418 5.1643 5.1703 5.2040 5.2124 5.2543

Pattern 1, reversed: 12 cycles, energy −1222.5867 eV, root mean square force 0.741 eV/Å.

```
 k-point     2 :       0.0000    0.3333    0.0000
  band No.  band energies     occupation
    283       3.5780      2.00000
    284       3.6657      2.00000
    285       3.8167      2.00000
    286       3.9325      2.00000
    287       4.3772      2.00000
    288       4.4646      2.00000
    289       5.2959      0.00000
    290       5.3266      0.00000
    291       5.3901      0.00000
    292       5.4195      0.00000
    293       5.5004      0.00000
    294       5.5122      0.00000
 k-point     3 :       0.0000    0.0000    0.0000
  band No.  band energies     occupation
    283       3.6154      2.00000
    284       3.7263      2.00000
    285       3.7952      2.00000
    286       3.9508      2.00000
    287       4.2045      2.00000
    288       4.3506      2.00000
    289       5.2947      0.00000
    290       5.3264      0.00000
    291       5.3783      0.00000
    292       5.4162      0.00000
    293       5.4788      0.00000
    294       5.5022      0.00000
```
The first 10 conduction levels, from the gap outwards: 5.2947 5.3264 5.3783 5.4162 5.4788 5.5022 5.5347 5.5419 5.5533 5.5876

Pattern 2, forward: 12 cycles, energy −1222.3833 eV, root mean square force 0.946 eV/Å.

```
 k-point     2 :       0.0000    0.3333    0.0000
  band No.  band energies     occupation
    283       3.5803      2.00000
    284       3.6768      2.00000
    285       3.8121      2.00000
    286       3.9451      2.00000
    287       4.2159      2.00000
    288       4.5515      1.87219
    289       5.1765      0.00000
    290       5.2233      0.00000
    291       5.2554      0.00000
    292       5.2842      0.00000
    293       5.3812      0.00000
    294       5.3943      0.00000
 k-point     3 :       0.0000    0.0000    0.0000
  band No.  band energies     occupation
    283       3.5497      2.00000
    284       3.6632      2.00000
    285       3.8840      2.00000
    286       3.9854      2.00000
    287       4.1126      2.00000
    288       4.2377      2.00000
    289       5.1741      0.00000
    290       5.2193      0.00000
    291       5.2385      0.00000
    292       5.2783      0.00000
    293       5.3717      0.00000
    294       5.3821      0.00000
```
The first 10 conduction levels, from the gap outwards: 5.1741 5.2193 5.2385 5.2783 5.3717 5.3821 5.3998 5.4240 5.4580 5.5015

Pattern 2, reversed: 12 cycles, energy −1222.2964 eV, root mean square force 0.842 eV/Å.

```
 k-point     2 :       0.0000    0.3333    0.0000
  band No.  band energies     occupation
    283       3.7198      2.00000
    284       3.7896      2.00000
    285       3.9440      2.00000
    286       4.1649      2.00000
    287       4.2933      2.00000
    288       4.4580      1.99876
    289       5.1647      0.00000
    290       5.1787      0.00000
    291       5.2094      0.00000
    292       5.2168      0.00000
    293       5.2441      0.00000
    294       5.2607      0.00000
 k-point     3 :       0.0000    0.0000    0.0000
  band No.  band energies     occupation
    283       3.7326      2.00000
    284       3.8343      2.00000
    285       3.9040      2.00000
    286       4.0764      2.00000
    287       4.1871      2.00000
    288       4.3979      2.00000
    289       5.1551      0.00000
    290       5.1669      0.00000
    291       5.1996      0.00000
    292       5.2107      0.00000
    293       5.2377      0.00000
    294       5.2479      0.00000
```
The first 10 conduction levels, from the gap outwards: 5.1551 5.1669 5.1996 5.2107 5.2377 5.2479 5.2513 5.2782 5.3133 5.3221

Pattern 3, forward: 78 cycles, energy −1222.5030 eV, root mean square force 0.887 eV/Å.

```
 k-point     2 :       0.0000    0.3333    0.0000
  band No.  band energies     occupation
    283       3.4934      2.00000
    284       3.5093      2.00000
    285       3.5653      2.00000
    286       3.6316      2.00000
    287       4.1292      2.00000
    288       4.2736      2.00000
    289       5.5610      0.00000
    290       5.6221      0.00000
    291       5.6297      0.00000
    292       5.6859      0.00000
    293       5.7106      0.00000
    294       5.7156      0.00000
 k-point     3 :       0.0000    0.0000    0.0000
  band No.  band energies     occupation
    283       3.4627      2.00000
    284       3.5102      2.00000
    285       3.5251      2.00000
    286       3.6015      2.00000
    287       3.7466      2.00000
    288       4.2154      2.00000
    289       5.5381      0.00000
    290       5.5942      0.00000
    291       5.6213      0.00000
    292       5.6758      0.00000
    293       5.6836      0.00000
    294       5.7143      0.00000
```
The first 10 conduction levels, from the gap outwards: 5.5381 5.5942 5.6213 5.6758 5.6836 5.7143 5.7316 5.7404 5.7625 5.7714

Pattern 3, reversed: 12 cycles, energy −1222.4088 eV, root mean square force 0.884 eV/Å.

```
 k-point     2 :       0.0000    0.3333    0.0000
  band No.  band energies     occupation
    283       3.8578      2.00000
    284       3.9156      2.00000
    285       4.0376      2.00000
    286       4.1638      2.00000
    287       4.4852      2.00000
    288       4.6275      2.00000
    289       5.0188      0.00000
    290       5.0266      0.00000
    291       5.0665      0.00000
    292       5.0854      0.00000
    293       5.1104      0.00000
    294       5.1345      0.00000
 k-point     3 :       0.0000    0.0000    0.0000
  band No.  band energies     occupation
    283       3.8612      2.00000
    284       3.9576      2.00000
    285       3.9740      2.00000
    286       4.2283      2.00000
    287       4.2967      2.00000
    288       4.5227      2.00000
    289       4.9868      0.00000
    290       5.0126      0.00000
    291       5.0315      0.00000
    292       5.0988      0.00000
    293       5.1164      0.00000
    294       5.1308      0.00000
```
The first 10 conduction levels, from the gap outwards: 4.9868 5.0126 5.0315 5.0988 5.1164 5.1308 5.1392 5.1698 5.1740 5.2304

| Pattern | Separation, forward (eV) | Reversed (eV) | Their mean (eV) | Less that at rest (meV) | Valence edge's shift (meV) | Conduction edge's shift (meV) |
| --- | --- | --- | --- | --- | --- | --- |
| 1 | 0.5575 | 0.8893 | 0.7234 | −247.4 | +110.1 | −137.3 |
| 2 | 0.6761 | 0.7251 | 0.7006 | −270.2 | +134.0 | −136.2 |
| 3 | 1.3337 | 0.4049 | 0.8693 | −101.4 | +79.8 | −21.6 |

The mean shift of the gap is −206.3 meV, with a standard error of 52.9 meV over the 3 patterns.

### Wider groups of levels

Displacements also make the edge's levels repel those a little further out. That narrows the gap in the real crystal too, but a supercell holds only a few of those levels, and one that happens to lie close can push far too hard. In a flat band the outermost level is also just that of the site which the displacements favour most. The mean of a wider group, cut off at the widest spacing between 0.15 and 0.35 eV from the edge, has none of these effects among its own levels, real or not, though it keeps those with deeper ones, and may take in other bands that move differently. Its difference from the edge's own shift is counted as an error. In the main supercell the wide groups have 2 and 10 of the valence and conduction levels, whose means lie 1.0922 eV apart at rest.

| Supercell | T (K) | Pattern | Separation, forward (eV) | Reversed (eV) | Their mean less that at rest (meV) |
| --- | --- | --- | --- | --- | --- |
| Main | 0 | 1 | 0.8703 | 1.1020 | −106.1 |
| Main | 0 | 2 | 1.0535 | 0.9797 | −75.6 |
| Main | 0 | 3 | 1.4118 | 0.7051 | −33.7 |
| Main | 300 | 1 | 0.8470 | 1.0709 | −133.2 |
| Main | 300 | 2 | 1.0262 | 0.9340 | −112.1 |
| Main | 300 | 3 | 1.4375 | 0.8233 | +38.2 |
| Main | 600 | 1 | 0.7635 | 1.0405 | −190.2 |
| Main | 600 | 2 | 0.9610 | 0.8626 | −180.4 |
| Main | 600 | 3 | 1.4819 | 0.5527 | −74.9 |

### The amplitudes against DFT's forces

The displaced supercells also test the amplitudes. DFT's forces F do the work W = −F·u against the displacements u, which for harmonic motion is twice the energy E above rest. So 2E − W/2 is the quadratic part of DFT's energy, which should equal the potential's harmonic energy, and W/2 − E is the quartic part.

| T (K) | Pattern | Potential's harmonic energy (eV) | E, mean of the pair (eV) | W, mean of the pair (eV) | Quadratic part (eV) | Quartic part (eV) |
| --- | --- | --- | --- | --- | --- | --- |
| 0 | 1 | 1.501 | 1.625 | 3.270 | 1.616 | 0.010 |
| 0 | 2 | 1.501 | 1.622 | 3.262 | 1.612 | 0.009 |
| 0 | 3 | 1.501 | 1.604 | 3.221 | 1.597 | 0.007 |
| 300 | 1 | 2.840 | 3.171 | 6.568 | 3.058 | 0.113 |
| 300 | 2 | 2.840 | 3.124 | 6.390 | 3.054 | 0.071 |
| 300 | 3 | 2.840 | 3.069 | 6.232 | 3.021 | 0.048 |
| 600 | 1 | 5.094 | 5.920 | 12.702 | 5.490 | 0.431 |
| 600 | 2 | 5.094 | 5.763 | 12.118 | 5.467 | 0.296 |
| 600 | 3 | 5.094 | 5.647 | 11.739 | 5.424 | 0.222 |

The mean work over twice the potential's mean harmonic energy is r = 1.083 at 0 K, r = 1.126 at 300 K and r = 1.196 at 600 K. A ratio above 1, from either part, means that DFT's own amplitudes would be smaller. Their squares, and with them the shift, go as 1/√r at 0 K and nearer to 1/r when warm.

### Polar waves longer than the supercell

A periodic supercell holds no wave longer than itself, and so misses the long-range field of those longitudinal optical phonons, which binds a free electron and a free hole. That part is added by Fröhlich's model, to lowest order, over a sphere of wave vectors with the volume of the supercell's zone. Its radius is q = (6π²/970)^(1/3) = 0.3938 Å⁻¹. A phonon of energy ħω and strength s moves an edge of mass m into the gap by s (e²k/π) [(n + 1) arctan(q/k) + (n/2) ln|(q − k)/(q + k)|], where k = √(2mω/ħ), n is its Bose occupation and e² = 14.400 eV Å. The second term, for absorption, works against the first, so this part need not grow on warming. Its singularity at q = k is rounded off over a tenth of k.

The phonons and strengths are the poles of the inverse of the direction-averaged permittivity, from this structure's Born charges, modes at Γ and electronic permittivity, ε∞ = 6.697. Those three are taken from the calculation of the permittivity and Born charges, by perturbation theory and finite displacements. The strengths add up to 0.1054, which is 1/ε∞ less the inverse of the static permittivity. The bands' curvatures are second differences of VASP's r²SCAN levels in the relaxed structure, at each edge and 0.05 Å⁻¹ to either side of it:

| Inverse mass (1/mₑ) | Along x | Along y | Along z |
| --- | --- | --- | --- |
| Holes | −0.310 | 0.525 | 0.021 |
| Electrons | 0.168 | 0.105 | 0.000 |

The masses are the inverses of these, and are capped at 50 electron masses. An inverse mass under 0.1 means that the level moves by under 1 meV over that step, or the wrong way, so it shows little more than that the band is flat there. The formula is averaged over 400 directions d, along each of which the inverse mass is the sum of d²/m over x, y and z.

| Phonon (meV) | Strength s | Hole at 0 K (meV) | Electron at 0 K (meV) | Hole at 300 K (meV) | Electron at 300 K (meV) | Hole at 600 K (meV) | Electron at 600 K (meV) |
| --- | --- | --- | --- | --- | --- | --- | --- |
| 3.69 | 0.0002 | 0.1 | 0.1 | 0.8 | 0.9 | 1.4 | 1.6 |
| 4.46 | 0.0002 | 0.2 | 0.2 | 0.7 | 0.8 | 1.3 | 1.5 |
| 4.77 | 0.0003 | 0.2 | 0.2 | 0.9 | 1.0 | 1.6 | 1.9 |
| 5.23 | 0.0003 | 0.2 | 0.2 | 0.7 | 0.8 | 1.3 | 1.5 |
| 5.55 | 0.0001 | 0.1 | 0.1 | 0.3 | 0.3 | 0.5 | 0.6 |
| 6.06 | 0.0002 | 0.2 | 0.2 | 0.5 | 0.6 | 0.9 | 1.1 |
| 6.29 | 0.0003 | 0.2 | 0.2 | 0.7 | 0.8 | 1.2 | 1.4 |
| 6.55 | 0.0003 | 0.2 | 0.3 | 0.7 | 0.9 | 1.3 | 1.5 |
| 6.99 | 0.0002 | 0.2 | 0.2 | 0.5 | 0.6 | 0.9 | 1.0 |
| 7.20 | 0.0002 | 0.1 | 0.1 | 0.3 | 0.4 | 0.6 | 0.7 |
| 7.85 | 0.0005 | 0.4 | 0.4 | 0.9 | 1.1 | 1.5 | 1.8 |
| 8.35 | 0.0005 | 0.4 | 0.4 | 0.9 | 1.1 | 1.5 | 1.9 |
| 9.07 | 0.0001 | 0.1 | 0.1 | 0.2 | 0.2 | 0.3 | 0.4 |
| 9.52 | 0.0002 | 0.1 | 0.2 | 0.3 | 0.4 | 0.4 | 0.6 |
| 9.69 | 0.0002 | 0.2 | 0.2 | 0.3 | 0.4 | 0.5 | 0.7 |
| 10.49 | 0.0003 | 0.3 | 0.3 | 0.4 | 0.6 | 0.7 | 0.9 |
| 10.53 | 0.0001 | 0.1 | 0.1 | 0.2 | 0.2 | 0.2 | 0.3 |
| 11.03 | 0.0005 | 0.5 | 0.5 | 0.7 | 0.9 | 1.1 | 1.5 |
| 11.47 | 0.0002 | 0.2 | 0.2 | 0.3 | 0.3 | 0.4 | 0.5 |
| 11.68 | 0.0003 | 0.2 | 0.3 | 0.4 | 0.5 | 0.5 | 0.7 |
| 12.15 | 0.0002 | 0.1 | 0.2 | 0.2 | 0.3 | 0.3 | 0.4 |
| 12.37 | 0.0001 | 0.1 | 0.1 | 0.2 | 0.2 | 0.2 | 0.3 |
| 15.16 | 0.0001 | 0.1 | 0.1 | 0.1 | 0.2 | 0.2 | 0.2 |
| 16.83 | 0.0003 | 0.3 | 0.3 | 0.3 | 0.4 | 0.4 | 0.5 |
| 17.82 | 0.0003 | 0.2 | 0.3 | 0.3 | 0.3 | 0.3 | 0.4 |
| 18.61 | 0.0004 | 0.4 | 0.5 | 0.5 | 0.6 | 0.6 | 0.7 |
| 20.02 | 0.0002 | 0.2 | 0.3 | 0.3 | 0.3 | 0.3 | 0.4 |
| 21.11 | 0.0001 | 0.1 | 0.1 | 0.1 | 0.1 | 0.1 | 0.2 |
| 23.50 | 0.0002 | 0.2 | 0.2 | 0.2 | 0.2 | 0.2 | 0.2 |
| 27.15 | 0.0001 | 0.1 | 0.1 | 0.1 | 0.1 | 0.1 | 0.1 |
| 29.94 | 0.0001 | 0.1 | 0.1 | 0.1 | 0.1 | 0.1 | 0.1 |
| 31.66 | 0.0002 | 0.2 | 0.2 | 0.2 | 0.2 | 0.2 | 0.2 |
| 33.07 | 0.0001 | 0.2 | 0.2 | 0.2 | 0.2 | 0.2 | 0.1 |
| 34.10 | 0.0003 | 0.4 | 0.4 | 0.4 | 0.4 | 0.4 | 0.3 |
| 34.44 | 0.0001 | 0.1 | 0.2 | 0.1 | 0.1 | 0.1 | 0.1 |
| 35.55 | 0.0002 | 0.2 | 0.3 | 0.2 | 0.2 | 0.2 | 0.2 |
| 36.76 | 0.0003 | 0.4 | 0.4 | 0.4 | 0.4 | 0.4 | 0.3 |
| 37.39 | 0.0003 | 0.4 | 0.4 | 0.4 | 0.4 | 0.4 | 0.3 |
| 37.53 | 0.0016 | 1.9 | 2.1 | 1.9 | 1.9 | 1.8 | 1.6 |
| 38.14 | 0.0002 | 0.2 | 0.3 | 0.2 | 0.2 | 0.2 | 0.2 |
| 39.06 | 0.0003 | 0.3 | 0.4 | 0.3 | 0.3 | 0.3 | 0.3 |
| 39.60 | 0.0019 | 2.3 | 2.6 | 2.3 | 2.3 | 2.3 | 1.9 |
| 41.28 | 0.0001 | 0.1 | 0.2 | 0.1 | 0.1 | 0.1 | 0.1 |
| 41.60 | 0.0002 | 0.3 | 0.3 | 0.3 | 0.3 | 0.3 | 0.2 |
| 42.29 | 0.0001 | 0.1 | 0.1 | 0.1 | 0.1 | 0.1 | 0.1 |
| 42.68 | 0.0004 | 0.5 | 0.5 | 0.5 | 0.5 | 0.4 | 0.4 |
| 42.88 | 0.0002 | 0.2 | 0.2 | 0.2 | 0.2 | 0.2 | 0.2 |
| 43.51 | 0.0002 | 0.2 | 0.2 | 0.2 | 0.2 | 0.2 | 0.2 |
| 44.30 | 0.0002 | 0.2 | 0.2 | 0.2 | 0.2 | 0.2 | 0.2 |
| 45.10 | 0.0006 | 0.7 | 0.8 | 0.7 | 0.7 | 0.7 | 0.6 |
| 45.61 | 0.0003 | 0.3 | 0.4 | 0.3 | 0.3 | 0.3 | 0.3 |
| 45.93 | 0.0003 | 0.4 | 0.5 | 0.4 | 0.4 | 0.4 | 0.3 |
| 47.52 | 0.0011 | 1.4 | 1.6 | 1.4 | 1.4 | 1.4 | 1.1 |
| 47.72 | 0.0001 | 0.1 | 0.2 | 0.1 | 0.1 | 0.1 | 0.1 |
| 48.40 | 0.0009 | 1.1 | 1.2 | 1.1 | 1.1 | 1.1 | 0.9 |
| 48.93 | 0.0003 | 0.3 | 0.4 | 0.3 | 0.4 | 0.3 | 0.3 |
| 49.90 | 0.0008 | 1.1 | 1.2 | 1.0 | 1.1 | 1.0 | 0.8 |
| 50.59 | 0.0003 | 0.4 | 0.4 | 0.4 | 0.4 | 0.4 | 0.3 |
| 50.79 | 0.0003 | 0.4 | 0.4 | 0.3 | 0.4 | 0.3 | 0.3 |
| 51.65 | 0.0011 | 1.4 | 1.5 | 1.3 | 1.4 | 1.3 | 1.1 |
| 52.22 | 0.0012 | 1.5 | 1.7 | 1.5 | 1.5 | 1.4 | 1.2 |
| 52.78 | 0.0002 | 0.3 | 0.3 | 0.3 | 0.3 | 0.3 | 0.3 |
| 53.33 | 0.0010 | 1.3 | 1.5 | 1.3 | 1.4 | 1.3 | 1.1 |
| 53.57 | 0.0002 | 0.2 | 0.3 | 0.2 | 0.2 | 0.2 | 0.2 |
| 53.81 | 0.0007 | 0.9 | 0.9 | 0.8 | 0.9 | 0.8 | 0.7 |
| 54.13 | 0.0009 | 1.2 | 1.3 | 1.2 | 1.2 | 1.1 | 0.9 |
| 54.62 | 0.0001 | 0.2 | 0.2 | 0.2 | 0.2 | 0.1 | 0.1 |
| 54.72 | 0.0003 | 0.4 | 0.5 | 0.4 | 0.4 | 0.4 | 0.3 |
| 54.97 | 0.0014 | 1.9 | 2.1 | 1.9 | 1.9 | 1.8 | 1.5 |
| 55.27 | 0.0002 | 0.2 | 0.3 | 0.2 | 0.2 | 0.2 | 0.2 |
| 55.78 | 0.0004 | 0.5 | 0.6 | 0.5 | 0.5 | 0.5 | 0.4 |
| 56.83 | 0.0003 | 0.4 | 0.4 | 0.4 | 0.4 | 0.4 | 0.3 |
| 56.95 | 0.0005 | 0.6 | 0.7 | 0.6 | 0.6 | 0.6 | 0.5 |
| 58.23 | 0.0042 | 5.5 | 6.0 | 5.4 | 5.6 | 5.2 | 4.4 |
| 59.05 | 0.0010 | 1.3 | 1.4 | 1.3 | 1.3 | 1.2 | 1.1 |
| 59.47 | 0.0012 | 1.6 | 1.7 | 1.6 | 1.6 | 1.5 | 1.3 |
| 60.26 | 0.0018 | 2.4 | 2.6 | 2.4 | 2.4 | 2.3 | 1.9 |
| 61.14 | 0.0243 | 32.3 | 35.1 | 31.8 | 33.0 | 30.4 | 26.3 |
| 62.22 | 0.0066 | 8.8 | 9.5 | 8.6 | 9.0 | 8.3 | 7.2 |
| 62.79 | 0.0074 | 9.9 | 10.8 | 9.8 | 10.2 | 9.4 | 8.2 |
| 63.49 | 0.0024 | 3.2 | 3.5 | 3.2 | 3.3 | 3.1 | 2.7 |
| 64.18 | 0.0020 | 2.6 | 2.9 | 2.6 | 2.7 | 2.5 | 2.2 |
| 64.86 | 0.0009 | 1.1 | 1.2 | 1.1 | 1.2 | 1.1 | 1.0 |
| 65.22 | 0.0004 | 0.6 | 0.6 | 0.5 | 0.6 | 0.5 | 0.5 |
| 65.65 | 0.0001 | 0.2 | 0.2 | 0.2 | 0.2 | 0.2 | 0.1 |
| 66.14 | 0.0003 | 0.4 | 0.4 | 0.4 | 0.4 | 0.4 | 0.3 |
| 66.34 | 0.0102 | 13.8 | 15.0 | 13.7 | 14.3 | 13.0 | 11.6 |
| 67.25 | 0.0034 | 4.7 | 5.0 | 4.6 | 4.8 | 4.4 | 3.9 |
| 67.63 | 0.0019 | 2.5 | 2.7 | 2.5 | 2.6 | 2.4 | 2.1 |
| 69.29 | 0.0051 | 6.9 | 7.5 | 6.8 | 7.2 | 6.5 | 5.9 |
| 69.95 | 0.0003 | 0.4 | 0.4 | 0.4 | 0.4 | 0.3 | 0.3 |
| 70.56 | 0.0002 | 0.3 | 0.3 | 0.3 | 0.3 | 0.3 | 0.2 |
| 73.83 | 0.0005 | 0.7 | 0.8 | 0.7 | 0.8 | 0.7 | 0.6 |
| 75.65 | 0.0003 | 0.4 | 0.5 | 0.4 | 0.4 | 0.4 | 0.4 |
| 76.06 | 0.0005 | 0.7 | 0.8 | 0.7 | 0.8 | 0.7 | 0.7 |
| 78.76 | 0.0015 | 2.1 | 2.3 | 2.1 | 2.2 | 2.0 | 1.9 |
| 79.90 | 0.0006 | 0.8 | 0.8 | 0.8 | 0.8 | 0.7 | 0.7 |
| 82.50 | 0.0004 | 0.6 | 0.6 | 0.6 | 0.6 | 0.6 | 0.6 |
| Sum | 0.1054 | 135.7 | 147.6 | 140.9 | 148.3 | 143.5 | 132.6 |

Both edges move into the gap, so its shift is minus their sum. A band isn't parabolic over the whole sphere, so the sum is repeated with every mass halved and doubled, and the larger change is its error bar.

| T (K) | Shift of the gap (meV) | With the masses halved | Doubled | Error bar |
| --- | --- | --- | --- | --- |
| 0 | −283.3 | −244.3 | −315.8 | 39.0 |
| 300 | −289.2 | −260.6 | −313.3 | 28.6 |
| 600 | −276.1 | −278.0 | −288.2 | 12.1 |

Fröhlich's coupling constant, the sum of s e²k/2ħω averaged over directions, is 5.75 for holes and 6.15 for electrons with these masses. The carriers' calculation uses its own bands' thermally averaged masses and one effective phonon, so its constants differ.

### Thermal expansion

The expansion hasn't been calculated up to these temperatures, so the shifts are at a fixed lattice.

### Error bars and the sum

The sampling error is the standard error over the patterns. The error from the choice of levels is the difference from the wide groups' mean shifts, of −71.8 meV at 0 K, −69.0 meV at 300 K and −148.5 meV at 600 K. The error from the amplitudes is the shift times |1/√r − 1| at 0 K, and times |1/r − 1| above.

| T (K) | Sampling (meV) | Choice of levels (meV) | Supercell's size, by the wider groups (meV) | Amplitudes (meV) | In quadrature (meV) | DFT's restoring work over the harmonic one |
| --- | --- | --- | --- | --- | --- | --- |
| 0 | 28.0 | 15.1 | not tested | 3.4 | 32.0 | 1.08 |
| 300 | 65.4 | 29.4 | not tested | 11.0 | 72.6 | 1.13 |
| 600 | 52.9 | 57.9 | not tested | 33.8 | 85.4 | 1.20 |

The parts add up as follows, and their bars in quadrature.

| T (K) | In the supercell (meV) | By longer polar waves (meV) | In all (meV) |
| --- | --- | --- | --- |
| 0 | −87 ± 32 | −283 ± 39 | −370 ± 50 |
| 300 | −98 ± 73 | −289 ± 29 | −387 ± 78 |
| 600 | −206 ± 85 | −276 ± 12 | −482 ± 86 |

Between 300 and 600 K the slope is (−482 − (−387))/300 = −0.317 meV/K. The patterns' own slopes in the supercell are −0.279, −0.354 and −0.446 meV/K, with a standard error of 0.048. The errors from the levels, the size and the amplitudes change between those temperatures by 0.095, 0.000 and 0.076 meV/K, and all four in quadrature give ±0.131 meV/K.

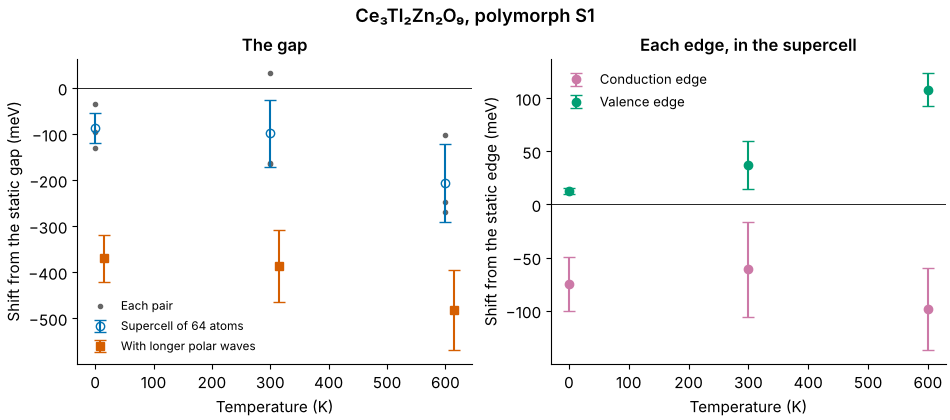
The gap's shift from its value with the atoms at rest, with its error bars (left), and each edge's shift in the main supercell, with its standard error (right). Points of one temperature are set a little apart.

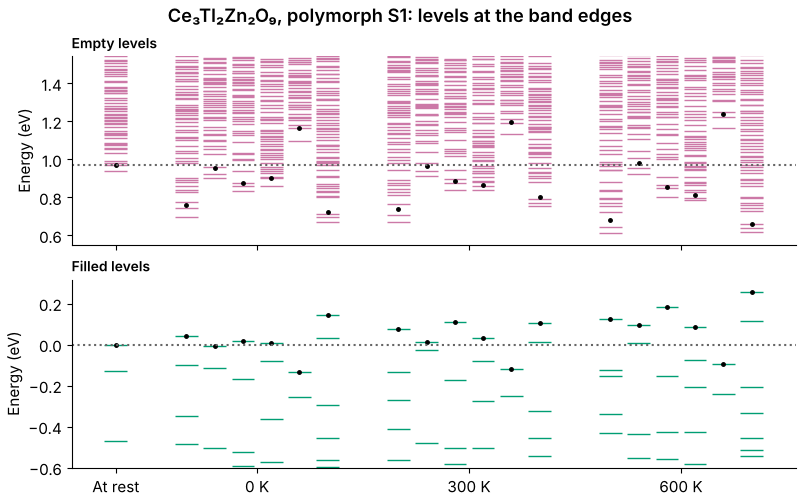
The levels at each band edge's wave vector in the main supercell, at rest and in each displaced arrangement that is used, measured from the highest filled level at rest. Black dots are the means that stand for the edges, and the dotted lines are those at rest.

### Limits

No bar covers the functional's error in the coupling. Self-trapping and spin–orbit coupling are left out. Each edge is followed at one wave vector, and another may pass it.

The conduction edge lies among many close levels, so its outermost ones pick out whichever sites the displacements favour. Reversal doesn't cancel that, and it grows with the supercell. Its wider group moves by −58, −40 and −69 meV, which that edge's standard errors don't cover, and the error from the choice of levels is one-sided, towards a smaller shift.

The potential has no minimum at this structure, as relaxing moved its atoms by up to 0.49 Å. Its curvatures were taken at DFT's positions, where its forces reach 0.33 eV/Å, and no dynamics was run in it.

Fröhlich's coupling constant is 5.8 for holes and 6.2 for electrons, from the masses at the very edges and summed over all polar phonons (thermally averaged masses and one effective phonon, as used for mobility, give other values). The longer polar waves are taken only to lowest order, which no bar covers.

The longer polar waves' part is for a free electron and a free hole, and would be smaller for a bound pair. Its bar is from halving and doubling the masses.

Thermal expansion is left out.

### Wall time and hardware

Phonons by finite displacements in PET-MAD, supercells of 64 atoms: 171 s of wall time on 16 virtual x86-64 CPUs (AMD EPYC), loading included

Further known sources of error: the mesh of k-points or wave vectors.

## Valence photoemission of Ce3Tl2Zn2O9, polymorph S1

An X-ray ejects a valence electron from close to a nucleus, where its orbital is much as in the free atom. So the spectrum is the density of filled states, with each element's s, p, d and f parts weighted by that atomic shell's cross-section: I(E) = Σ (σ/s) × D(E), with s the share that is explained below. The weights fall at different rates as the photons harden, so two photon energies tell the orbitals apart.

The states are from r²SCAN, at a cutoff of 500 eV, on the structure that r²SCAN+rVV10 relaxed, and are repeated in LAK, a meta-GGA of another design, for an error bar. Their energies are Kohn–Sham levels, which put localised bands at too small a binding energy. Spin–orbit splitting, satellites, lifetimes and the angle of emission are left out. Spectra are broadened to 0.6 eV at half height.

A cross-section is for a whole electron, while D(E) counts only the part of each state that lies inside the atoms' spheres. So each cross-section is divided by the share of the free atom's orbital that lies inside the same sphere. That is rough where the share is small, as for a cation's empty outer shells.

Nothing bound by more than 34 eV is shown, nor these shells, which lie near that limit or are frozen in the core: Ce 5s. That limit cuts through these bands, whose peaks may be missing or too low: Ce s in S1.

Ordering of polymorph S1: S1, P1, 64 atoms, standing for orderings with 100% of the polymorph's weight at 300 K.

For reference, CeO2, ZnO and Tl2O are relaxed in the same way and put through the same calculation. They made up the lowest mixture of competing phases at 0 K in the learned potential of the structure search. DFT may favour another mixture, so a sample that split could hold other phases, with other spectra.

The cross-sections are calculated for free atoms in their ground configurations, in the Hartree–Fock–Slater model, without relativity. For each electron of a shell l they are σ = (4π²αω/3)[l R(l − 1)² + (l + 1) R(l + 1)²]/(2l + 1), with R the radial dipole integral to the continuum. Each orbital is given the cross-section of the element's outermost shell of that kind. Where the filled s or p shell beneath is in the valence too, states within 6 eV of that deep band's peak are given the deep shell's cross-section instead. A d or f part with no such shell in the valence is mostly the neighbours' tails, and gets no weight.

| Shell | Level in the free atom (eV) | Barns per electron at 1.5 keV | Barns per electron at 6 keV | Radius set for the sphere (Å) | Share inside it |
| --- | --- | --- | --- | --- | --- |
| O 2s | -29.2 | 934 | 18.3 | 0.85 | 0.85 |
| O 2p | -14.2 | 63.5 | 0.31 | 0.85 | 0.778 |
| Zn 4s | -8.4 | 408 | 22.3 | 1.22 | 0.432 |
| Zn 4p | -3.8 | 107 | 2.31 | 1.22 | 0.129 |
| Zn 3d | -17.1 | 1080 | 5.15 | 1.22 | 0.985 |
| Ce 6s | -4.9 | 177 | 12.4 | 1.45 | 0.105 |
| Ce 6p | -2.9 | 85.3 | 4.38 | 1.45 | 0.032 |
| Ce 5p | -27.1 | 1630 | 83.6 | 1.45 | 0.942 |
| Ce 5d | -6.2 | 756 | 13.9 | 1.45 | 0.654 |
| Ce 4f | -16.9 | 1170 | 4.2 | 1.45 | 0.994 |
| Tl 6s | -10.0 | 470 | 36.6 | 1.45 | 0.576 |
| Tl 6p | -4.6 | 237 | 17.1 | 1.45 | 0.273 |
| Tl 5d | -24.0 | 3410 | 132 | 1.45 | 0.985 |
| Ce 5s | -41.8 | 1730 | 121 | 1.45 | 0.977 |

### Ce3Tl2Zn2O9, polymorph S1

In r²SCAN, on a 4×4×2 mesh, the highest filled level is at 4.4362 eV. The settings and the last cycles are below, and then, as a sample of VASP's projections, those of the highest filled band at the first k-point. The atoms are 36 O, 8 Zn, 12 Ce, 8 Tl, in that order.

```
ENCUT = 500
ISMEAR = 0
SIGMA = 0.03
METAGGA = R2SCAN
LORBIT = 1
RWIGS = 0.85 1.22 1.45 1.45

       N       E                     dE             d eps       ncg     rms          rms(c)
DAV:   4    -0.124488491127E+04    0.25209E-04   -0.17284E-05  8700   0.397E-02    0.240E-01
DAV:   5    -0.124488492543E+04   -0.14152E-04   -0.30644E-05  9090   0.465E-02
   1 F= -.12448849E+04 E0= -.12448849E+04  d E =-.134001E-81

band   288 # energy    4.17920438 # occ.  2.00000000
ion      s     py     pz     px    dxy    dyz    dz2    dxz  x2-y2  fy3x2   fxyz   fyz2    fz3   fxz2   fzx2    fx3    tot
    1  0.000  0.020  0.022  0.069  0.000  0.000  0.000  0.000  0.000  0.000  0.000  0.000  0.000  0.000  0.000  0.000  0.112
    2  0.000  0.000  0.001  0.005  0.000  0.000  0.000  0.000  0.000  0.000  0.000  0.000  0.000  0.000  0.000  0.000  0.007
    3  0.000  0.000  0.003  0.006  0.000  0.000  0.000  0.000  0.000  0.000  0.000  0.000  0.000  0.000  0.000  0.000  0.009
    4  0.000  0.002  0.000  0.000  0.000  0.000  0.000  0.000  0.000  0.000  0.000  0.000  0.000  0.000  0.000  0.000  0.003
    5  0.000  0.000  0.001  0.000  0.000  0.000  0.000  0.000  0.000  0.000  0.000  0.000  0.000  0.000  0.000  0.000  0.001
    6  0.000  0.001  0.005  0.000  0.000  0.000  0.000  0.000  0.000  0.000  0.000  0.000  0.000  0.000  0.000  0.000  0.006
    7  0.000  0.001  0.005  0.000  0.000  0.000  0.000  0.000  0.000  0.000  0.000  0.000  0.000  0.000  0.000  0.000  0.006
    8  0.000  0.001  0.000  0.002  0.000  0.000  0.000  0.000  0.000  0.000  0.000  0.000  0.000  0.000  0.000  0.000  0.003
    9  0.000  0.000  0.000  0.000  0.000  0.000  0.000  0.000  0.000  0.000  0.000  0.000  0.000  0.000  0.000  0.000  0.000
   10  0.000  0.000  0.000  0.000  0.000  0.000  0.000  0.000  0.000  0.000  0.000  0.000  0.000  0.000  0.000  0.000  0.000
   11  0.000  0.000  0.000  0.000  0.000  0.000  0.000  0.000  0.000  0.000  0.000  0.000  0.000  0.000  0.000  0.000  0.000
   12  0.000  0.000  0.000  0.000  0.000  0.000  0.000  0.000  0.000  0.000  0.000  0.000  0.000  0.000  0.000  0.000  0.000
   13  0.000  0.000  0.000  0.001  0.000  0.000  0.000  0.000  0.000  0.000  0.000  0.000  0.000  0.000  0.000  0.000  0.002
   14  0.000  0.000  0.000  0.000  0.000  0.000  0.000  0.000  0.000  0.000  0.000  0.000  0.000  0.000  0.000  0.000  0.001
   15  0.000  0.000  0.000  0.000  0.000  0.000  0.000  0.000  0.000  0.000  0.000  0.000  0.000  0.000  0.000  0.000  0.000
   16  0.000  0.000  0.000  0.000  0.000  0.000  0.000  0.000  0.000  0.000  0.000  0.000  0.000  0.000  0.000  0.000  0.000
   17  0.000  0.000  0.000  0.000  0.000  0.000  0.000  0.000  0.000  0.000  0.000  0.000  0.000  0.000  0.000  0.000  0.000
   18  0.001  0.042  0.000  0.003  0.000  0.000  0.000  0.000  0.000  0.000  0.000  0.000  0.000  0.000  0.000  0.000  0.046
   19  0.000  0.000  0.001  0.004  0.000  0.000  0.000  0.000  0.000  0.000  0.000  0.000  0.000  0.000  0.000  0.000  0.005
   20  0.000  0.000  0.001  0.000  0.000  0.000  0.000  0.000  0.000  0.000  0.000  0.000  0.000  0.000  0.000  0.000  0.001
   21  0.000  0.003  0.004  0.000  0.000  0.000  0.000  0.000  0.000  0.000  0.000  0.000  0.000  0.000  0.000  0.000  0.007
   22  0.000  0.001  0.000  0.000  0.000  0.000  0.000  0.000  0.000  0.000  0.000  0.000  0.000  0.000  0.000  0.000  0.002
   23  0.000  0.001  0.002  0.001  0.000  0.000  0.000  0.000  0.000  0.000  0.000  0.000  0.000  0.000  0.000  0.000  0.004
   24  0.001  0.000  0.008  0.001  0.000  0.000  0.000  0.000  0.000  0.000  0.000  0.000  0.000  0.000  0.000  0.000  0.009
   25  0.000  0.038  0.039  0.059  0.000  0.000  0.000  0.000  0.000  0.000  0.000  0.000  0.000  0.000  0.000  0.000  0.137
   26  0.000  0.004  0.001  0.000  0.000  0.000  0.000  0.000  0.000  0.000  0.000  0.000  0.000  0.000  0.000  0.000  0.006
   27  0.000  0.000  0.000  0.000  0.000  0.000  0.000  0.000  0.000  0.000  0.000  0.000  0.000  0.000  0.000  0.000  0.000
   28  0.000  0.000  0.000  0.000  0.000  0.000  0.000  0.000  0.000  0.000  0.000  0.000  0.000  0.000  0.000  0.000  0.000
   29  0.000  0.000  0.000  0.000  0.000  0.000  0.000  0.000  0.000  0.000  0.000  0.000  0.000  0.000  0.000  0.000  0.000
   30  0.000  0.000  0.000  0.000  0.000  0.000  0.000  0.000  0.000  0.000  0.000  0.000  0.000  0.000  0.000  0.000  0.000
   31  0.000  0.000  0.000  0.000  0.000  0.000  0.000  0.000  0.000  0.000  0.000  0.000  0.000  0.000  0.000  0.000  0.000
   32  0.000  0.000  0.000  0.000  0.000  0.000  0.000  0.000  0.000  0.000  0.000  0.000  0.000  0.000  0.000  0.000  0.001
   33  0.000  0.000  0.001  0.000  0.000  0.000  0.000  0.000  0.000  0.000  0.000  0.000  0.000  0.000  0.000  0.000  0.001
   34  0.000  0.000  0.000  0.000  0.000  0.000  0.000  0.000  0.000  0.000  0.000  0.000  0.000  0.000  0.000  0.000  0.000
   35  0.000  0.004  0.005  0.000  0.000  0.000  0.000  0.000  0.000  0.000  0.000  0.000  0.000  0.000  0.000  0.000  0.010
   36  0.001  0.003  0.000  0.001  0.000  0.000  0.000  0.000  0.000  0.000  0.000  0.000  0.000  0.000  0.000  0.000  0.005
   37  0.000  0.000  0.000  0.000  0.000  0.000  0.001  0.000  0.001  0.000  0.000  0.000  0.000  0.000  0.000  0.000  0.002
   38  0.000  0.000  0.000  0.000  0.000  0.000  0.000  0.000  0.000  0.000  0.000  0.000  0.000  0.000  0.000  0.000  0.001
   39  0.000  0.000  0.000  0.000  0.000  0.000  0.003  0.000  0.000  0.000  0.000  0.000  0.000  0.000  0.000  0.000  0.004
   40  0.001  0.000  0.000  0.000  0.000  0.004  0.000  0.007  0.001  0.000  0.000  0.000  0.000  0.000  0.000  0.000  0.013
   41  0.000  0.000  0.000  0.000  0.003  0.001  0.002  0.000  0.002  0.000  0.000  0.000  0.000  0.000  0.000  0.000  0.008
   42  0.002  0.001  0.000  0.000  0.000  0.005  0.000  0.001  0.007  0.000  0.000  0.000  0.000  0.000  0.000  0.000  0.015
   43  0.000  0.000  0.000  0.000  0.000  0.001  0.000  0.000  0.000  0.000  0.000  0.000  0.000  0.000  0.000  0.000  0.002
   44  0.002  0.000  0.000  0.000  0.001  0.001  0.001  0.001  0.006  0.000  0.000  0.000  0.000  0.000  0.000  0.000  0.014
   45  0.000  0.000  0.000  0.000  0.000  0.000  0.000  0.000  0.000  0.000  0.000  0.000  0.001  0.000  0.000  0.000  0.001
   46  0.000  0.000  0.000  0.000  0.000  0.000  0.000  0.000  0.000  0.000  0.000  0.000  0.000  0.000  0.000  0.000  0.000
   47  0.000  0.000  0.000  0.000  0.000  0.000  0.000  0.000  0.000  0.001  0.000  0.000  0.001  0.000  0.000  0.000  0.002
   48  0.000  0.000  0.000  0.000  0.000  0.000  0.000  0.000  0.000  0.000  0.000  0.000  0.000  0.000  0.000  0.000  0.001
   49  0.000  0.000  0.000  0.000  0.000  0.000  0.000  0.000  0.000  0.000  0.001  0.000  0.002  0.000  0.000  0.000  0.004
   50  0.000  0.000  0.000  0.000  0.000  0.000  0.000  0.000  0.000  0.000  0.000  0.000  0.000  0.000  0.001  0.000  0.002
   51  0.000  0.000  0.000  0.000  0.000  0.000  0.000  0.000  0.000  0.000  0.000  0.000  0.000  0.000  0.000  0.000  0.000
   52  0.000  0.000  0.000  0.000  0.000  0.000  0.000  0.000  0.000  0.000  0.000  0.000  0.001  0.000  0.000  0.000  0.001
   53  0.000  0.000  0.000  0.000  0.000  0.000  0.000  0.000  0.000  0.000  0.001  0.000  0.002  0.000  0.000  0.000  0.004
   54  0.000  0.000  0.000  0.000  0.000  0.000  0.000  0.000  0.000  0.001  0.001  0.000  0.000  0.000  0.000  0.000  0.003
   55  0.000  0.000  0.000  0.000  0.000  0.000  0.000  0.000  0.000  0.001  0.000  0.000  0.000  0.001  0.000  0.000  0.002
   56  0.000  0.000  0.000  0.000  0.000  0.000  0.000  0.000  0.000  0.000  0.000  0.001  0.002  0.000  0.001  0.000  0.005
   57  0.037  0.000  0.000  0.004  0.001  0.000  0.000  0.000  0.000  0.000  0.000  0.000  0.000  0.000  0.000  0.000  0.043
   58  0.001  0.000  0.000  0.000  0.000  0.000  0.000  0.000  0.000  0.000  0.000  0.000  0.000  0.000  0.000  0.000  0.001
   59  0.000  0.001  0.000  0.000  0.000  0.000  0.000  0.000  0.000  0.000  0.000  0.000  0.000  0.000  0.000  0.000  0.003
   60  0.055  0.001  0.001  0.009  0.000  0.000  0.000  0.000  0.000  0.000  0.000  0.000  0.000  0.000  0.000  0.000  0.068
   61  0.094  0.008  0.002  0.001  0.000  0.000  0.000  0.000  0.000  0.000  0.000  0.000  0.001  0.000  0.000  0.000  0.106
   62  0.028  0.001  0.000  0.000  0.000  0.000  0.000  0.001  0.000  0.000  0.000  0.000  0.000  0.000  0.000  0.000  0.031
   63  0.001  0.001  0.000  0.000  0.000  0.000  0.000  0.000  0.000  0.000  0.000  0.000  0.000  0.000  0.000  0.000  0.003
   64  0.007  0.000  0.002  0.000  0.000  0.000  0.000  0.000  0.001  0.000  0.000  0.000  0.000  0.000  0.000  0.000  0.010
tot    0.233  0.138  0.107  0.169  0.007  0.014  0.009  0.011  0.020  0.004  0.003  0.002  0.011  0.003  0.003  0.001  0.735
```

In LAK, on a 4×4×2 mesh, the highest filled level is at 4.6827 eV. The settings and the last cycles are below, and then, as a sample of VASP's projections, those of the highest filled band at the first k-point. The atoms are 36 O, 8 Zn, 12 Ce, 8 Tl, in that order.

```
ENCUT = 500
ISMEAR = 0
SIGMA = 0.03
METAGGA = LAK
LORBIT = 1
RWIGS = 0.85 1.22 1.45 1.45

       N       E                     dE             d eps       ncg     rms          rms(c)
DAV:   4     0.668834131411E+03   -0.28723E-04   -0.16902E-05  8700   0.795E-02    0.166E-01
DAV:   5     0.668834194360E+03    0.62949E-04   -0.17128E-04 10575   0.344E-01
   1 F= 0.66883419E+03 E0= 0.66883419E+03  d E =-.743691E-15

band   288 # energy    4.43010285 # occ.  2.00000000
ion      s     py     pz     px    dxy    dyz    dz2    dxz  x2-y2  fy3x2   fxyz   fyz2    fz3   fxz2   fzx2    fx3    tot
    1  0.000  0.023  0.022  0.072  0.000  0.000  0.000  0.000  0.000  0.000  0.000  0.000  0.000  0.000  0.000  0.000  0.117
    2  0.000  0.000  0.001  0.005  0.000  0.000  0.000  0.000  0.000  0.000  0.000  0.000  0.000  0.000  0.000  0.000  0.007
    3  0.000  0.000  0.003  0.006  0.000  0.000  0.000  0.000  0.000  0.000  0.000  0.000  0.000  0.000  0.000  0.000  0.009
    4  0.000  0.003  0.000  0.000  0.000  0.000  0.000  0.000  0.000  0.000  0.000  0.000  0.000  0.000  0.000  0.000  0.003
    5  0.000  0.000  0.000  0.000  0.000  0.000  0.000  0.000  0.000  0.000  0.000  0.000  0.000  0.000  0.000  0.000  0.001
    6  0.000  0.001  0.004  0.000  0.000  0.000  0.000  0.000  0.000  0.000  0.000  0.000  0.000  0.000  0.000  0.000  0.005
    7  0.000  0.002  0.005  0.000  0.000  0.000  0.000  0.000  0.000  0.000  0.000  0.000  0.000  0.000  0.000  0.000  0.006
    8  0.000  0.001  0.000  0.002  0.000  0.000  0.000  0.000  0.000  0.000  0.000  0.000  0.000  0.000  0.000  0.000  0.004
    9  0.000  0.000  0.000  0.000  0.000  0.000  0.000  0.000  0.000  0.000  0.000  0.000  0.000  0.000  0.000  0.000  0.000
   10  0.000  0.000  0.000  0.000  0.000  0.000  0.000  0.000  0.000  0.000  0.000  0.000  0.000  0.000  0.000  0.000  0.000
   11  0.000  0.000  0.000  0.000  0.000  0.000  0.000  0.000  0.000  0.000  0.000  0.000  0.000  0.000  0.000  0.000  0.000
   12  0.000  0.000  0.000  0.000  0.000  0.000  0.000  0.000  0.000  0.000  0.000  0.000  0.000  0.000  0.000  0.000  0.000
   13  0.000  0.000  0.000  0.001  0.000  0.000  0.000  0.000  0.000  0.000  0.000  0.000  0.000  0.000  0.000  0.000  0.001
   14  0.000  0.000  0.000  0.000  0.000  0.000  0.000  0.000  0.000  0.000  0.000  0.000  0.000  0.000  0.000  0.000  0.001
   15  0.000  0.000  0.000  0.000  0.000  0.000  0.000  0.000  0.000  0.000  0.000  0.000  0.000  0.000  0.000  0.000  0.000
   16  0.000  0.000  0.000  0.000  0.000  0.000  0.000  0.000  0.000  0.000  0.000  0.000  0.000  0.000  0.000  0.000  0.000
   17  0.000  0.000  0.000  0.000  0.000  0.000  0.000  0.000  0.000  0.000  0.000  0.000  0.000  0.000  0.000  0.000  0.000
   18  0.001  0.046  0.000  0.002  0.000  0.000  0.000  0.000  0.000  0.000  0.000  0.000  0.000  0.000  0.000  0.000  0.049
   19  0.000  0.000  0.001  0.004  0.000  0.000  0.000  0.000  0.000  0.000  0.000  0.000  0.000  0.000  0.000  0.000  0.005
   20  0.000  0.000  0.000  0.000  0.000  0.000  0.000  0.000  0.000  0.000  0.000  0.000  0.000  0.000  0.000  0.000  0.001
   21  0.000  0.003  0.003  0.000  0.000  0.000  0.000  0.000  0.000  0.000  0.000  0.000  0.000  0.000  0.000  0.000  0.006
   22  0.000  0.001  0.000  0.000  0.000  0.000  0.000  0.000  0.000  0.000  0.000  0.000  0.000  0.000  0.000  0.000  0.002
   23  0.000  0.001  0.002  0.001  0.000  0.000  0.000  0.000  0.000  0.000  0.000  0.000  0.000  0.000  0.000  0.000  0.004
   24  0.000  0.000  0.007  0.000  0.000  0.000  0.000  0.000  0.000  0.000  0.000  0.000  0.000  0.000  0.000  0.000  0.008
   25  0.000  0.039  0.041  0.057  0.000  0.000  0.000  0.000  0.000  0.000  0.000  0.000  0.000  0.000  0.000  0.000  0.138
   26  0.000  0.004  0.002  0.000  0.000  0.000  0.000  0.000  0.000  0.000  0.000  0.000  0.000  0.000  0.000  0.000  0.006
   27  0.000  0.000  0.000  0.000  0.000  0.000  0.000  0.000  0.000  0.000  0.000  0.000  0.000  0.000  0.000  0.000  0.000
   28  0.000  0.000  0.000  0.000  0.000  0.000  0.000  0.000  0.000  0.000  0.000  0.000  0.000  0.000  0.000  0.000  0.000
   29  0.000  0.000  0.000  0.000  0.000  0.000  0.000  0.000  0.000  0.000  0.000  0.000  0.000  0.000  0.000  0.000  0.000
   30  0.000  0.000  0.000  0.000  0.000  0.000  0.000  0.000  0.000  0.000  0.000  0.000  0.000  0.000  0.000  0.000  0.000
   31  0.000  0.000  0.000  0.000  0.000  0.000  0.000  0.000  0.000  0.000  0.000  0.000  0.000  0.000  0.000  0.000  0.000
   32  0.000  0.000  0.000  0.000  0.000  0.000  0.000  0.000  0.000  0.000  0.000  0.000  0.000  0.000  0.000  0.000  0.000
   33  0.000  0.000  0.001  0.000  0.000  0.000  0.000  0.000  0.000  0.000  0.000  0.000  0.000  0.000  0.000  0.000  0.001
   34  0.000  0.000  0.000  0.000  0.000  0.000  0.000  0.000  0.000  0.000  0.000  0.000  0.000  0.000  0.000  0.000  0.000
   35  0.000  0.004  0.005  0.000  0.000  0.000  0.000  0.000  0.000  0.000  0.000  0.000  0.000  0.000  0.000  0.000  0.010
   36  0.001  0.004  0.000  0.001  0.000  0.000  0.000  0.000  0.000  0.000  0.000  0.000  0.000  0.000  0.000  0.000  0.005
   37  0.000  0.000  0.000  0.000  0.000  0.000  0.001  0.000  0.001  0.000  0.000  0.000  0.000  0.000  0.000  0.000  0.002
   38  0.000  0.000  0.000  0.000  0.000  0.000  0.000  0.000  0.000  0.000  0.000  0.000  0.000  0.000  0.000  0.000  0.001
   39  0.000  0.000  0.000  0.000  0.000  0.000  0.003  0.000  0.000  0.000  0.000  0.000  0.000  0.000  0.000  0.000  0.004
   40  0.001  0.000  0.000  0.000  0.000  0.004  0.000  0.007  0.001  0.000  0.000  0.000  0.000  0.000  0.000  0.000  0.014
   41  0.000  0.000  0.000  0.000  0.003  0.001  0.002  0.000  0.002  0.000  0.000  0.000  0.000  0.000  0.000  0.000  0.009
   42  0.002  0.000  0.000  0.000  0.000  0.005  0.000  0.001  0.007  0.000  0.000  0.000  0.000  0.000  0.000  0.000  0.016
   43  0.000  0.000  0.000  0.000  0.000  0.001  0.000  0.000  0.000  0.000  0.000  0.000  0.000  0.000  0.000  0.000  0.001
   44  0.002  0.000  0.000  0.000  0.001  0.001  0.001  0.001  0.007  0.000  0.000  0.000  0.000  0.000  0.000  0.000  0.015
   45  0.000  0.000  0.000  0.000  0.000  0.000  0.000  0.000  0.000  0.000  0.000  0.000  0.001  0.000  0.000  0.000  0.001
   46  0.000  0.000  0.000  0.000  0.000  0.000  0.000  0.000  0.000  0.000  0.000  0.000  0.000  0.000  0.000  0.000  0.000
   47  0.000  0.000  0.000  0.000  0.000  0.000  0.000  0.000  0.000  0.001  0.000  0.000  0.001  0.000  0.000  0.000  0.002
   48  0.000  0.000  0.000  0.000  0.000  0.000  0.000  0.000  0.000  0.000  0.000  0.000  0.000  0.000  0.000  0.000  0.001
   49  0.000  0.000  0.000  0.000  0.000  0.000  0.000  0.000  0.000  0.000  0.001  0.000  0.002  0.000  0.000  0.000  0.004
   50  0.000  0.000  0.000  0.000  0.000  0.000  0.000  0.000  0.000  0.000  0.000  0.000  0.000  0.000  0.000  0.000  0.001
   51  0.000  0.000  0.000  0.000  0.000  0.000  0.000  0.000  0.000  0.000  0.000  0.000  0.000  0.000  0.000  0.000  0.000
   52  0.000  0.000  0.000  0.000  0.000  0.000  0.000  0.000  0.000  0.000  0.000  0.000  0.001  0.000  0.000  0.000  0.001
   53  0.000  0.000  0.000  0.000  0.000  0.000  0.000  0.000  0.000  0.000  0.001  0.000  0.001  0.000  0.000  0.000  0.004
   54  0.000  0.000  0.000  0.000  0.000  0.000  0.000  0.000  0.000  0.001  0.001  0.000  0.000  0.000  0.000  0.000  0.003
   55  0.000  0.000  0.000  0.000  0.000  0.000  0.000  0.000  0.000  0.000  0.000  0.000  0.000  0.001  0.000  0.000  0.002
   56  0.000  0.000  0.000  0.000  0.000  0.000  0.000  0.000  0.000  0.000  0.000  0.001  0.002  0.000  0.001  0.000  0.005
   57  0.036  0.000  0.000  0.004  0.001  0.000  0.000  0.000  0.000  0.000  0.000  0.000  0.000  0.000  0.000  0.000  0.042
   58  0.001  0.000  0.000  0.000  0.000  0.000  0.000  0.000  0.000  0.000  0.000  0.000  0.000  0.000  0.000  0.000  0.001
   59  0.000  0.001  0.000  0.000  0.000  0.000  0.000  0.000  0.000  0.000  0.000  0.000  0.000  0.000  0.000  0.000  0.002
   60  0.051  0.000  0.001  0.008  0.000  0.000  0.000  0.000  0.000  0.000  0.000  0.000  0.001  0.000  0.000  0.000  0.064
   61  0.097  0.009  0.002  0.001  0.000  0.000  0.000  0.000  0.000  0.000  0.000  0.000  0.001  0.000  0.000  0.000  0.111
   62  0.025  0.001  0.000  0.000  0.000  0.000  0.000  0.000  0.000  0.000  0.000  0.000  0.000  0.000  0.000  0.000  0.027
   63  0.001  0.001  0.000  0.000  0.000  0.000  0.000  0.000  0.000  0.000  0.000  0.000  0.000  0.000  0.000  0.000  0.003
   64  0.005  0.000  0.002  0.000  0.000  0.000  0.000  0.000  0.001  0.000  0.000  0.000  0.000  0.000  0.000  0.000  0.009
tot    0.226  0.147  0.107  0.169  0.007  0.015  0.009  0.011  0.021  0.004  0.003  0.002  0.010  0.002  0.002  0.001  0.735
```

The filled states of r²SCAN, per eV and atom, summed from VASP's projections with a Gaussian of standard deviation 0.15 eV, and the two spectra in barns per eV and atom, are below. Rows with next to no filled states are left out.

| Binding energy (eV) | O s | O p | Zn s | Zn p | Zn d | Ce s | Ce p | Ce d | Ce f | Tl s | Tl p | Tl d | At 1.5 keV | At 6 keV |
| --- | --- | --- | --- | --- | --- | --- | --- | --- | --- | --- | --- | --- | --- | --- |
| -0.2 | 0.000 | 0.004 | 0.000 | 0.000 | 0.001 | 0.000 | 0.000 | 0.000 | 0.000 | 0.003 | 0.000 | 0.000 | 11.3 | 0.571 |
| 0.0 | 0.000 | 0.027 | 0.000 | 0.000 | 0.003 | 0.000 | 0.000 | 0.000 | 0.002 | 0.017 | 0.002 | 0.001 | 27 | 1.32 |
| 0.2 | 0.001 | 0.050 | 0.000 | 0.001 | 0.007 | 0.000 | 0.000 | 0.000 | 0.003 | 0.029 | 0.004 | 0.001 | 45.5 | 2.06 |
| 0.4 | 0.001 | 0.065 | 0.000 | 0.001 | 0.011 | 0.000 | 0.000 | 0.001 | 0.004 | 0.028 | 0.005 | 0.001 | 67 | 2.5 |
| 0.6 | 0.001 | 0.119 | 0.001 | 0.003 | 0.029 | 0.000 | 0.001 | 0.001 | 0.008 | 0.026 | 0.006 | 0.002 | 99.2 | 2.85 |
| 0.8 | 0.001 | 0.207 | 0.001 | 0.006 | 0.055 | 0.000 | 0.003 | 0.003 | 0.016 | 0.022 | 0.008 | 0.002 | 142 | 3.3 |
| 1.0 | 0.001 | 0.278 | 0.001 | 0.007 | 0.064 | 0.000 | 0.005 | 0.004 | 0.024 | 0.019 | 0.008 | 0.003 | 189 | 3.93 |
| 1.2 | 0.001 | 0.414 | 0.001 | 0.008 | 0.071 | 0.001 | 0.012 | 0.007 | 0.042 | 0.016 | 0.007 | 0.003 | 242 | 4.82 |
| 1.4 | 0.001 | 0.563 | 0.001 | 0.009 | 0.072 | 0.001 | 0.020 | 0.012 | 0.062 | 0.012 | 0.008 | 0.004 | 291 | 5.77 |
| 1.6 | 0.001 | 0.629 | 0.001 | 0.009 | 0.064 | 0.001 | 0.024 | 0.016 | 0.075 | 0.010 | 0.008 | 0.004 | 323 | 6.43 |
| 1.8 | 0.001 | 0.631 | 0.002 | 0.010 | 0.058 | 0.002 | 0.025 | 0.018 | 0.082 | 0.010 | 0.008 | 0.004 | 333 | 6.67 |
| 2.0 | 0.001 | 0.596 | 0.002 | 0.011 | 0.055 | 0.002 | 0.023 | 0.020 | 0.081 | 0.011 | 0.008 | 0.004 | 325 | 6.54 |
| 2.2 | 0.002 | 0.538 | 0.003 | 0.012 | 0.050 | 0.002 | 0.020 | 0.020 | 0.073 | 0.010 | 0.007 | 0.004 | 304 | 6.17 |
| 2.4 | 0.002 | 0.472 | 0.003 | 0.011 | 0.046 | 0.003 | 0.017 | 0.020 | 0.060 | 0.010 | 0.006 | 0.003 | 282 | 5.86 |
| 2.6 | 0.003 | 0.451 | 0.004 | 0.012 | 0.047 | 0.004 | 0.016 | 0.023 | 0.050 | 0.010 | 0.006 | 0.003 | 267 | 5.77 |
| 2.8 | 0.003 | 0.430 | 0.004 | 0.012 | 0.049 | 0.005 | 0.015 | 0.027 | 0.040 | 0.010 | 0.006 | 0.003 | 258 | 5.81 |
| 3.0 | 0.003 | 0.405 | 0.005 | 0.011 | 0.048 | 0.005 | 0.015 | 0.031 | 0.031 | 0.011 | 0.006 | 0.003 | 250 | 5.85 |
| 3.2 | 0.004 | 0.377 | 0.006 | 0.009 | 0.048 | 0.005 | 0.015 | 0.034 | 0.025 | 0.011 | 0.005 | 0.003 | 242 | 5.83 |
| 3.4 | 0.004 | 0.351 | 0.008 | 0.008 | 0.048 | 0.005 | 0.014 | 0.038 | 0.019 | 0.012 | 0.004 | 0.002 | 237 | 5.79 |
| 3.6 | 0.004 | 0.335 | 0.009 | 0.007 | 0.052 | 0.005 | 0.013 | 0.043 | 0.015 | 0.012 | 0.004 | 0.002 | 241 | 5.87 |
| 3.8 | 0.004 | 0.348 | 0.010 | 0.006 | 0.061 | 0.004 | 0.015 | 0.053 | 0.012 | 0.013 | 0.003 | 0.002 | 253 | 6.06 |
| 4.0 | 0.004 | 0.349 | 0.012 | 0.005 | 0.072 | 0.004 | 0.014 | 0.058 | 0.010 | 0.015 | 0.002 | 0.002 | 265 | 6.17 |
| 4.2 | 0.004 | 0.293 | 0.013 | 0.004 | 0.091 | 0.004 | 0.009 | 0.050 | 0.007 | 0.021 | 0.002 | 0.002 | 275 | 6.12 |
| 4.4 | 0.004 | 0.231 | 0.013 | 0.003 | 0.130 | 0.004 | 0.006 | 0.039 | 0.005 | 0.032 | 0.002 | 0.002 | 294 | 6 |
| 4.6 | 0.004 | 0.160 | 0.012 | 0.004 | 0.180 | 0.002 | 0.003 | 0.026 | 0.003 | 0.038 | 0.002 | 0.002 | 333 | 5.78 |
| 4.8 | 0.004 | 0.099 | 0.010 | 0.003 | 0.254 | 0.001 | 0.001 | 0.014 | 0.001 | 0.036 | 0.002 | 0.002 | 422 | 5.58 |
| 5.0 | 0.003 | 0.072 | 0.008 | 0.003 | 0.439 | 0.001 | 0.001 | 0.007 | 0.001 | 0.026 | 0.002 | 0.002 | 590 | 5.76 |
| 5.2 | 0.003 | 0.089 | 0.007 | 0.003 | 0.721 | 0.001 | 0.002 | 0.007 | 0.001 | 0.020 | 0.002 | 0.003 | 798 | 6.44 |
| 5.4 | 0.004 | 0.125 | 0.007 | 0.004 | 0.892 | 0.001 | 0.003 | 0.008 | 0.001 | 0.017 | 0.002 | 0.003 | 928 | 7.02 |
| 5.6 | 0.004 | 0.143 | 0.008 | 0.004 | 0.839 | 0.001 | 0.003 | 0.008 | 0.001 | 0.016 | 0.002 | 0.003 | 893 | 6.87 |
| 5.8 | 0.002 | 0.126 | 0.008 | 0.005 | 0.589 | 0.001 | 0.002 | 0.005 | 0.001 | 0.020 | 0.002 | 0.003 | 726 | 6.14 |
| 6.0 | 0.001 | 0.113 | 0.011 | 0.004 | 0.414 | 0.000 | 0.001 | 0.003 | 0.001 | 0.026 | 0.002 | 0.003 | 532 | 5.39 |
| 6.2 | 0.001 | 0.089 | 0.011 | 0.003 | 0.254 | 0.000 | 0.000 | 0.002 | 0.000 | 0.034 | 0.002 | 0.003 | 364 | 4.73 |
| 6.4 | 0.001 | 0.061 | 0.008 | 0.002 | 0.141 | 0.000 | 0.000 | 0.001 | 0.000 | 0.037 | 0.002 | 0.003 | 230 | 3.96 |
| 6.6 | 0.001 | 0.031 | 0.003 | 0.001 | 0.063 | 0.000 | 0.000 | 0.000 | 0.000 | 0.031 | 0.001 | 0.002 | 133 | 3.1 |
| 6.8 | 0.001 | 0.014 | 0.001 | 0.000 | 0.023 | 0.000 | 0.000 | 0.000 | 0.000 | 0.029 | 0.001 | 0.001 | 73.2 | 2.32 |
| 7.0 | 0.001 | 0.009 | 0.000 | 0.000 | 0.012 | 0.000 | 0.000 | 0.000 | 0.000 | 0.026 | 0.000 | 0.001 | 39.1 | 1.58 |
| 7.2 | 0.000 | 0.002 | 0.000 | 0.000 | 0.003 | 0.000 | 0.000 | 0.000 | 0.000 | 0.006 | 0.000 | 0.000 | 17.5 | 0.788 |
| 7.4 | 0.000 | 0.000 | 0.000 | 0.000 | 0.000 | 0.000 | 0.000 | 0.000 | 0.000 | 0.000 | 0.000 | 0.000 | 5.21 | 0.245 |
| 9.6 | 0.000 | 0.000 | 0.000 | 0.000 | 0.000 | 0.000 | 0.000 | 0.000 | 0.000 | 0.000 | 0.000 | 0.001 | 132 | 5.11 |
| 9.8 | 0.000 | 0.000 | 0.000 | 0.000 | 0.000 | 0.000 | 0.000 | 0.000 | 0.000 | 0.000 | 0.000 | 0.036 | 618 | 23.9 |
| 10.0 | 0.001 | 0.002 | 0.000 | 0.000 | 0.000 | 0.000 | 0.000 | 0.000 | 0.000 | 0.000 | 0.000 | 0.388 | 1730 | 67.1 |
| 10.2 | 0.003 | 0.004 | 0.000 | 0.000 | 0.001 | 0.000 | 0.000 | 0.000 | 0.000 | 0.001 | 0.000 | 1.078 | 3090 | 120 |
| 10.4 | 0.003 | 0.005 | 0.000 | 0.000 | 0.001 | 0.000 | 0.000 | 0.000 | 0.000 | 0.001 | 0.000 | 1.249 | 3900 | 151 |
| 10.6 | 0.003 | 0.005 | 0.000 | 0.000 | 0.001 | 0.000 | 0.000 | 0.000 | 0.000 | 0.001 | 0.000 | 1.194 | 3950 | 153 |
| 10.8 | 0.002 | 0.004 | 0.000 | 0.000 | 0.000 | 0.000 | 0.000 | 0.000 | 0.000 | 0.001 | 0.000 | 1.129 | 3350 | 130 |
| 11.0 | 0.001 | 0.002 | 0.000 | 0.000 | 0.000 | 0.000 | 0.000 | 0.000 | 0.000 | 0.001 | 0.000 | 0.641 | 2200 | 85.2 |
| 11.2 | 0.000 | 0.000 | 0.000 | 0.000 | 0.000 | 0.000 | 0.000 | 0.000 | 0.000 | 0.000 | 0.000 | 0.149 | 999 | 38.7 |
| 11.4 | 0.000 | 0.000 | 0.000 | 0.000 | 0.000 | 0.000 | 0.000 | 0.000 | 0.000 | 0.000 | 0.000 | 0.010 | 292 | 11.3 |
| 13.6 | 0.002 | 0.000 | 0.000 | 0.000 | 0.000 | 0.000 | 0.004 | 0.000 | 0.000 | 0.000 | 0.000 | 0.000 | 31.5 | 1.36 |
| 13.8 | 0.015 | 0.000 | 0.000 | 0.000 | 0.000 | 0.000 | 0.029 | 0.000 | 0.000 | 0.000 | 0.000 | 0.000 | 87.3 | 3.76 |
| 14.0 | 0.039 | 0.001 | 0.000 | 0.000 | 0.000 | 0.000 | 0.074 | 0.000 | 0.000 | 0.000 | 0.000 | 0.000 | 173 | 7.44 |
| 14.2 | 0.057 | 0.002 | 0.000 | 0.000 | 0.000 | 0.000 | 0.109 | 0.001 | 0.000 | 0.000 | 0.000 | 0.000 | 278 | 12 |
| 14.4 | 0.094 | 0.004 | 0.000 | 0.000 | 0.000 | 0.001 | 0.178 | 0.001 | 0.001 | 0.000 | 0.000 | 0.000 | 390 | 16.9 |
| 14.6 | 0.115 | 0.005 | 0.000 | 0.000 | 0.001 | 0.001 | 0.222 | 0.001 | 0.001 | 0.000 | 0.000 | 0.000 | 461 | 20 |
| 14.8 | 0.105 | 0.005 | 0.001 | 0.000 | 0.001 | 0.001 | 0.213 | 0.002 | 0.001 | 0.000 | 0.000 | 0.000 | 456 | 19.8 |
| 15.0 | 0.080 | 0.004 | 0.000 | 0.000 | 0.001 | 0.001 | 0.169 | 0.001 | 0.000 | 0.000 | 0.000 | 0.000 | 399 | 17.5 |
| 15.2 | 0.060 | 0.004 | 0.001 | 0.000 | 0.001 | 0.001 | 0.139 | 0.001 | 0.000 | 0.000 | 0.000 | 0.000 | 354 | 15.6 |
| 15.4 | 0.064 | 0.004 | 0.001 | 0.001 | 0.001 | 0.001 | 0.157 | 0.001 | 0.000 | 0.000 | 0.000 | 0.000 | 351 | 15.6 |
| 15.6 | 0.061 | 0.004 | 0.001 | 0.001 | 0.001 | 0.001 | 0.163 | 0.001 | 0.000 | 0.000 | 0.000 | 0.000 | 385 | 17.4 |
| 15.8 | 0.069 | 0.006 | 0.001 | 0.001 | 0.001 | 0.001 | 0.210 | 0.001 | 0.000 | 0.000 | 0.000 | 0.000 | 449 | 20.5 |
| 16.0 | 0.077 | 0.007 | 0.001 | 0.001 | 0.001 | 0.001 | 0.263 | 0.002 | 0.000 | 0.000 | 0.000 | 0.000 | 512 | 23.7 |
| 16.2 | 0.066 | 0.007 | 0.000 | 0.001 | 0.001 | 0.000 | 0.273 | 0.002 | 0.000 | 0.000 | 0.000 | 0.000 | 552 | 26 |
| 16.4 | 0.047 | 0.007 | 0.000 | 0.000 | 0.001 | 0.000 | 0.282 | 0.001 | 0.000 | 0.000 | 0.000 | 0.000 | 603 | 29.1 |
| 16.6 | 0.030 | 0.009 | 0.000 | 0.000 | 0.000 | 0.000 | 0.385 | 0.001 | 0.000 | 0.000 | 0.000 | 0.000 | 684 | 33.9 |
| 16.8 | 0.016 | 0.012 | 0.000 | 0.000 | 0.000 | 0.000 | 0.489 | 0.000 | 0.000 | 0.000 | 0.000 | 0.000 | 692 | 34.8 |
| 17.0 | 0.006 | 0.009 | 0.000 | 0.000 | 0.000 | 0.000 | 0.337 | 0.000 | 0.000 | 0.000 | 0.000 | 0.000 | 517 | 26.2 |
| 17.2 | 0.001 | 0.002 | 0.000 | 0.000 | 0.000 | 0.000 | 0.081 | 0.000 | 0.000 | 0.000 | 0.000 | 0.000 | 256 | 13 |
| 17.4 | 0.000 | 0.000 | 0.000 | 0.000 | 0.000 | 0.000 | 0.006 | 0.000 | 0.000 | 0.000 | 0.000 | 0.000 | 85.5 | 4.13 |
| 17.6 | 0.005 | 0.000 | 0.000 | 0.000 | 0.000 | 0.000 | 0.000 | 0.000 | 0.000 | 0.000 | 0.000 | 0.000 | 55 | 1.63 |
| 17.8 | 0.058 | 0.000 | 0.000 | 0.001 | 0.001 | 0.000 | 0.003 | 0.000 | 0.000 | 0.000 | 0.000 | 0.000 | 138 | 3.12 |
| 18.0 | 0.241 | 0.000 | 0.002 | 0.004 | 0.004 | 0.000 | 0.010 | 0.002 | 0.001 | 0.001 | 0.001 | 0.002 | 292 | 6.61 |
| 18.2 | 0.401 | 0.001 | 0.003 | 0.006 | 0.007 | 0.001 | 0.023 | 0.003 | 0.001 | 0.001 | 0.001 | 0.003 | 420 | 9.85 |
| 18.4 | 0.345 | 0.001 | 0.003 | 0.004 | 0.005 | 0.001 | 0.038 | 0.004 | 0.001 | 0.001 | 0.001 | 0.002 | 453 | 11.3 |
| 18.6 | 0.268 | 0.001 | 0.003 | 0.002 | 0.003 | 0.002 | 0.055 | 0.004 | 0.001 | 0.001 | 0.000 | 0.001 | 432 | 11.8 |
| 18.8 | 0.240 | 0.001 | 0.002 | 0.002 | 0.002 | 0.002 | 0.076 | 0.004 | 0.001 | 0.000 | 0.000 | 0.001 | 417 | 12.4 |
| 19.0 | 0.232 | 0.001 | 0.002 | 0.002 | 0.002 | 0.002 | 0.093 | 0.003 | 0.000 | 0.000 | 0.000 | 0.000 | 401 | 12.7 |
| 19.2 | 0.187 | 0.001 | 0.002 | 0.001 | 0.001 | 0.002 | 0.084 | 0.002 | 0.000 | 0.000 | 0.000 | 0.000 | 365 | 11.9 |
| 19.4 | 0.154 | 0.001 | 0.002 | 0.001 | 0.001 | 0.001 | 0.078 | 0.002 | 0.000 | 0.000 | 0.000 | 0.000 | 323 | 10.8 |
| 19.6 | 0.132 | 0.001 | 0.001 | 0.001 | 0.000 | 0.001 | 0.072 | 0.002 | 0.000 | 0.000 | 0.000 | 0.000 | 304 | 10.5 |
| 19.8 | 0.129 | 0.001 | 0.001 | 0.000 | 0.000 | 0.001 | 0.078 | 0.001 | 0.000 | 0.000 | 0.000 | 0.000 | 334 | 11.8 |
| 20.0 | 0.196 | 0.001 | 0.001 | 0.000 | 0.000 | 0.002 | 0.127 | 0.001 | 0.001 | 0.000 | 0.000 | 0.000 | 396 | 14.1 |
| 20.2 | 0.208 | 0.001 | 0.001 | 0.000 | 0.000 | 0.002 | 0.140 | 0.001 | 0.001 | 0.000 | 0.000 | 0.000 | 412 | 14.8 |
| 20.4 | 0.156 | 0.001 | 0.000 | 0.000 | 0.000 | 0.001 | 0.108 | 0.001 | 0.001 | 0.000 | 0.000 | 0.000 | 341 | 12.3 |
| 20.6 | 0.092 | 0.000 | 0.000 | 0.000 | 0.000 | 0.001 | 0.065 | 0.000 | 0.000 | 0.000 | 0.000 | 0.000 | 223 | 8.06 |
| 20.8 | 0.035 | 0.000 | 0.000 | 0.000 | 0.000 | 0.000 | 0.025 | 0.000 | 0.000 | 0.000 | 0.000 | 0.000 | 111 | 4.03 |
| 21.0 | 0.005 | 0.000 | 0.000 | 0.000 | 0.000 | 0.000 | 0.004 | 0.000 | 0.000 | 0.000 | 0.000 | 0.000 | 39.6 | 1.44 |
| 34.0 | 0.000 | 0.000 | 0.000 | 0.000 | 0.000 | 0.014 | 0.000 | 0.000 | 0.000 | 0.000 | 0.000 | 0.000 | 10.1 | 0.704 |

The peaks at 1.5 keV are below. A peak's place in LAK is the energy that has the same share of the electrons above it.

| Phase | Binding energy (eV) | In LAK (eV) | Height (b/eV per atom) | Made of |
| --- | --- | --- | --- | --- |
| S1 | 1.8 ± <0.1 | 1.8 | 333 | Ce f 28%, Zn d 19%, Ce p 19%, O p 15% |
| S1 | 5.5 ± <0.1 | 5.5 | 932 | Zn d 92% |
| S1 | 10.5 ± 0.1 | 10.6 | 4010 | Tl d 100% |
| S1 | 14.7 ± 0.3 | 15.0 | 468 | Ce p 75%, O s 24% |
| S1 | 16.7 ± 0.2 | 16.9 | 707 | Ce p 96% |
| S1 | 18.4 ± 0.5 | 18.9 | 453 | O s 79%, Ce p 15% |
| S1 | 20.1 ± 0.4 | 20.5 | 415 | Ce p 50%, O s 48% |

### CeO2, a competing phase

In r²SCAN, on a 9×9×9 mesh, the highest filled level is at 5.5213 eV. The settings and the last cycles are below, and then, as a sample of VASP's projections, those of the highest filled band at the first k-point. The atoms are 2 O, 1 Ce, in that order.

```
ENCUT = 500
ISMEAR = 0
SIGMA = 0.03
METAGGA = R2SCAN
LORBIT = 1
RWIGS = 0.85 1.45

       N       E                     dE             d eps       ncg     rms          rms(c)
DAV:   9    -0.540308449144E+02   -0.21850E-04   -0.28833E-04  2456   0.157E-01    0.112E-01
DAV:  10    -0.540308458050E+02   -0.89059E-06   -0.13721E-05  2288   0.268E-02
   1 F= -.54030846E+02 E0= -.54030846E+02  d E =-.379419E-17

band    12 # energy    4.96035424 # occ.  2.00000000
ion      s     py     pz     px    dxy    dyz    dz2    dxz  x2-y2  fy3x2   fxyz   fyz2    fz3   fxz2   fzx2    fx3    tot
    1  0.000  0.137  0.000  0.137  0.000  0.000  0.000  0.000  0.000  0.000  0.000  0.000  0.000  0.000  0.000  0.000  0.275
    2  0.000  0.137  0.000  0.137  0.000  0.000  0.000  0.000  0.000  0.000  0.000  0.000  0.000  0.000  0.000  0.000  0.275
    3  0.000  0.007  0.000  0.007  0.000  0.000  0.000  0.000  0.000  0.063  0.000  0.038  0.000  0.038  0.000  0.063  0.215
tot    0.000  0.282  0.000  0.282  0.000  0.000  0.000  0.000  0.000  0.063  0.000  0.038  0.000  0.038  0.000  0.063  0.765
```

In LAK, on a 9×9×9 mesh, the highest filled level is at 5.7478 eV. The settings and the last cycles are below, and then, as a sample of VASP's projections, those of the highest filled band at the first k-point. The atoms are 2 O, 1 Ce, in that order.

```
ENCUT = 500
ISMEAR = 0
SIGMA = 0.03
METAGGA = LAK
LORBIT = 1
RWIGS = 0.85 1.45

       N       E                     dE             d eps       ncg     rms          rms(c)
DAV:  11     0.161176291591E+02    0.17887E-04   -0.67832E-05  3152   0.824E-02    0.354E-02
DAV:  12     0.161176299762E+02    0.81709E-06   -0.79195E-06  1848   0.269E-02
   1 F= 0.16117630E+02 E0= 0.16117630E+02  d E =-.180039E-26

band    12 # energy    5.19750253 # occ.  2.00000000
ion      s     py     pz     px    dxy    dyz    dz2    dxz  x2-y2  fy3x2   fxyz   fyz2    fz3   fxz2   fzx2    fx3    tot
    1  0.000  0.138  0.000  0.138  0.000  0.000  0.000  0.000  0.000  0.000  0.000  0.000  0.000  0.000  0.000  0.000  0.276
    2  0.000  0.138  0.000  0.138  0.000  0.000  0.000  0.000  0.000  0.000  0.000  0.000  0.000  0.000  0.000  0.000  0.276
    3  0.000  0.007  0.000  0.007  0.000  0.000  0.000  0.000  0.000  0.061  0.000  0.037  0.000  0.037  0.000  0.061  0.210
tot    0.000  0.283  0.000  0.283  0.000  0.000  0.000  0.000  0.000  0.061  0.000  0.037  0.000  0.037  0.000  0.061  0.763
```

The filled states of r²SCAN, per eV and atom, summed from VASP's projections with a Gaussian of standard deviation 0.15 eV, and the two spectra in barns per eV and atom, are below. Rows with next to no filled states are left out.

| Binding energy (eV) | O s | O p | Ce s | Ce p | Ce d | Ce f | At 1.5 keV | At 6 keV |
| --- | --- | --- | --- | --- | --- | --- | --- | --- |
| -0.4 | 0.000 | 0.003 | 0.000 | 0.000 | 0.000 | 0.000 | 19 | 0.407 |
| -0.2 | 0.000 | 0.065 | 0.000 | 0.004 | 0.002 | 0.009 | 73.9 | 1.57 |
| 0.0 | 0.000 | 0.388 | 0.001 | 0.021 | 0.011 | 0.055 | 180 | 3.73 |
| 0.2 | 0.000 | 0.809 | 0.002 | 0.041 | 0.027 | 0.119 | 294 | 5.85 |
| 0.4 | 0.001 | 0.843 | 0.002 | 0.039 | 0.031 | 0.142 | 363 | 6.82 |
| 0.6 | 0.001 | 0.782 | 0.002 | 0.034 | 0.027 | 0.164 | 400 | 7.14 |
| 0.8 | 0.001 | 0.887 | 0.002 | 0.042 | 0.031 | 0.198 | 424 | 7.63 |
| 1.0 | 0.002 | 0.841 | 0.003 | 0.046 | 0.036 | 0.172 | 411 | 7.91 |
| 1.2 | 0.002 | 0.675 | 0.003 | 0.043 | 0.033 | 0.123 | 354 | 7.45 |
| 1.4 | 0.003 | 0.490 | 0.005 | 0.032 | 0.028 | 0.078 | 292 | 6.69 |
| 1.6 | 0.003 | 0.482 | 0.008 | 0.027 | 0.036 | 0.058 | 263 | 6.49 |
| 1.8 | 0.003 | 0.557 | 0.010 | 0.031 | 0.055 | 0.051 | 267 | 6.94 |
| 2.0 | 0.004 | 0.569 | 0.014 | 0.031 | 0.058 | 0.047 | 277 | 7.48 |
| 2.2 | 0.003 | 0.573 | 0.011 | 0.036 | 0.073 | 0.039 | 280 | 7.68 |
| 2.4 | 0.003 | 0.496 | 0.006 | 0.031 | 0.082 | 0.025 | 277 | 7.58 |
| 2.6 | 0.002 | 0.520 | 0.007 | 0.031 | 0.099 | 0.016 | 283 | 7.65 |
| 2.8 | 0.002 | 0.660 | 0.011 | 0.031 | 0.132 | 0.017 | 283 | 7.47 |
| 3.0 | 0.002 | 0.544 | 0.010 | 0.018 | 0.114 | 0.013 | 245 | 6.23 |
| 3.2 | 0.001 | 0.351 | 0.007 | 0.010 | 0.077 | 0.008 | 179 | 4.42 |
| 3.4 | 0.000 | 0.245 | 0.006 | 0.005 | 0.055 | 0.004 | 120 | 2.89 |
| 3.6 | 0.000 | 0.160 | 0.004 | 0.002 | 0.038 | 0.002 | 74.6 | 1.76 |
| 3.8 | 0.000 | 0.070 | 0.002 | 0.001 | 0.017 | 0.001 | 38.8 | 0.903 |
| 4.0 | 0.000 | 0.014 | 0.000 | 0.000 | 0.004 | 0.000 | 15 | 0.347 |
| 4.2 | 0.000 | 0.001 | 0.000 | 0.000 | 0.000 | 0.000 | 3.92 | 0.0909 |
| 11.8 | 0.000 | 0.000 | 0.000 | 0.000 | 0.000 | 0.000 | 9.98 | 0.429 |
| 12.0 | 0.004 | 0.000 | 0.000 | 0.007 | 0.000 | 0.000 | 36.9 | 1.59 |
| 12.2 | 0.018 | 0.000 | 0.000 | 0.033 | 0.000 | 0.000 | 92.8 | 4 |
| 12.4 | 0.039 | 0.001 | 0.000 | 0.073 | 0.000 | 0.000 | 178 | 7.68 |
| 12.6 | 0.058 | 0.001 | 0.000 | 0.109 | 0.001 | 0.001 | 303 | 13 |
| 12.8 | 0.102 | 0.003 | 0.001 | 0.188 | 0.001 | 0.001 | 492 | 21.1 |
| 13.0 | 0.180 | 0.007 | 0.001 | 0.330 | 0.003 | 0.002 | 702 | 30.2 |
| 13.2 | 0.216 | 0.009 | 0.002 | 0.403 | 0.004 | 0.003 | 801 | 34.5 |
| 13.4 | 0.172 | 0.008 | 0.002 | 0.334 | 0.003 | 0.002 | 720 | 31.2 |
| 13.6 | 0.096 | 0.005 | 0.002 | 0.203 | 0.002 | 0.001 | 569 | 24.9 |
| 13.8 | 0.090 | 0.005 | 0.002 | 0.203 | 0.002 | 0.001 | 485 | 21.4 |
| 14.0 | 0.089 | 0.005 | 0.001 | 0.211 | 0.003 | 0.000 | 478 | 21.3 |
| 14.2 | 0.082 | 0.006 | 0.001 | 0.213 | 0.003 | 0.000 | 517 | 23.2 |
| 14.4 | 0.110 | 0.008 | 0.001 | 0.301 | 0.004 | 0.001 | 568 | 25.7 |
| 14.6 | 0.086 | 0.007 | 0.001 | 0.261 | 0.003 | 0.001 | 607 | 27.9 |
| 14.8 | 0.074 | 0.007 | 0.001 | 0.296 | 0.003 | 0.001 | 714 | 33.7 |
| 15.0 | 0.080 | 0.011 | 0.001 | 0.472 | 0.003 | 0.001 | 967 | 47.1 |
| 15.2 | 0.045 | 0.015 | 0.000 | 0.710 | 0.002 | 0.001 | 1330 | 66.4 |
| 15.4 | 0.016 | 0.027 | 0.000 | 1.094 | 0.001 | 0.000 | 1600 | 80.9 |
| 15.6 | 0.003 | 0.031 | 0.000 | 1.045 | 0.000 | 0.000 | 1450 | 74 |
| 15.8 | 0.000 | 0.016 | 0.000 | 0.469 | 0.000 | 0.000 | 903 | 46.1 |
| 16.0 | 0.001 | 0.002 | 0.000 | 0.065 | 0.000 | 0.000 | 365 | 18.5 |
| 16.2 | 0.010 | 0.000 | 0.000 | 0.002 | 0.000 | 0.000 | 111 | 4.95 |
| 16.4 | 0.042 | 0.000 | 0.000 | 0.001 | 0.000 | 0.001 | 71.8 | 1.92 |
| 16.6 | 0.092 | 0.000 | 0.000 | 0.006 | 0.001 | 0.002 | 108 | 2.49 |
| 16.8 | 0.106 | 0.000 | 0.000 | 0.009 | 0.002 | 0.002 | 162 | 3.97 |
| 17.0 | 0.171 | 0.001 | 0.001 | 0.028 | 0.005 | 0.002 | 228 | 5.97 |
| 17.2 | 0.190 | 0.001 | 0.001 | 0.040 | 0.005 | 0.002 | 293 | 8.14 |
| 17.4 | 0.217 | 0.001 | 0.002 | 0.060 | 0.007 | 0.001 | 351 | 10.3 |
| 17.6 | 0.254 | 0.002 | 0.003 | 0.085 | 0.007 | 0.001 | 388 | 11.9 |
| 17.8 | 0.188 | 0.002 | 0.002 | 0.075 | 0.005 | 0.001 | 401 | 12.8 |
| 18.0 | 0.223 | 0.002 | 0.003 | 0.105 | 0.005 | 0.001 | 425 | 14 |
| 18.2 | 0.240 | 0.002 | 0.004 | 0.121 | 0.005 | 0.001 | 442 | 14.9 |
| 18.4 | 0.184 | 0.002 | 0.003 | 0.102 | 0.003 | 0.001 | 448 | 15.5 |
| 18.6 | 0.203 | 0.002 | 0.004 | 0.122 | 0.002 | 0.001 | 516 | 18.3 |
| 18.8 | 0.284 | 0.002 | 0.005 | 0.186 | 0.002 | 0.001 | 672 | 24.1 |
| 19.0 | 0.425 | 0.003 | 0.005 | 0.293 | 0.003 | 0.002 | 784 | 28.3 |
| 19.2 | 0.340 | 0.002 | 0.003 | 0.242 | 0.002 | 0.002 | 682 | 24.7 |
| 19.4 | 0.150 | 0.001 | 0.001 | 0.107 | 0.001 | 0.001 | 420 | 15.3 |
| 19.6 | 0.046 | 0.000 | 0.000 | 0.033 | 0.000 | 0.000 | 185 | 6.71 |
| 19.8 | 0.007 | 0.000 | 0.000 | 0.005 | 0.000 | 0.000 | 58.3 | 2.12 |
| 32.8 | 0.000 | 0.000 | 0.011 | 0.000 | 0.000 | 0.000 | 272 | 19 |
| 33.0 | 0.001 | 0.001 | 0.275 | 0.000 | 0.000 | 0.000 | 877 | 61.2 |
| 33.2 | 0.004 | 0.002 | 1.286 | 0.000 | 0.000 | 0.000 | 1560 | 109 |
| 33.4 | 0.006 | 0.002 | 1.232 | 0.000 | 0.000 | 0.000 | 1550 | 108 |
| 33.6 | 0.002 | 0.000 | 0.277 | 0.000 | 0.000 | 0.000 | 865 | 60.3 |
| 33.8 | 0.000 | 0.000 | 0.016 | 0.000 | 0.000 | 0.000 | 274 | 19.1 |

The peaks at 1.5 keV are below. A peak's place in LAK is the energy that has the same share of the electrons above it.

| Phase | Binding energy (eV) | In LAK (eV) | Height (b/eV per atom) | Made of |
| --- | --- | --- | --- | --- |
| CeO2 | 0.8 ± <0.1 | 0.8 | 424 | Ce f 48%, Ce p 26%, O p 16% |
| CeO2 | 2.7 ± <0.1 | 2.7 | 287 | Ce d 44%, Ce p 27%, O p 16% |
| CeO2 | 13.2 ± 0.3 | 13.5 | 801 | Ce p 74%, O s 25% |
| CeO2 | 15.4 ± 0.1 | 15.5 | 1600 | Ce p 98% |
| CeO2 | 19.0 ± 0.3 | 19.3 | 784 | Ce p 51%, O s 47% |
| CeO2 | 33.3 ± 0.2 | 33.5 | 1680 | Ce s 100% |

### ZnO, a competing phase

In r²SCAN, on a 10×10×5 mesh, the highest filled level is at 3.4372 eV. The settings and the last cycles are below, and then, as a sample of VASP's projections, those of the highest filled band at the first k-point. The atoms are 2 O, 2 Zn, in that order.

```
ENCUT = 500
ISMEAR = 0
SIGMA = 0.03
METAGGA = R2SCAN
LORBIT = 1
RWIGS = 0.85 1.22

       N       E                     dE             d eps       ncg     rms          rms(c)
DAV:   6    -0.363592192554E+02    0.81278E-05   -0.10171E-04  4000   0.526E-01    0.552E-03
DAV:   7    -0.363592164327E+02    0.28227E-05   -0.95476E-06  2368   0.256E-02
   1 F= -.36359216E+02 E0= -.36359216E+02  d E =-.229465E-20

band    18 # energy    3.43722969 # occ.  2.00000000
ion      s     py     pz     px    dxy    dyz    dz2    dxz  x2-y2    tot
    1  0.000  0.203  0.000  0.067  0.000  0.000  0.000  0.000  0.000  0.270
    2  0.000  0.203  0.000  0.067  0.000  0.000  0.000  0.000  0.000  0.270
    3  0.000  0.006  0.000  0.002  0.026  0.035  0.000  0.012  0.077  0.157
    4  0.000  0.006  0.000  0.002  0.026  0.035  0.000  0.012  0.077  0.157
tot    0.000  0.418  0.000  0.139  0.051  0.069  0.000  0.023  0.154  0.854
```

In LAK, on a 10×10×5 mesh, the highest filled level is at 3.6938 eV. The settings and the last cycles are below, and then, as a sample of VASP's projections, those of the highest filled band at the first k-point. The atoms are 2 O, 2 Zn, in that order.

```
ENCUT = 500
ISMEAR = 0
SIGMA = 0.03
METAGGA = LAK
LORBIT = 1
RWIGS = 0.85 1.22

       N       E                     dE             d eps       ncg     rms          rms(c)
DAV:   8     0.128711673684E+02    0.40132E-05   -0.15492E-06  1520   0.295E-02    0.299E-03
DAV:   9     0.128711679474E+02    0.57893E-06   -0.18225E-06  1488   0.160E-02
   1 F= 0.12871168E+02 E0= 0.12871168E+02  d E =-.245134E-32

band    18 # energy    3.69383865 # occ.  2.00000000
ion      s     py     pz     px    dxy    dyz    dz2    dxz  x2-y2    tot
    1  0.000  0.201  0.000  0.067  0.000  0.000  0.000  0.000  0.000  0.268
    2  0.000  0.201  0.000  0.067  0.000  0.000  0.000  0.000  0.000  0.268
    3  0.000  0.006  0.000  0.002  0.026  0.035  0.000  0.012  0.078  0.159
    4  0.000  0.006  0.000  0.002  0.026  0.035  0.000  0.012  0.078  0.159
tot    0.000  0.414  0.000  0.138  0.052  0.070  0.000  0.023  0.155  0.853
```

The filled states of r²SCAN, per eV and atom, summed from VASP's projections with a Gaussian of standard deviation 0.15 eV, and the two spectra in barns per eV and atom, are below. Rows with next to no filled states are left out.

| Binding energy (eV) | O s | O p | O d | Zn s | Zn p | Zn d | At 1.5 keV | At 6 keV |
| --- | --- | --- | --- | --- | --- | --- | --- | --- |
| -0.2 | 0.000 | 0.006 | 0.000 | 0.000 | 0.000 | 0.003 | 15.6 | 0.0891 |
| 0.0 | 0.000 | 0.045 | 0.000 | 0.000 | 0.002 | 0.024 | 46.2 | 0.27 |
| 0.2 | 0.000 | 0.128 | 0.000 | 0.000 | 0.006 | 0.070 | 97.7 | 0.592 |
| 0.4 | 0.000 | 0.217 | 0.000 | 0.001 | 0.013 | 0.119 | 164 | 1.04 |
| 0.6 | 0.001 | 0.304 | 0.000 | 0.002 | 0.022 | 0.171 | 243 | 1.61 |
| 0.8 | 0.002 | 0.415 | 0.000 | 0.003 | 0.035 | 0.238 | 336 | 2.32 |
| 1.0 | 0.003 | 0.571 | 0.000 | 0.006 | 0.055 | 0.334 | 417 | 2.97 |
| 1.2 | 0.003 | 0.574 | 0.000 | 0.006 | 0.061 | 0.343 | 448 | 3.3 |
| 1.4 | 0.004 | 0.469 | 0.000 | 0.009 | 0.055 | 0.303 | 431 | 3.33 |
| 1.6 | 0.004 | 0.413 | 0.000 | 0.012 | 0.052 | 0.279 | 399 | 3.25 |
| 1.8 | 0.005 | 0.340 | 0.000 | 0.013 | 0.046 | 0.250 | 373 | 3.19 |
| 2.0 | 0.007 | 0.303 | 0.000 | 0.018 | 0.043 | 0.259 | 359 | 3.18 |
| 2.2 | 0.006 | 0.268 | 0.000 | 0.017 | 0.041 | 0.238 | 350 | 3.17 |
| 2.4 | 0.006 | 0.240 | 0.000 | 0.019 | 0.038 | 0.252 | 347 | 3.19 |
| 2.6 | 0.007 | 0.197 | 0.000 | 0.022 | 0.030 | 0.252 | 347 | 3.24 |
| 2.8 | 0.009 | 0.164 | 0.000 | 0.026 | 0.024 | 0.262 | 342 | 3.25 |
| 3.0 | 0.007 | 0.131 | 0.000 | 0.024 | 0.019 | 0.238 | 346 | 3.26 |
| 3.2 | 0.007 | 0.109 | 0.000 | 0.024 | 0.015 | 0.259 | 398 | 3.69 |
| 3.4 | 0.009 | 0.145 | 0.000 | 0.040 | 0.017 | 0.401 | 515 | 4.7 |
| 3.6 | 0.009 | 0.175 | 0.001 | 0.057 | 0.015 | 0.563 | 641 | 5.65 |
| 3.8 | 0.006 | 0.143 | 0.001 | 0.053 | 0.009 | 0.551 | 805 | 6.24 |
| 4.0 | 0.006 | 0.078 | 0.001 | 0.030 | 0.005 | 0.679 | 1280 | 7.91 |
| 4.2 | 0.010 | 0.046 | 0.001 | 0.017 | 0.004 | 1.951 | 2210 | 11.7 |
| 4.4 | 0.006 | 0.031 | 0.004 | 0.011 | 0.004 | 3.585 | 2900 | 14.6 |
| 4.6 | 0.002 | 0.017 | 0.004 | 0.005 | 0.002 | 2.791 | 2550 | 12.7 |
| 4.8 | 0.000 | 0.032 | 0.002 | 0.007 | 0.002 | 0.883 | 1630 | 8.45 |
| 5.0 | 0.000 | 0.144 | 0.001 | 0.021 | 0.010 | 0.620 | 1190 | 6.85 |
| 5.2 | 0.000 | 0.336 | 0.002 | 0.032 | 0.029 | 1.245 | 1430 | 8.52 |
| 5.4 | 0.000 | 0.492 | 0.002 | 0.030 | 0.045 | 1.738 | 1820 | 10.7 |
| 5.6 | 0.000 | 0.557 | 0.002 | 0.032 | 0.042 | 1.955 | 1940 | 11.7 |
| 5.8 | 0.000 | 0.476 | 0.001 | 0.049 | 0.031 | 1.465 | 1700 | 11.2 |
| 6.0 | 0.002 | 0.452 | 0.000 | 0.086 | 0.027 | 1.053 | 1300 | 9.84 |
| 6.2 | 0.002 | 0.355 | 0.000 | 0.085 | 0.017 | 0.732 | 845 | 7.28 |
| 6.4 | 0.001 | 0.100 | 0.000 | 0.026 | 0.004 | 0.196 | 411 | 3.81 |
| 6.6 | 0.000 | 0.007 | 0.000 | 0.002 | 0.000 | 0.013 | 129 | 1.25 |
| 17.8 | 0.002 | 0.000 | 0.000 | 0.000 | 0.000 | 0.000 | 81.6 | 1.58 |
| 18.0 | 0.086 | 0.000 | 0.000 | 0.001 | 0.003 | 0.004 | 329 | 6.38 |
| 18.2 | 0.678 | 0.000 | 0.000 | 0.006 | 0.026 | 0.027 | 768 | 15 |
| 18.4 | 1.285 | 0.000 | 0.000 | 0.021 | 0.046 | 0.047 | 1070 | 21 |
| 18.6 | 0.871 | 0.000 | 0.000 | 0.027 | 0.026 | 0.026 | 945 | 18.8 |
| 18.8 | 0.399 | 0.000 | 0.000 | 0.022 | 0.009 | 0.008 | 582 | 11.9 |
| 19.0 | 0.174 | 0.000 | 0.000 | 0.014 | 0.002 | 0.002 | 279 | 5.83 |
| 19.2 | 0.048 | 0.000 | 0.000 | 0.004 | 0.000 | 0.000 | 108 | 2.31 |
| 19.4 | 0.005 | 0.000 | 0.000 | 0.000 | 0.000 | 0.000 | 31 | 0.675 |

The peaks at 1.5 keV are below. A peak's place in LAK is the energy that has the same share of the electrons above it.

| Phase | Binding energy (eV) | In LAK (eV) | Height (b/eV per atom) | Made of |
| --- | --- | --- | --- | --- |
| ZnO | 4.4 ± <0.1 | 4.4 | 2900 | Zn d 99% |
| ZnO | 5.6 ± <0.1 | 5.6 | 1940 | Zn d 94% |
| ZnO | 18.4 ± 0.5 | 18.9 | 1070 | O s 93% |

### Tl2O, a competing phase

In r²SCAN, on a 9×9×2 mesh, the highest filled level is at 1.8707 eV. The settings and the last cycles are below, and then, as a sample of VASP's projections, those of the highest filled band at the first k-point. The atoms are 2 O, 4 Tl, in that order.

```
ENCUT = 500
ISMEAR = 0
SIGMA = 0.03
METAGGA = R2SCAN
LORBIT = 1
RWIGS = 0.85 1.45

       N       E                     dE             d eps       ncg     rms          rms(c)
DAV:   7    -0.228369333285E+03   -0.73119E-05   -0.34023E-05  4424   0.414E-02    0.439E-03
DAV:   8    -0.228369336373E+03   -0.30874E-05   -0.33904E-06  2824   0.282E-02
   1 F= -.22836934E+03 E0= -.22836934E+03  d E =-.555189E-55

band    36 # energy    1.86909533 # occ.  2.00000000
ion      s     py     pz     px    dxy    dyz    dz2    dxz  x2-y2  fy3x2   fxyz   fyz2    fz3   fxz2   fzx2    fx3    tot
    1  0.000  0.000  0.256  0.000  0.000  0.000  0.000  0.000  0.000  0.000  0.000  0.000  0.000  0.000  0.000  0.000  0.256
    2  0.000  0.000  0.256  0.000  0.000  0.000  0.000  0.000  0.000  0.000  0.000  0.000  0.000  0.000  0.000  0.000  0.256
    3  0.037  0.000  0.010  0.000  0.000  0.000  0.000  0.000  0.000  0.002  0.000  0.000  0.002  0.000  0.000  0.000  0.051
    4  0.037  0.000  0.010  0.000  0.000  0.000  0.000  0.000  0.000  0.002  0.000  0.000  0.002  0.000  0.000  0.000  0.051
    5  0.037  0.000  0.011  0.000  0.000  0.000  0.000  0.000  0.000  0.002  0.000  0.000  0.002  0.000  0.000  0.000  0.051
    6  0.037  0.000  0.011  0.000  0.000  0.000  0.000  0.000  0.000  0.002  0.000  0.000  0.002  0.000  0.000  0.000  0.051
tot    0.147  0.000  0.554  0.000  0.000  0.000  0.000  0.000  0.000  0.006  0.000  0.000  0.007  0.000  0.000  0.000  0.715
```

In LAK, on a 9×9×2 mesh, the highest filled level is at 2.1549 eV. The settings and the last cycles are below, and then, as a sample of VASP's projections, those of the highest filled band at the first k-point. The atoms are 2 O, 4 Tl, in that order.

```
ENCUT = 500
ISMEAR = 0
SIGMA = 0.03
METAGGA = LAK
LORBIT = 1
RWIGS = 0.85 1.45

       N       E                     dE             d eps       ncg     rms          rms(c)
DAV:   7     0.209343969607E+03    0.27901E-04   -0.21493E-05  3908   0.483E-02    0.632E-03
DAV:   8     0.209343966767E+03   -0.28405E-05   -0.35400E-06  2824   0.360E-02
   1 F= 0.20934397E+03 E0= 0.20934397E+03  d E =-.211445E-88

band    36 # energy    2.15494779 # occ.  2.00000000
ion      s     py     pz     px    dxy    dyz    dz2    dxz  x2-y2  fy3x2   fxyz   fyz2    fz3   fxz2   fzx2    fx3    tot
    1  0.000  0.000  0.257  0.000  0.000  0.000  0.000  0.000  0.000  0.000  0.000  0.000  0.000  0.000  0.000  0.000  0.257
    2  0.000  0.000  0.257  0.000  0.000  0.000  0.000  0.000  0.000  0.000  0.000  0.000  0.000  0.000  0.000  0.000  0.257
    3  0.036  0.000  0.010  0.000  0.000  0.000  0.000  0.000  0.000  0.002  0.000  0.000  0.002  0.000  0.000  0.000  0.050
    4  0.036  0.000  0.010  0.000  0.000  0.000  0.000  0.000  0.000  0.002  0.000  0.000  0.002  0.000  0.000  0.000  0.050
    5  0.036  0.000  0.011  0.000  0.000  0.000  0.000  0.000  0.000  0.001  0.000  0.000  0.002  0.000  0.000  0.000  0.050
    6  0.036  0.000  0.011  0.000  0.000  0.000  0.000  0.000  0.000  0.001  0.000  0.000  0.002  0.000  0.000  0.000  0.050
tot    0.144  0.000  0.556  0.000  0.000  0.000  0.000  0.000  0.000  0.006  0.000  0.000  0.007  0.000  0.000  0.000  0.714
```

The filled states of r²SCAN, per eV and atom, summed from VASP's projections with a Gaussian of standard deviation 0.15 eV, and the two spectra in barns per eV and atom, are below. Rows with next to no filled states are left out.

| Binding energy (eV) | O s | O p | Tl s | Tl p | Tl d | Tl f | At 1.5 keV | At 6 keV |
| --- | --- | --- | --- | --- | --- | --- | --- | --- |
| -0.4 | 0.000 | 0.001 | 0.000 | 0.000 | 0.000 | 0.000 | 7.83 | 0.505 |
| -0.2 | 0.000 | 0.019 | 0.009 | 0.003 | 0.000 | 0.000 | 30.5 | 1.97 |
| 0.0 | 0.000 | 0.087 | 0.048 | 0.013 | 0.002 | 0.002 | 78.5 | 5.08 |
| 0.2 | 0.001 | 0.174 | 0.113 | 0.030 | 0.005 | 0.002 | 143 | 9.22 |
| 0.4 | 0.002 | 0.253 | 0.161 | 0.045 | 0.009 | 0.003 | 193 | 12.3 |
| 0.6 | 0.002 | 0.267 | 0.156 | 0.048 | 0.010 | 0.003 | 201 | 12.7 |
| 0.8 | 0.002 | 0.190 | 0.106 | 0.037 | 0.008 | 0.002 | 179 | 11.1 |
| 1.0 | 0.001 | 0.162 | 0.083 | 0.032 | 0.009 | 0.002 | 170 | 10.2 |
| 1.2 | 0.001 | 0.243 | 0.096 | 0.042 | 0.015 | 0.003 | 195 | 10.9 |
| 1.4 | 0.001 | 0.415 | 0.089 | 0.053 | 0.026 | 0.005 | 237 | 12.3 |
| 1.6 | 0.001 | 0.583 | 0.082 | 0.066 | 0.037 | 0.007 | 262 | 12.8 |
| 1.8 | 0.001 | 0.563 | 0.045 | 0.061 | 0.036 | 0.007 | 245 | 11.4 |
| 2.0 | 0.001 | 0.407 | 0.028 | 0.051 | 0.026 | 0.005 | 200 | 9.4 |
| 2.2 | 0.001 | 0.243 | 0.038 | 0.045 | 0.016 | 0.002 | 165 | 8.1 |
| 2.4 | 0.001 | 0.231 | 0.045 | 0.044 | 0.017 | 0.002 | 148 | 7.52 |
| 2.6 | 0.001 | 0.209 | 0.035 | 0.041 | 0.017 | 0.002 | 132 | 6.7 |
| 2.8 | 0.000 | 0.171 | 0.015 | 0.039 | 0.014 | 0.001 | 106 | 5.37 |
| 3.0 | 0.000 | 0.107 | 0.011 | 0.027 | 0.009 | 0.001 | 77.9 | 4.11 |
| 3.2 | 0.000 | 0.035 | 0.028 | 0.009 | 0.003 | 0.000 | 61.2 | 3.64 |
| 3.4 | 0.001 | 0.024 | 0.059 | 0.005 | 0.003 | 0.000 | 59.6 | 3.94 |
| 3.6 | 0.001 | 0.020 | 0.054 | 0.005 | 0.003 | 0.000 | 66.7 | 4.54 |
| 3.8 | 0.000 | 0.026 | 0.056 | 0.004 | 0.003 | 0.000 | 89.6 | 6.07 |
| 4.0 | 0.001 | 0.065 | 0.134 | 0.010 | 0.008 | 0.001 | 123 | 8.3 |
| 4.2 | 0.001 | 0.063 | 0.140 | 0.010 | 0.009 | 0.001 | 133 | 8.99 |
| 4.4 | 0.000 | 0.036 | 0.082 | 0.007 | 0.005 | 0.000 | 122 | 8.2 |
| 4.6 | 0.000 | 0.047 | 0.103 | 0.010 | 0.007 | 0.001 | 121 | 8.12 |
| 4.8 | 0.001 | 0.047 | 0.110 | 0.010 | 0.007 | 0.001 | 142 | 9.47 |
| 5.0 | 0.003 | 0.048 | 0.123 | 0.009 | 0.009 | 0.001 | 204 | 13.3 |
| 5.2 | 0.014 | 0.103 | 0.267 | 0.014 | 0.021 | 0.001 | 311 | 20 |
| 5.4 | 0.021 | 0.139 | 0.367 | 0.017 | 0.033 | 0.002 | 400 | 25.4 |
| 5.6 | 0.016 | 0.139 | 0.358 | 0.016 | 0.038 | 0.001 | 403 | 25.4 |
| 5.8 | 0.011 | 0.085 | 0.252 | 0.011 | 0.026 | 0.001 | 324 | 20.5 |
| 6.0 | 0.008 | 0.040 | 0.173 | 0.007 | 0.014 | 0.000 | 222 | 14.2 |
| 6.2 | 0.006 | 0.016 | 0.094 | 0.003 | 0.007 | 0.000 | 142 | 9.22 |
| 6.4 | 0.005 | 0.010 | 0.077 | 0.003 | 0.005 | 0.000 | 100 | 6.61 |
| 6.6 | 0.004 | 0.011 | 0.080 | 0.003 | 0.004 | 0.000 | 81.1 | 5.42 |
| 6.8 | 0.002 | 0.009 | 0.056 | 0.002 | 0.004 | 0.000 | 65 | 4.36 |
| 7.0 | 0.001 | 0.007 | 0.043 | 0.001 | 0.003 | 0.000 | 48.4 | 3.24 |
| 7.2 | 0.000 | 0.005 | 0.029 | 0.001 | 0.002 | 0.000 | 31.9 | 2.12 |
| 7.4 | 0.000 | 0.002 | 0.010 | 0.000 | 0.001 | 0.000 | 16.3 | 1.08 |
| 7.6 | 0.000 | 0.000 | 0.001 | 0.000 | 0.000 | 0.000 | 5.78 | 0.383 |
| 9.8 | 0.000 | 0.000 | 0.000 | 0.000 | 0.007 | 0.000 | 895 | 34.6 |
| 10.0 | 0.004 | 0.000 | 0.000 | 0.000 | 0.253 | 0.000 | 4240 | 164 |
| 10.2 | 0.022 | 0.002 | 0.001 | 0.001 | 2.536 | 0.000 | 12200 | 471 |
| 10.4 | 0.028 | 0.010 | 0.004 | 0.002 | 7.766 | 0.000 | 22000 | 852 |
| 10.6 | 0.013 | 0.029 | 0.008 | 0.004 | 9.307 | 0.000 | 26600 | 1030 |
| 10.8 | 0.003 | 0.040 | 0.014 | 0.004 | 7.629 | 0.000 | 22600 | 875 |
| 11.0 | 0.001 | 0.018 | 0.009 | 0.002 | 3.403 | 0.000 | 13400 | 519 |
| 11.2 | 0.000 | 0.002 | 0.002 | 0.000 | 0.477 | 0.000 | 5240 | 203 |
| 11.4 | 0.000 | 0.000 | 0.000 | 0.000 | 0.016 | 0.000 | 1270 | 49.1 |
| 17.2 | 0.001 | 0.000 | 0.000 | 0.000 | 0.000 | 0.000 | 58.9 | 1.32 |
| 17.4 | 0.046 | 0.000 | 0.000 | 0.001 | 0.002 | 0.000 | 257 | 5.76 |
| 17.6 | 0.498 | 0.000 | 0.004 | 0.006 | 0.020 | 0.001 | 627 | 14 |
| 17.8 | 1.094 | 0.000 | 0.014 | 0.013 | 0.038 | 0.003 | 859 | 19.2 |
| 18.0 | 0.591 | 0.000 | 0.013 | 0.007 | 0.015 | 0.001 | 669 | 14.9 |
| 18.2 | 0.091 | 0.000 | 0.003 | 0.001 | 0.001 | 0.000 | 300 | 6.65 |
| 18.4 | 0.004 | 0.000 | 0.000 | 0.000 | 0.000 | 0.000 | 77.6 | 1.72 |

The peaks at 1.5 keV are below. A peak's place in LAK is the energy that has the same share of the electrons above it.

| Phase | Binding energy (eV) | In LAK (eV) | Height (b/eV per atom) | Made of |
| --- | --- | --- | --- | --- |
| Tl2O | 0.5 ± <0.1 | 0.5 | 203 | Tl s 57%, Tl p 18%, Tl d 15% |
| Tl2O | 1.6 ± <0.1 | 1.6 | 262 | Tl d 42%, Tl s 22%, Tl p 20%, O p 16% |
| Tl2O | 5.5 ± 0.1 | 5.4 | 414 | Tl s 64%, Tl d 26% |
| Tl2O | 10.6 ± 0.2 | 10.8 | 26600 | Tl d 100% |
| Tl2O | 17.8 ± 0.4 | 18.2 | 859 | O s 89% |

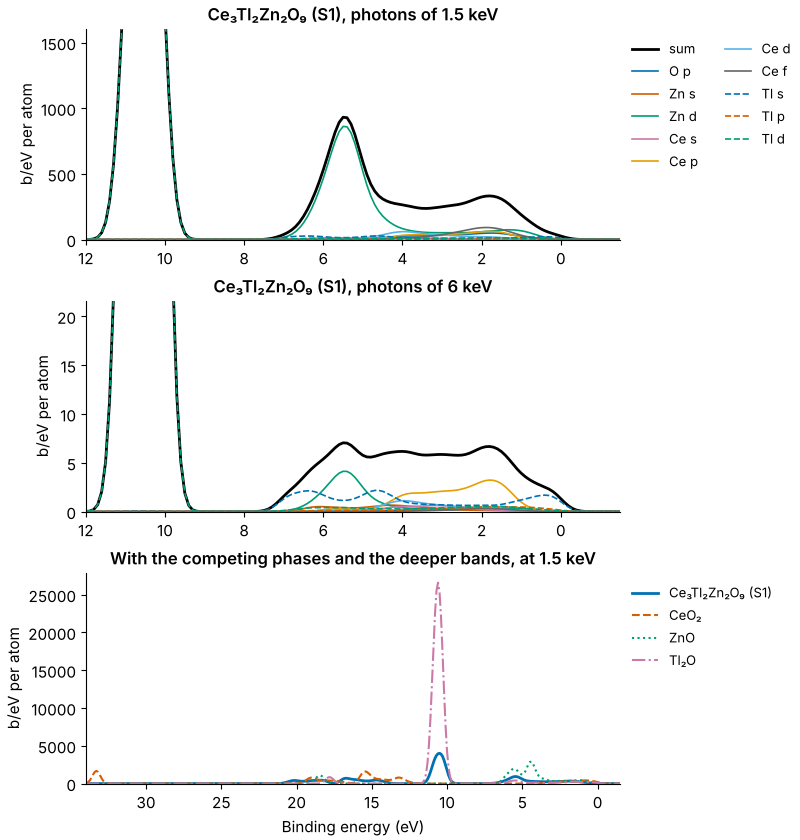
The valence photoemission of Ce3Tl2Zn2O9 (S1) in r²SCAN without spin–orbit coupling, by orbital at two photon energies, and beside its competing phases. Each crystal's energies are counted from its own valence top, or Fermi level if it has no gap, and lines are drawn 0.6 eV wide. The first two panels are scaled to the upper band, so a deeper peak may run off them.

Each is the whole time from the start to the converged result. Like runs can differ several times over from one machine to another.

```
```

## Native point defects in polymorph S1 of Ce₃Tl₂Zn₂O₉

### The set-up

The host is state S1. Its space group is P1, with 64 atoms in its smallest cell.

Each defect is put in a supercell of 128 atoms, whose edges are 10.97, 10.99 and 16.42 Å and whose angles are 78.6°, 88.5° and 90.4°. A defect lies 10.97 Å from its nearest image. The supercell's vectors are the rows (1, −1, 0), (1, 1, 0) and (0, 0, 1) in the small cell's. The cell is held at the perfect crystal's size and shape, as suits a dilute defect, and all the atoms move, with no symmetry imposed.

The energies are from VASP in r²SCAN+rVV10, with plane waves to 420 eV and lighter PAW datasets than the crystal's own relaxation had, as is usual for supercells. The supercell has one k-point, (0.230, −0.230, 0.208), chosen so that the waves of the shortest lattice vectors are small there, which is meant to average a defect level's dispersion. A second point, (0.272, 0.187, −0.458), is used to measure the error of that choice. VASP's output for the small cell, with these settings, ended as follows.

```
       N       E                     dE             d eps       ncg     rms          rms(c)
...
DAV:   6    -0.123044645290E+04    0.79222E-02   -0.46818E-02 10437   0.739E-01    0.629E-01
DAV:   7    -0.123044173318E+04    0.47197E-02   -0.14490E-02 11769   0.597E-01    0.494E-01
DAV:   8    -0.123044113066E+04    0.60252E-03   -0.10441E-02 10500   0.239E-01    0.432E-01
DAV:   9    -0.123044050484E+04    0.62582E-03   -0.17559E-03 11841   0.180E-01    0.296E-01
DAV:  10    -0.123043968437E+04    0.82047E-03   -0.18818E-03 11796   0.318E-01    0.100E-01
DAV:  11    -0.123043985815E+04   -0.17378E-03   -0.24884E-03  9483   0.110E-01    0.103E-01
DAV:  12    -0.123043990571E+04   -0.47556E-04   -0.47916E-04  7818   0.571E-02    0.700E-02
DAV:  13    -0.123043990546E+04    0.24989E-06   -0.65116E-05  4704   0.308E-02
   1 F= -.12304399E+04 E0= -.12304399E+04  d E =-.292862E-26

  free  energy   TOTEN  =     -1230.43990546 eV
  energy  without entropy=    -1230.43990546  energy(sigma->0) =    -1230.43990546
```

VASP's last iterations for it, and its energy in eV, were these.

```
       N       E                     dE             d eps       ncg     rms          rms(c)
DAV:   1    -0.246096880331E+04   -0.24610E+04   -0.20521E-04   600   0.284E-02    0.905E-02
DAV:   2    -0.246096881273E+04   -0.94153E-05   -0.87246E-05   608   0.224E-02    0.221E-02
DAV:   3    -0.246096881658E+04   -0.38577E-05   -0.41503E-05   608   0.127E-02
   1 F= -.24609688E+04 E0= -.24609688E+04  d E =-.507746E-23

  free  energy   TOTEN  =     -2460.96881658 eV
  energy  without entropy=    -2460.96881658  energy(sigma->0) =    -2460.96881658
```

With the second sampling of k, which measures the error of the first, it gave this.

```
   1 F= -.24609012E+04 E0= -.24609012E+04  d E =-.150286E-12
```

Its levels round the gap, in eV, were these.

```
 k-point     1 :       0.2300   -0.2300    0.2080
  band No.  band energies     occupation
    555       3.7991      2.00000
    556       3.8636      2.00000
    557       3.9604      2.00000
    558       4.0943      2.00000
    559       4.2152      2.00000
    560       4.2317      2.00000
    561       5.3183      0.00000
    562       5.3464      0.00000
    563       5.3531      0.00000
    564       5.3622      0.00000
    565       5.3720      0.00000
    566       5.3749      0.00000
```

It printed this electrostatic potential at each atom, as an electron's energy in eV. Its atoms are O 1 to 72, Zn 73 to 88, Ce 89 to 112 and Tl 113 to 128.

```
       1 -73.2587       2 -73.3954       3 -73.6188       4 -73.4057       5 -73.4152
       6 -73.4696       7 -73.2870       8 -73.4628       9 -73.6192      10 -73.5760
      11 -73.5444      12 -73.5846      13 -73.2834      14 -73.7285      15 -73.6221
      16 -73.5536      17 -73.4472      18 -73.4052      19 -73.3092      20 -73.2673
      21 -73.3731      22 -73.4132      23 -73.3724      24 -73.3668      25 -73.3885
      26 -73.3898      27 -73.6573      28 -73.4652      29 -73.6288      30 -73.3761
      31 -73.7061      32 -73.5444      33 -73.6806      34 -73.4701      35 -73.4765
      36 -73.2261      37 -73.2643      38 -73.3953      39 -73.6291      40 -73.4014
      41 -73.4264      42 -73.4757      43 -73.2858      44 -73.4536      45 -73.6033
      46 -73.5695      47 -73.5374      48 -73.5644      49 -73.2757      50 -73.7188
      51 -73.6197      52 -73.5447      53 -73.4297      54 -73.4027      55 -73.3045
      56 -73.2650      57 -73.3638      58 -73.4153      59 -73.3736      60 -73.3753
      61 -73.4059      62 -73.3912      63 -73.6454      64 -73.4642      65 -73.6221
      66 -73.3788      67 -73.7166      68 -73.5486      69 -73.6826      70 -73.4547
      71 -73.4796      72 -73.2238      73 -38.2788      74 -38.3880      75 -38.4422
      76 -38.2839      77 -38.5316      78 -38.3801      79 -38.0833      80 -38.3412
      81 -38.2834      82 -38.3925      83 -38.4357      84 -38.2829      85 -38.5340
      86 -38.3806      87 -38.0828      88 -38.3485      89 -85.3106      90 -85.3625
      91 -85.1811      92 -84.9652      93 -85.1235      94 -85.4629      95 -85.3632
      96 -85.2936      97 -85.0827      98 -85.2809      99 -85.1666     100 -84.8115
     101 -85.2925     102 -85.3600     103 -85.1711     104 -84.9667     105 -85.1075
     106 -85.4435     107 -85.3407     108 -85.2855     109 -85.0908     110 -85.2852
     111 -85.1759     112 -84.8150     113 -89.6515     114 -90.1250     115 -89.9752
     116 -89.7106     117 -89.5031     118 -89.5376     119 -90.0780     120 -89.8766
     121 -89.6452     122 -90.1342     123 -89.9793     124 -89.7203     125 -89.5025
     126 -89.5458     127 -90.0729     128 -89.8920
```

With these settings the largest force in the small cell was 0.083 eV/Å, so its atoms were relaxed again, which left 0.022 eV/Å on a 3×3×2 mesh. The perfect supercell's energy is −2460.9688 eV, or −19.2263 eV per atom, against −1230.4399/64 = −19.2256 from the small cell on that mesh. Defects are compared with the perfect supercell, and the second sampling shows how much of that difference cancels.

A defect's formation energy is

E_f = E_defect − E_perfect + E_corr − Σ n_i μ_i + q (E_v + E_F),

where n_i atoms of element i are added from a reservoir at the chemical potential μ_i, q is the defect's charge, E_v is the top of the valence band, E_F is the Fermi level above it, and E_corr removes what the charge owes to the cell's finite size. The sections that follow find each term.

### The band edges and the screening

These are the small cell's levels, in eV, at the k-points that hold the valence band's top and the conduction band's bottom.

```
 k-point     3 :       0.0000    0.3333    0.0000
  band No.  band energies     occupation
    277       3.6779      2.00000
    278       3.8605      2.00000
    279       4.2021      2.00000
    280       4.3319      2.00000
    281       5.3077      0.00000
    282       5.3362      0.00000
    283       5.3472      0.00000

 k-point     1 :       0.0000    0.0000    0.0000
  band No.  band energies     occupation
    278       3.7828      2.00000
    279       4.0133      2.00000
    280       4.1310      2.00000
    281       5.2847      0.00000
    282       5.3119      0.00000
    283       5.3260      0.00000
    284       5.3325      0.00000
```

In the small cell the valence band's top is at 4.332 eV and the conduction band's bottom at 5.285 eV, from the cell's mean electrostatic potential. That is a gap of 0.95 eV, against 0.95 eV with the fuller PAW datasets and cutoff of the crystal's own relaxation.

A semilocal gap is too narrow, and it's mostly the edges that are wrong, while a localised level stays nearly put against the mean potential. So the edges were also calculated in HSE06, at the same geometry, and both functionals were given the same 2×2×1 mesh.

r²SCAN+rVV10 gave these levels at the two edges.

```
 k-point     3 :       0.0000    0.5000    0.0000
  band No.  band energies     occupation
    277       3.6777      2.00000
    278       3.8723      2.00000
    279       4.2538      2.00000
    280       4.3642      2.00000
    281       5.2755      0.00000
    282       5.3272      0.00000
    283       5.3340      0.00000

 k-point     1 :       0.0000    0.0000    0.0000
  band No.  band energies     occupation
    278       3.7799      2.00000
    279       3.9946      2.00000
    280       4.1084      2.00000
    281       5.2547      0.00000
    282       5.3043      0.00000
    283       5.3209      0.00000
    284       5.3415      0.00000
```

HSE06 gave these levels at the two edges.

```
 k-point     3 :       0.0000    0.5000    0.0000
  band No.  band energies     occupation
    277       3.2533      2.00000
    278       3.5145      2.00000
    279       4.0903      2.00000
    280       4.2300      2.00000
    281       5.9982      0.00000
    282       6.0234      0.00000
    283       6.0397      0.00000

 k-point     1 :       0.0000    0.0000    0.0000
  band No.  band energies     occupation
    278       3.4702      2.00000
    279       3.7517      2.00000
    280       3.9023      2.00000
    281       5.9587      0.00000
    282       5.9882      0.00000
    283       6.0032      0.00000
    284       6.0187      0.00000
```

| Edge on that mesh | r²SCAN+rVV10 (eV) | HSE06 (eV) | Shift (eV) |
|---|---|---|---|
| Valence top | 4.364 | 4.230 | −0.134 |
| Conduction bottom | 5.255 | 5.959 | +0.704 |

With those shifts E_v = 4.332 + (−0.134) = 4.198 eV, and the gap is 5.285 + (0.704) − (4.198) = 1.79 eV. All Fermi levels and transition levels below are measured from this E_v. The defects' own energies stay those of r²SCAN+rVV10. Spin–orbit coupling is left out.

A charged defect is screened by both the electrons and the relaxed ions, so its correction needs the static permittivity.

The tensor is the one that DFT gave for this polymorph's dielectric response, and its principal values are 21.2, 24.9 and 28.8.

| Static permittivity | x | y | z |
|---|---|---|---|
| x | 27.14 | −1.94 | −0.17 |
| y | −1.94 | 26.59 | −0.34 |
| z | −0.17 | −0.34 | 21.24 |

### The chemical potentials

The potentials must add up to the crystal's energy, and mustn't be so high that another phase would grow instead. From the competing phases that the structure search had relaxed in its learned potential, those that bound this region were picked, with the pure elements, and calculated with the supercells' settings. Each takes the form that that potential puts lowest at 0 K, or a nearly equal one, so molecular elements are solids or lone molecules with no thermal energy. A phase whose cell had already been relaxed in DFT, for the crystal's stability, keeps that cell, and only its atoms move. A large or difficult phase's cell was relaxed in the machine-learned potential that the table names, and only its atoms in DFT.

VASP's last line for each phase is this, with the cell that it's for.

```
O2Ce1           1 F= -.53474432E+02 E0= -.53474432E+02  d E =-.580033E-17
Tl16O24         1 F= -.10165544E+04 E0= -.10165515E+04  d E =-.586165E-02
Tl4O2           1 F= -.22687273E+03 E0= -.22687273E+03  d E =-.256397E-26
Tl8O6           1 F= -.46774282E+03 E0= -.46774282E+03  d E =-.135431E-33
Zn2O2           1 F= -.35275505E+02 E0= -.35275505E+02  d E =-.483123E-12
Ce2             1 F= -.61202777E+02 E0= -.61195509E+02  d E =-.145369E-01
Zn2             1 F= -.17124987E+02 E0= -.17124525E+02  d E =-.922904E-03
O2              1 F= -.11352063E+02 E0= -.11352063E+02  d E =-.307837E-23  mag=     2.0000
Tl2             1 F= -.10563237E+03 E0= -.10563047E+03  d E =-.379779E-02
```

A phase's energy is its E0 over its atoms, and its formation energy is that less the pure elements' in the same proportions. For the crystal that is −19.2256 − (0.1875 × (−30.5978) + 0.1250 × (−52.8152) + 0.1250 × (−8.5623) + 0.5625 × (−5.6760)) = −2.624 eV per atom.

| Phase | Space group | Energy (eV/atom) | Formation energy (eV/atom) | In the learned potential | Source |
|---|---|---|---|---|---|
| CeO₂ | Fm-3m | −17.8248 | −3.842 | −3.778 | DFT |
| Tl₂O₃ | Ia-3 | −25.4138 | −0.882 | −0.791 | DFT, in PET-MAD's cell |
| Tl₂O | R-3m | −37.8121 | −0.710 | −0.569 | DFT |
| Tl₄O₃ | P2_1/m | −33.4102 | −0.797 | −0.671 | DFT |
| ZnO | P6_3mc | −8.8189 | −1.700 | −1.772 | DFT |
| Ce | C2/m | −30.5978 | 0.000 | 0.000 | DFT |
| Zn | P6_3/mmc | −8.5623 | 0.000 | 0.000 | DFT |
| O | a lone molecule | −5.6760 | 0.000 | 0.000 | DFT |
| Tl | P6_3/mmc | −52.8152 | 0.000 | 0.000 | DFT |
| Ce₃Tl₂Zn₂O₉ | P1 | −19.2256 | −2.624 |  | DFT |

With these settings the crystal lies 95 meV per atom above a mixture of CeO₂, Tl₂O and ZnO, so no chemical potentials make it stable. A choice has to be made, and the one made here is to raise every other phase by those 95 meV per atom. The crystal then just touches that mixture, and the potentials can move only as far as the mixture's own can. This describes a metastable crystal that is kept from splitting, and a potential can exceed its pure element's by that much.

Writing Δμ for a potential less the pure element's, the crystal requires 0.1875 Δμ(Ce) + 0.1250 Δμ(Tl) + 0.1250 Δμ(Zn) + 0.5625 Δμ(O) = −2.624 eV. The region's corners are these, in eV.

| Δμ(Ce) | Δμ(Tl) | Δμ(Zn) | Δμ(O) | Phases that it touches |
|---|---|---|---|---|
| −8.79 | −0.31 | −1.98 | −1.23 | CeO₂, Tl₂O, Tl₄O₃, ZnO |
| −7.17 | 0.10 | −1.17 | −2.03 | CeO₂, Tl₂O, ZnO, Tl |

Two conditions are followed in full, each the mean of the corners at one extreme. O-rich, where the crystal touches CeO₂, Tl₂O, Tl₄O₃ and ZnO, has Δμ = −8.79 eV for Ce, −0.31 eV for Tl, −1.98 eV for Zn and −1.23 eV for O. O-poor, where the crystal touches CeO₂, Tl₂O, ZnO and Tl, has Δμ = −7.17 eV for Ce, 0.10 eV for Tl, −1.17 eV for Zn and −2.03 eV for O.

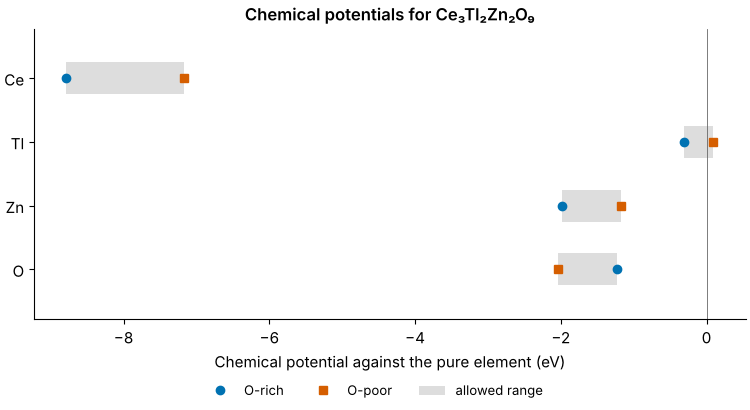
The range over which each element's chemical potential can vary, and its values under the two conditions that are used. The ranges aren't independent, since the potentials must add up to the crystal's own energy.

### Choosing each defect's site

The small cell has 64 distinct sites, and the widest corners of the atoms' Voronoi cells give 8 distinct voids. Its vectors are (7.734, 0.000, 0.000), (0.011, 7.794, 0.000) and (2.623, 1.979, 16.088) Å.

| Site | Fractional coordinates | In the small cell | Nearest atom (Å) |
|---|---|---|---|
| Ce1 | 0.150 0.385 0.494 | 1 |  |
| Ce2 | 0.150 0.892 0.488 | 1 |  |
| Ce3 | 0.460 0.677 0.327 | 1 |  |
| Ce4 | 0.844 0.605 0.663 | 1 |  |
| Ce5 | 0.327 0.600 0.660 | 1 |  |
| Ce6 | 0.457 0.184 0.322 | 1 |  |
| Ce7 | 0.642 0.891 0.493 | 1 |  |
| Ce8 | 0.643 0.385 0.499 | 1 |  |
| Ce9 | 0.949 0.190 0.328 | 1 |  |
| Ce10 | 0.341 0.100 0.659 | 1 |  |
| Ce11 | 0.842 0.081 0.660 | 1 |  |
| Ce12 | 0.942 0.669 0.333 | 1 |  |
| Tl1 | 0.063 0.284 0.837 | 1 |  |
| Tl2 | 0.497 0.233 0.025 | 1 |  |
| Tl3 | 0.761 0.580 0.884 | 1 |  |
| Tl4 | 0.499 0.731 0.066 | 1 |  |
| Tl5 | 0.224 0.570 0.936 | 1 |  |
| Tl6 | 0.767 0.479 0.156 | 1 |  |
| Tl7 | 0.040 0.207 0.065 | 1 |  |
| Tl8 | 0.810 0.971 0.951 | 1 |  |
| Zn1 | 0.278 0.989 0.184 | 1 |  |
| Zn2 | 0.727 0.950 0.192 | 1 |  |
| Zn3 | 0.093 0.826 0.791 | 1 |  |
| Zn4 | 0.543 0.862 0.797 | 1 |  |
| Zn5 | 0.073 0.781 0.112 | 1 |  |
| Zn6 | 0.232 0.446 0.192 | 1 |  |
| Zn7 | 0.503 0.291 0.805 | 1 |  |
| Zn8 | 0.294 0.966 0.937 | 1 |  |
| O1 | 0.468 0.784 0.913 | 1 |  |
| O2 | 0.312 0.342 0.737 | 1 |  |
| O3 | 0.281 0.979 0.064 | 1 |  |
| O4 | 0.211 0.195 0.232 | 1 |  |
| O5 | 0.884 0.929 0.091 | 1 |  |
| O6 | 0.476 0.944 0.239 | 1 |  |
| O7 | 0.110 0.806 0.229 | 1 |  |
| O8 | 0.351 0.821 0.737 | 1 |  |
| O9 | 0.183 0.163 0.403 | 1 |  |
| O10 | 0.182 0.658 0.403 | 1 |  |
| O11 | 0.121 0.617 0.573 | 1 |  |
| O12 | 0.363 0.871 0.572 | 1 |  |
| O13 | 0.060 0.608 0.745 | 1 |  |
| O14 | 0.368 0.365 0.575 | 1 |  |
| O15 | 0.429 0.914 0.405 | 1 |  |
| O16 | 0.923 0.915 0.403 | 1 |  |
| O17 | 0.610 0.619 0.589 | 1 |  |
| O18 | 0.085 0.860 0.908 | 1 |  |
| O19 | 0.682 0.461 0.771 | 1 |  |
| O20 | 0.781 0.820 0.745 | 1 |  |
| O21 | 0.750 0.165 0.244 | 1 |  |
| O22 | 0.730 0.712 0.254 | 1 |  |
| O23 | 0.443 0.464 0.245 | 1 |  |
| O24 | 0.989 0.452 0.255 | 1 |  |
| O25 | 0.215 0.586 0.088 | 1 |  |
| O26 | 0.576 0.102 0.740 | 1 |  |
| O27 | 0.665 0.654 0.420 | 1 |  |
| O28 | 0.670 0.164 0.410 | 1 |  |
| O29 | 0.873 0.870 0.573 | 1 |  |
| O30 | 0.865 0.358 0.594 | 1 |  |
| O31 | 0.617 0.112 0.576 | 1 |  |
| O32 | 0.122 0.118 0.570 | 1 |  |
| O33 | 0.919 0.401 0.422 | 1 |  |
| O34 | 0.430 0.406 0.410 | 1 |  |
| O35 | 0.064 0.064 0.736 | 1 |  |
| O36 | 0.368 0.204 0.910 | 1 |  |
| void 1 | 0.911 0.621 0.011 | 1 | 2.58 |
| void 2 | 0.821 0.293 0.966 | 1 | 2.56 |
| void 3 | 0.915 0.488 0.007 | 1 | 2.53 |
| void 4 | 0.793 0.380 0.014 | 1 | 2.53 |
| void 5 | 0.723 0.263 0.899 | 1 | 2.47 |
| void 6 | 0.779 0.168 0.830 | 1 | 2.41 |
| void 7 | 0.954 0.412 0.959 | 1 | 2.38 |
| void 8 | 0.663 0.488 0.027 | 1 | 2.37 |

Every vacancy, interstitial and antisite was first relaxed, shaken and neutral, in the potential PET-OMat, with the far atoms held, and the lowest site of each kind went on to DFT. Cations and anions were put on one another's sites only where their electronegativities are close. Such a potential knows no charge states, so a charged defect may prefer another site. The table gives the energy that it returned for each, in eV, with a star where the relaxation hadn't ended. The perfect supercell's was −850.644.

| Defect | Sites | Chosen |
|---|---|---|
| Ce vacancy | Ce1 −831.504; Ce2 −831.474; Ce3 −832.699*; Ce4 −832.538; Ce5 −832.047; Ce6 −832.928; Ce7 −831.423; Ce8 −831.556; Ce9 −832.548*; Ce10 −832.754*; Ce11 −831.716; Ce12 −832.261* | Ce6 |
| Ce interstitial | void 1 −858.972; void 2 −858.133*; void 3 −858.921; void 4 −854.902*; void 5 −858.716*; void 6 −859.382*; void 7 −858.814*; void 8 −858.315* | void 6 |
| Ce-on-Tl antisite | Tl1 −859.744; Tl2 −857.736*; Tl3 −858.838; Tl4 −859.303; Tl5 −859.337; Tl6 −859.549; Tl7 −858.832; Tl8 −858.546 | Tl1 |
| Ce-on-Zn antisite | Zn1 −859.006; Zn2 −860.465; Zn3 −860.511; Zn4 −860.354; Zn5 −860.626; Zn6 −860.605; Zn7 −859.799; Zn8 −860.124 | Zn5 |
| Tl vacancy | Tl1 −847.275; Tl2 −847.439; Tl3 −847.607; Tl4 −847.616; Tl5 −847.360; Tl6 −847.742*; Tl7 −847.759; Tl8 −847.377 | Tl7 |
| Tl interstitial | void 1 −851.689; void 2 −851.105; void 3 −851.675; void 4 −851.144; void 5 −851.478*; void 6 −851.214*; void 7 −851.688*; void 8 −851.164 | void 1 |
| Tl-on-Ce antisite | Ce1 −837.562; Ce2 −837.421; Ce3 −837.995; Ce4 −837.929; Ce5 −838.012; Ce6 −838.074; Ce7 −837.513; Ce8 −837.548; Ce9 −838.010; Ce10 −837.711; Ce11 −838.092; Ce12 −837.982 | Ce11 |
| Tl-on-Zn antisite | Zn1 −848.851; Zn2 −849.699; Zn3 −849.709; Zn4 −849.544; Zn5 −850.059; Zn6 −849.704; Zn7 −849.511; Zn8 −849.842 | Zn5 |
| Zn vacancy | Zn1 −846.287; Zn2 −845.858*; Zn3 −846.229; Zn4 −846.005; Zn5 −846.823; Zn6 −846.045; Zn7 −845.711*; Zn8 −846.712 | Zn5 |
| Zn interstitial | void 1 −851.470; void 2 −850.423; void 3 −851.051; void 4 −850.423; void 5 −851.269; void 6 −851.317; void 7 −850.420; void 8 −850.405* | void 1 |
| Zn-on-Ce antisite | Ce1 −837.104; Ce2 −836.819; Ce3 −837.215; Ce4 −837.104; Ce5 −837.365; Ce6 −837.531; Ce7 −836.928; Ce8 −837.109; Ce9 −837.268; Ce10 −837.182*; Ce11 −837.539; Ce12 −837.530 | Ce11 |
| Zn-on-Tl antisite | Tl1 −849.847; Tl2 −849.298; Tl3 −849.721; Tl4 −849.914; Tl5 −850.049; Tl6 −849.887; Tl7 −849.041*; Tl8 −849.796 | Tl5 |
| O vacancy | O1 −843.267; O2 −843.691; O3 −843.278; O4 −843.705; O5 −843.043; O6 −843.649; O7 −843.289; O8 −843.577; O9 −843.013; O10 −842.857; O11 −842.981; O12 −843.226; O13 −843.652; O14 −843.124; O15 −843.100; O16 −842.775; O17 −842.739; O18 −843.387; O19 −843.750*; O20 −843.907; O21 −843.567*; O22 −843.720; O23 −843.749; O24 −843.853; O25 −843.153; O26 −843.999; O27 −842.967; O28 −843.426; O29 −842.896; O30 −842.749; O31 −842.937; O32 −843.353; O33 −842.855; O34 −843.539; O35 −843.494; O36 −843.296 | O26 |
| O interstitial | void 1 −855.154; void 2 −855.799; void 3 −855.139; void 4 −855.466*; void 5 −855.442; void 6 −855.849; void 7 −855.823; void 8 −855.115 | void 6 |

Together these 152 relaxations took 4 min of wall time on 60 CPU cores.

### How a charged supercell is read

A charged supercell has a neutralising background, and its charge meets its own images. The correction is that of Kumagai and Oba: the energy of a point charge's lattice in the permittivity above is taken away, and so is q times the constant by which the potential at the far atoms differs from that point charge's. The scatter about that constant, to which strain, shifted layers and any carrier held far from the defect also add, goes into the error bar. One thing is added to their method. A host atom whose potential misses the far atoms' median by over 1.5 V, and five times their median miss, has usually changed its charge or its bonds. So it and its nearest neighbours aren't counted among the far atoms.

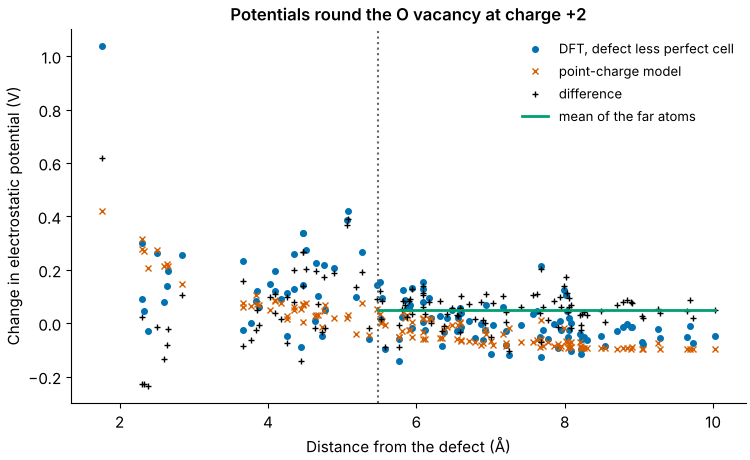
The change in potential at each atom round the O vacancy at charge +2, against that of a screened point charge. Beyond the dotted line, at 5.49 Å, the difference averages 0.049 V and scatters by 0.055 V.

Each defect's orbitals are measured from the perfect supercell's highest filled level, 4.232 eV, after aligning the two cells' mean potentials. Those well inside its gap, which ends at 1.09 eV on this scale, are listed, with the last filled and first empty ones. That highest level isn't E_v, since the supercell's one k-point misses the true band edges. In the same functional those lie at 0.10 and 1.05 eV on this scale. Atoms are numbered as in each supercell.

An orbital spans 1/Σw² atoms, where w are its shares in the atoms' spheres. The perfect supercell's highest filled and lowest empty orbitals span 21.5 and 7.8. A carrier counts as gone to a band if its orbital spans over 40% as many atoms as that band's, and lies no more than 0.35 eV into the gap from it. If the orbital closely resembles the band's own, twice that depth is allowed. An orbital that spans at most 12 atoms, and is centred within 3.2 Å of the defect, always counts as the defect's own. So does one that is mostly on a single ion, or whose band's edge is itself a level of single ions.

### The defects, one by one

Each energy's error bar adds these in quadrature, in this order: its change with the second sampling of k, the charge times the scatter of the far atoms' potentials, and the energy that the optimiser still expected to gain, or that of the last three steps where a large force was left. The sum goes up to the next 0.01 eV, unless it's within 0.003 eV of the one below, and is never under 0.01 eV. In VASP's lines F is the free energy and E0 the energy without smearing, which is the one used, and the count of steps starts again whenever the program did. Each defect's first charges were guessed from its ions' nominal charges or valence electrons, and go up to three steps towards neutral or just past it. The cheaper defects at least got a further charge where the last had a half-filled level or lost a carrier to a band, and some a second start where two charges had relaxed to different structures. Where a cation can lose or gain a lone pair, a charge two away from the nominal one was also started that way, though its carriers may have ended elsewhere, as its orbitals show. A transition level's error bar is found in the same way, from the difference of its two states' changes with k and from their other parts, over the change of charge.

The nominal charges, +4 for Ce, +1 for Tl, +2 for Zn and −2 for O, balance the formula and choose the charges and dopants that are tried. They needn't be the ions' real ones.

#### The Ce vacancy, on site Ce6

##### Charge −1

VASP printed this energy after each step of the relaxation, in eV, and then these last iterations.

```
   1 F= -.24064694E+04 E0= -.24064694E+04  d E =-.732212E-08  mag=     3.0000
   1 F= -.24099189E+04 E0= -.24099147E+04  d E =-.240992E+04  mag=     3.0000
   2 F= -.24115227E+04 E0= -.24115191E+04  d E =-.241152E+04  mag=     3.0000
   3 F= -.24118920E+04 E0= -.24118890E+04  d E =-.241189E+04  mag=     2.7755
   4 F= -.24122884E+04 E0= -.24122861E+04  d E =-.241229E+04  mag=     2.8211
   5 F= -.24123679E+04 E0= -.24123675E+04  d E =-.241237E+04  mag=     2.9781
   6 F= -.24125248E+04 E0= -.24125248E+04  d E =-.241252E+04  mag=     2.9997
   7 F= -.24125826E+04 E0= -.24125826E+04  d E =-.241258E+04  mag=     3.0000
   8 F= -.24126399E+04 E0= -.24126399E+04  d E =-.241264E+04  mag=     3.0000
   9 F= -.24126784E+04 E0= -.24126784E+04  d E =-.241268E+04  mag=     3.0000
  10 F= -.24126966E+04 E0= -.24126966E+04  d E =-.241270E+04  mag=     3.0000
  11 F= -.24127106E+04 E0= -.24127106E+04  d E =-.241271E+04  mag=     3.0000
  12 F= -.24127191E+04 E0= -.24127191E+04  d E =-.241272E+04  mag=     3.0000
  13 F= -.24127271E+04 E0= -.24127271E+04  d E =-.241273E+04  mag=     3.0000
  14 F= -.24127326E+04 E0= -.24127326E+04  d E =-.241273E+04  mag=     3.0000
  15 F= -.24127354E+04 E0= -.24127354E+04  d E =-.241274E+04  mag=     3.0000
  16 F= -.24127379E+04 E0= -.24127379E+04  d E =-.241274E+04  mag=     3.0000
  17 F= -.24127150E+04 E0= -.24127150E+04  d E =-.241271E+04  mag=     3.0000
  18 F= -.24127430E+04 E0= -.24127430E+04  d E =-.241274E+04  mag=     3.0000
  19 F= -.24127430E+04 E0= -.24127430E+04  d E =-.241274E+04  mag=     3.0000
  20 F= -.24127474E+04 E0= -.24127474E+04  d E =-.241275E+04  mag=     3.0000
  21 F= -.24127441E+04 E0= -.24127441E+04  d E =-.241274E+04  mag=     3.0000
  22 F= -.24127481E+04 E0= -.24127481E+04  d E =-.241275E+04  mag=     3.0000
  23 F= -.24127379E+04 E0= -.24127379E+04  d E =-.241274E+04  mag=     3.0000
  24 F= -.24127490E+04 E0= -.24127490E+04  d E =-.241275E+04  mag=     3.0000
  25 F= -.24127460E+04 E0= -.24127460E+04  d E =-.241275E+04  mag=     3.0000
   1 F= -.24127466E+04 E0= -.24127466E+04  d E =-.611413E-07  mag=     3.0000

       N       E                     dE             d eps       ncg     rms          rms(c)
DAV:   1    -0.241274661846E+04   -0.24127E+04   -0.73717E-05  1232   0.226E-02    0.169E-02
DAV:   2    -0.241274662131E+04   -0.28521E-05   -0.33520E-05  1232   0.157E-02    0.857E-03
DAV:   3    -0.241274662212E+04   -0.80508E-06   -0.14941E-05  1184   0.890E-03
   1 F= -.24127466E+04 E0= -.24127466E+04  d E =-.611413E-07  mag=     3.0000

  free  energy   TOTEN  =     -2412.74662212 eV
  energy  without entropy=    -2412.74662206  energy(sigma->0) =    -2412.74662209
```

It started from the perfect crystal's positions, with the bonds round one or two ions bent to hold the extra charge, slightly shaken. In 27 steps F fell by 6.28 eV, E0 ended at −2412.7466 eV, and the largest force ended at 0.132 eV/Å. The cell's moment is 3.00 μB.

Its atoms are O 1 to 72, Zn 73 to 88, Ce 89 to 111 and Tl 112 to 127. These are the relaxed atoms nearest to the defect, and any others that moved far or hold much spin, with the moments that VASP found in their spheres.

| Atom | From the defect (Å) | Offset x, y, z (Å) | Moved (Å) | Moment (μB) |
|---|---|---|---|---|
| O9 | 2.51 | −2.10 −0.01 1.36 | 0.21 | 0.00 |
| O51 | 2.52 | −0.01 −2.11 1.37 | 0.18 | 0.00 |
| O28 | 2.55 | 2.05 0.01 1.52 | 0.18 | 0.00 |
| O34 | 2.57 | 0.02 2.08 1.51 | 0.18 | 0.00 |
| O21 | 2.97 | 2.45 −0.43 −1.62 | 0.54 | 0.10 |
| O23 | 2.99 | −0.48 2.50 −1.56 | 0.61 | 0.11 |
| Zn81 | 3.12 | −1.66 −1.66 −2.05 | 0.21 | 0.01 |
| O4 | 3.27 | −2.62 −0.09 −1.95 | 0.74 | 0.02 |
| O42 | 3.29 | −0.11 −2.64 −1.97 | 0.88 | 0.10 |
| Tl117 | 3.41 | 1.70 1.84 −2.32 | 0.46 | 0.18 |
| Zn82 | 3.48 | 1.77 −2.16 −2.07 | 0.08 | 0.01 |
| Zn78 | 3.51 | −2.17 1.79 −2.10 | 0.11 | 0.01 |
| Ce101 | 3.75 | −1.90 −1.90 2.61 | 0.10 | 0.00 |
| Ce89 | 3.78 | −1.89 1.86 2.70 | 0.09 | 0.00 |
| O25 | 5.32 | −2.47 2.63 −3.91 | 0.16 | 0.12 |
| Tl126 | 5.32 | 3.69 −0.29 −3.82 | 0.34 | 0.02 |
| Tl123 | 5.61 | −0.39 −3.91 −4.01 | 0.16 | 0.19 |
| O61 | 6.68 | −2.41 −5.01 −3.69 | 0.14 | 0.10 |
| Tl116 | 7.09 | −2.74 2.15 −6.17 | 0.09 | 0.20 |
| O37 | 7.58 | −0.97 −3.75 −6.52 | 0.18 | 0.12 |
| O1 | 7.63 | −1.01 3.68 −6.61 | 0.20 | 0.15 |
| O18 | 8.46 | 3.82 −3.59 −6.64 | 0.23 | 0.12 |

VASP's levels round the last filled one were these, in eV.

```
 spin component 1
 k-point     1 :       0.2300   -0.2300    0.2080
  band No.  band energies     occupation
    551       3.5589      1.00000
    552       3.6040      1.00000
    553       3.7923      1.00000
    554       3.8622      1.00000
    555       3.9980      1.00000
    556       4.0805      1.00000
    557       5.2209      0.00000
    558       5.2454      0.00000
    559       5.2546      0.00000
    560       5.2643      0.00000
    561       5.2763      0.00000
    562       5.2836      0.00000
 spin component 2
 k-point     1 :       0.2300   -0.2300    0.2080
  band No.  band energies     occupation
    548       3.4893      1.00000
    549       3.5673      1.00000
    550       3.5929      1.00000
    551       3.6399      1.00000
    552       3.7458      1.00000
    553       3.8741      1.00000
    554       4.2198      0.00000
    555       4.4108      0.00000
    556       4.4676      0.00000
    557       5.2208      0.00000
    558       5.2454      0.00000
    559       5.2549      0.00000
```

The mean potential at the atoms differs from the perfect cell's so that +0.200 eV is added to each, and the perfect cell's highest filled level, 4.232 eV, is taken away. The shares are from VASP's projections on the atoms.

| Spin | Band | Level (eV) | Filling | Atoms spanned | Largest shares |
|---|---|---|---|---|---|
| up | 556 | 0.05 | 1.00 | 13.5 | Tl123 19%, Tl125 12%, O37 7% |
| up | 557 | 1.19 | 0.00 | 6 | Ce105 34%, Ce94 14%, Ce90 12% |
| down | 553 | −0.16 | 1.00 | 20.5 | O37 11%, Tl124 10%, Tl120 9% |
| down | 554 | 0.19 | 0.00 | 17.8 | Tl117 16%, O23 7%, Tl116 7% |
| down | 555 | 0.38 | 0.00 | 15 | Tl116 18%, O1 9%, Tl117 7% |
| down | 556 | 0.44 | 0.00 | 11.2 | Tl123 23%, O37 9%, O61 9% |

The orbital that holds the hole, or part of it, spans 17.8 atoms and lies near the valence band's edge, so the hole has gone to the band. From this start the defect doesn't localise that carrier, so this isn't counted as a charge state of its own. The carrier is taken as free, which leaves out any weaker binding.

##### Charge −2, started with one Tl oxidised by two

VASP printed this energy after each step of the relaxation, in eV, and then these last iterations.

```
   1 F= -.24041630E+04 E0= -.24041630E+04  d E =-.167084E-13
   1 F= -.24069460E+04 E0= -.24069460E+04  d E =-.240695E+04
   2 F= -.24079395E+04 E0= -.24079395E+04  d E =-.240794E+04
   3 F= -.24083339E+04 E0= -.24083339E+04  d E =-.240833E+04
   4 F= -.24084939E+04 E0= -.24084939E+04  d E =-.240849E+04
   5 F= -.24085649E+04 E0= -.24085649E+04  d E =-.240856E+04
   6 F= -.24086194E+04 E0= -.24086194E+04  d E =-.240862E+04
   7 F= -.24086617E+04 E0= -.24086617E+04  d E =-.240866E+04
   8 F= -.24087023E+04 E0= -.24087023E+04  d E =-.240870E+04
   9 F= -.24087333E+04 E0= -.24087333E+04  d E =-.240873E+04
  10 F= -.24087579E+04 E0= -.24087579E+04  d E =-.240876E+04
  11 F= -.24087815E+04 E0= -.24087815E+04  d E =-.240878E+04
  12 F= -.24088073E+04 E0= -.24088073E+04  d E =-.240881E+04
  13 F= -.24088307E+04 E0= -.24088307E+04  d E =-.240883E+04
  14 F= -.24088652E+04 E0= -.24088652E+04  d E =-.240887E+04
  15 F= -.24088976E+04 E0= -.24088976E+04  d E =-.240890E+04
  16 F= -.24089205E+04 E0= -.24089205E+04  d E =-.240892E+04
  17 F= -.24089343E+04 E0= -.24089343E+04  d E =-.240893E+04
  18 F= -.24089663E+04 E0= -.24089663E+04  d E =-.240897E+04
  19 F= -.24089800E+04 E0= -.24089800E+04  d E =-.240898E+04
  20 F= -.24089879E+04 E0= -.24089879E+04  d E =-.240899E+04
  21 F= -.24089932E+04 E0= -.24089932E+04  d E =-.240899E+04
  22 F= -.24089964E+04 E0= -.24089964E+04  d E =-.240900E+04
  23 F= -.24089980E+04 E0= -.24089980E+04  d E =-.240900E+04
  24 F= -.24089993E+04 E0= -.24089993E+04  d E =-.240900E+04
  25 F= -.24089903E+04 E0= -.24089903E+04  d E =-.240899E+04
  26 F= -.24090009E+04 E0= -.24090009E+04  d E =-.240900E+04
  27 F= -.24089976E+04 E0= -.24089976E+04  d E =-.240900E+04
  28 F= -.24089984E+04 E0= -.24089984E+04  d E =-.240900E+04
  29 F= -.24089987E+04 E0= -.24089987E+04  d E =-.240900E+04
   1 F= -.24089996E+04 E0= -.24089996E+04  d E =-.598393E-47

       N       E                     dE             d eps       ncg     rms          rms(c)
DAV:   1    -0.240899964119E+04   -0.24090E+04   -0.11761E-04   608   0.288E-02    0.338E-02
DAV:   2    -0.240899964505E+04   -0.38584E-05   -0.49950E-05   616   0.190E-02    0.127E-02
DAV:   3    -0.240899964684E+04   -0.17875E-05   -0.22460E-05   616   0.109E-02
   1 F= -.24089996E+04 E0= -.24089996E+04  d E =-.598393E-47

  free  energy   TOTEN  =     -2408.99964684 eV
  energy  without entropy=    -2408.99964684  energy(sigma->0) =    -2408.99964684
```

It has 2 holes more than the nominal charges would give. It started from the atoms of charge −3, with that cation's neighbours drawn in. In 31 steps F fell by 4.84 eV, E0 ended at −2408.9997 eV, and the largest force ended at 0.058 eV/Å. Its electrons are even in number, and this run had no unpaired spins.

Its atoms are O 1 to 72, Zn 73 to 88, Ce 89 to 111 and Tl 112 to 127. These are the relaxed atoms nearest to the defect, and any others that moved far.

| Atom | From the defect (Å) | Offset x, y, z (Å) | Moved (Å) |
|---|---|---|---|
| O9 | 2.50 | −2.11 −0.02 1.35 | 0.22 |
| O28 | 2.53 | 2.05 0.00 1.49 | 0.16 |
| O51 | 2.54 | −0.02 −2.13 1.39 | 0.19 |
| O34 | 2.56 | 0.00 2.06 1.52 | 0.19 |
| Zn81 | 2.94 | −1.55 −1.55 −1.96 | 0.40 |
| O23 | 3.06 | −0.61 2.59 −1.52 | 0.71 |
| O21 | 3.11 | 2.57 −0.48 −1.69 | 0.67 |
| O42 | 3.16 | −0.01 −2.55 −1.87 | 0.73 |
| O4 | 3.29 | −2.63 −0.07 −1.97 | 0.75 |
| Zn82 | 3.55 | 1.94 −2.23 −1.97 | 0.24 |
| Zn78 | 3.62 | −2.25 1.86 −2.15 | 0.22 |
| Ce101 | 3.76 | −1.91 −1.91 2.61 | 0.08 |
| Ce89 | 3.77 | −1.88 1.85 2.69 | 0.09 |
| Ce106 | 3.78 | 1.86 −1.90 2.69 | 0.09 |
| O41 | 5.30 | 2.07 −2.94 −3.89 | 0.84 |
| Tl126 | 5.32 | 3.58 −0.24 −3.93 | 0.36 |
| Tl123 | 5.33 | −0.11 −3.68 −3.85 | 0.48 |
| O7 | 5.48 | 4.29 −2.96 −1.71 | 0.61 |
| Zn85 | 5.70 | −3.22 −3.41 −3.23 | 0.35 |
| Zn77 | 6.42 | 3.92 −3.59 −3.60 | 0.38 |
| O61 | 6.45 | −1.98 −4.93 −3.66 | 0.53 |
| Tl127 | 6.82 | 1.65 −2.13 −6.26 | 0.41 |
| O3 | 7.08 | 5.30 −2.11 −4.19 | 0.42 |
| O37 | 7.49 | −0.58 −3.83 −6.41 | 0.43 |

VASP's levels round the last filled one were these, in eV.

```
 k-point     1 :       0.2300   -0.2300    0.2080
  band No.  band energies     occupation
    550       3.5542      2.00000
    551       3.6588      2.00000
    552       3.6764      2.00000
    553       3.7633      2.00000
    554       3.9183      2.00000
    555       4.0674      2.00000
    556       5.0000      0.00000
    557       5.2266      0.00000
    558       5.2540      0.00000
    559       5.2607      0.00000
    560       5.2695      0.00000
    561       5.2768      0.00000
```

The mean potential at the atoms differs from the perfect cell's so that +0.184 eV is added to each, and the perfect cell's highest filled level, 4.232 eV, is taken away. The shares are from VASP's projections on the atoms.

| Band | Level (eV) | Filling | Atoms spanned | Largest shares |
|---|---|---|---|---|
| 555 | 0.02 | 1.00 | 12.4 | Tl116 17%, O1 16%, O25 10% |
| 556 | 0.95 | 0.00 | 8.5 | Tl123 29%, O41 11%, O61 10% |

VASP's potentials at the atoms were these, in eV.

```
       1 -73.3543       2 -73.5448       3 -73.8269       4 -73.6963       5 -73.6753
       6 -73.4871       7 -73.3897       8 -73.6260       9 -73.4096      10 -73.6857
      11 -73.6900      12 -73.6738      13 -73.4532      14 -73.7692      15 -73.7710
      16 -73.6646      17 -73.5636      18 -73.5963      19 -73.5065      20 -73.4900
      21 -73.3958      22 -73.5470      23 -73.2138      24 -73.3899      25 -73.4815
      26 -73.5362      27 -73.7109      28 -73.2934      29 -73.8011      30 -73.6257
      31 -73.8235      32 -73.6239      33 -73.7113      34 -73.3147      35 -73.6583
      36 -73.4546      37 -73.9231      38 -73.5663      39 -73.9380      40 -73.5008
      41 -74.1585      42 -73.8419      43 -73.3497      44 -73.6174      45 -73.7348
      46 -73.7449      47 -73.6337      48 -73.6622      49 -73.4632      50 -73.8702
      51 -73.4578      52 -73.6805      53 -73.5969      54 -73.7972      55 -73.4619
      56 -73.5228      57 -73.5869      58 -73.5564      59 -73.6398      60 -73.5783
      61 -74.3998      62 -73.6232      63 -73.7303      64 -73.5997      65 -73.7090
      66 -73.5176      67 -73.8565      68 -73.7305      69 -73.8182      70 -73.5969
      71 -73.5462      72 -73.3853      73 -38.5666      74 -38.6712      75 -38.5557
      76 -38.5178      77 -38.8801      78 -38.3462      79 -38.3223      80 -38.5933
      81 -38.7538      82 -38.5269      83 -38.7105      84 -38.6976      85 -38.8887
      86 -38.7113      87 -38.3029      88 -38.6652      89 -85.3438      90 -85.5108
      91 -84.9831      92 -85.1494      93 -85.2688      94 -85.4680      95 -85.3028
      96 -85.1697      97 -85.4110      98 -85.3243      99 -84.8347     100 -85.4081
     101 -85.4117     102 -85.1787     103 -85.2211     104 -85.2180     105 -85.5391
     106 -85.3950     107 -85.4374     108 -85.2507     109 -85.4273     110 -85.4167
     111 -84.9207     112 -89.8768     113 -90.4369     114 -90.2350     115 -89.9392
     116 -89.7001     117 -89.8618     118 -90.1622     119 -90.1612     120 -89.8017
     121 -90.4546     122 -90.3329     123 -90.7785     124 -90.0873     125 -89.9704
     126 -90.4549     127 -90.1705
```

The point-charge model gives +0.239 eV for the images. Beyond 5.49 Å the 81 far atoms' potentials differ from the model's by +0.167 V, with a scatter of 0.138 V. So E_corr = 0.239 − (−2)(0.167) = +0.572 eV.

E_defect − E_perfect = −2408.9997 − (−2460.9688) = 51.969 eV.

With the second sampling of k the same atoms gave this.

```
   1 F= -.24090032E+04 E0= -.24090032E+04  d E =-.311119E-11
```

There the difference is −2409.0032 − (−2460.9012) = 51.898 eV. The error bar is √(0.071² + 0.276² + 0.007²), which is rounded to 0.29 eV.

Against the pure elements, with E_F = 0, E_f = 51.969 + (0.572) + (−30.598) + (−2)(4.198) = 13.55 ± 0.29 eV. It becomes 13.55 + (−8.79) = 4.76 eV when O-rich and 13.55 + (−7.17) = 6.38 eV when O-poor.

##### Charge −2, another start

VASP printed this energy after each step of the relaxation, in eV, and then these last iterations.

```
   1 F= -.24030576E+04 E0= -.24030574E+04  d E =-.259043E-03  mag=     2.0000
   1 F= -.24066164E+04 E0= -.24066164E+04  d E =-.240662E+04  mag=     2.0000
   2 F= -.24077365E+04 E0= -.24077365E+04  d E =-.240774E+04  mag=     2.0000
   3 F= -.24080870E+04 E0= -.24080870E+04  d E =-.240809E+04  mag=     2.0000
   4 F= -.24083336E+04 E0= -.24083336E+04  d E =-.240833E+04  mag=     2.0000
   5 F= -.24084299E+04 E0= -.24084299E+04  d E =-.240843E+04  mag=     2.0000
   6 F= -.24085064E+04 E0= -.24085064E+04  d E =-.240851E+04  mag=     2.0000
   7 F= -.24085755E+04 E0= -.24085755E+04  d E =-.240858E+04  mag=     2.0000
   8 F= -.24086236E+04 E0= -.24086236E+04  d E =-.240862E+04  mag=     2.0000
   9 F= -.24086499E+04 E0= -.24086499E+04  d E =-.240865E+04  mag=     2.0000
  10 F= -.24086684E+04 E0= -.24086684E+04  d E =-.240867E+04  mag=     2.0000
  11 F= -.24086800E+04 E0= -.24086800E+04  d E =-.240868E+04  mag=     1.9999
  12 F= -.24086855E+04 E0= -.24086855E+04  d E =-.240869E+04  mag=     2.0000
  13 F= -.24086923E+04 E0= -.24086923E+04  d E =-.240869E+04  mag=     2.0000
  14 F= -.24086785E+04 E0= -.24086785E+04  d E =-.240868E+04  mag=     2.0000
  15 F= -.24086976E+04 E0= -.24086976E+04  d E =-.240870E+04  mag=     2.0000
  16 F= -.24086970E+04 E0= -.24086970E+04  d E =-.240870E+04  mag=     2.0000
  17 F= -.24087008E+04 E0= -.24087008E+04  d E =-.240870E+04  mag=     2.0000
  18 F= -.24087002E+04 E0= -.24087002E+04  d E =-.240870E+04  mag=     2.0000
  19 F= -.24087035E+04 E0= -.24087035E+04  d E =-.240870E+04  mag=     2.0000
  20 F= -.24086996E+04 E0= -.24086996E+04  d E =-.240870E+04  mag=     2.0000
  21 F= -.24087056E+04 E0= -.24087056E+04  d E =-.240871E+04  mag=     2.0000
  22 F= -.24087024E+04 E0= -.24087024E+04  d E =-.240870E+04  mag=     2.0000
  23 F= -.24087075E+04 E0= -.24087075E+04  d E =-.240871E+04  mag=     2.0000
  24 F= -.24087020E+04 E0= -.24087020E+04  d E =-.240870E+04  mag=     2.0000
  25 F= -.24087070E+04 E0= -.24087070E+04  d E =-.240871E+04  mag=     2.0000
  26 F= -.24086973E+04 E0= -.24086973E+04  d E =-.240870E+04  mag=     2.0000
   1 F= -.24086978E+04 E0= -.24086978E+04  d E =-.450215E-09  mag=     2.0000

       N       E                     dE             d eps       ncg     rms          rms(c)
DAV:   1    -0.240869777137E+04   -0.24087E+04   -0.24179E-04  1232   0.500E-02    0.943E-02
DAV:   2    -0.240869778122E+04   -0.98560E-05   -0.12103E-04  1232   0.250E-02    0.383E-02
DAV:   3    -0.240869778445E+04   -0.32290E-05   -0.50961E-05  1232   0.169E-02
   1 F= -.24086978E+04 E0= -.24086978E+04  d E =-.450215E-09  mag=     2.0000

  free  energy   TOTEN  =     -2408.69778445 eV
  energy  without entropy=    -2408.69778445  energy(sigma->0) =    -2408.69778445
```

It started from the perfect crystal's positions, with the bonds round one or two ions bent to hold the extra charge, slightly shaken. In 28 steps F fell by 5.64 eV, E0 ended at −2408.6978 eV, and the largest force ended at 0.198 eV/Å. The cell's moment is 2.00 μB.

Its atoms are O 1 to 72, Zn 73 to 88, Ce 89 to 111 and Tl 112 to 127. These are the relaxed atoms nearest to the defect, and any others that moved far or hold much spin, with the moments that VASP found in their spheres.

| Atom | From the defect (Å) | Offset x, y, z (Å) | Moved (Å) | Moment (μB) |
|---|---|---|---|---|
| O9 | 2.49 | −2.09 0.00 1.35 | 0.19 | 0.00 |
| O51 | 2.52 | −0.01 −2.11 1.37 | 0.17 | 0.00 |
| O28 | 2.55 | 2.05 0.02 1.52 | 0.18 | 0.00 |
| O34 | 2.57 | 0.01 2.08 1.50 | 0.19 | 0.00 |
| O21 | 3.06 | 2.54 −0.48 −1.63 | 0.64 | 0.03 |
| Zn81 | 3.09 | −1.62 −1.64 −2.06 | 0.24 | 0.01 |
| O23 | 3.14 | −0.48 2.63 −1.65 | 0.77 | 0.08 |
| O4 | 3.25 | −2.58 −0.06 −1.97 | 0.73 | 0.01 |
| O42 | 3.28 | −0.08 −2.64 −1.94 | 0.87 | 0.09 |
| Zn82 | 3.50 | 1.79 −2.18 −2.08 | 0.10 | 0.00 |
| Zn78 | 3.51 | −2.14 1.83 −2.10 | 0.09 | 0.01 |
| Ce101 | 3.75 | −1.90 −1.90 2.61 | 0.11 | 0.00 |
| Ce106 | 3.78 | 1.85 −1.90 2.70 | 0.10 | 0.00 |
| Ce89 | 3.78 | −1.88 1.87 2.70 | 0.10 | 0.00 |
| Tl126 | 5.32 | 3.70 −0.32 −3.81 | 0.35 | 0.01 |
| Tl115 | 5.53 | −0.39 3.71 −4.09 | 0.09 | 0.15 |
| Tl123 | 5.62 | −0.34 −3.92 −4.01 | 0.13 | 0.18 |
| O61 | 6.66 | −2.36 −5.02 −3.69 | 0.17 | 0.10 |
| O1 | 7.64 | −1.00 3.80 −6.55 | 0.07 | 0.11 |
| O37 | 7.69 | −0.99 −3.94 −6.53 | 0.04 | 0.11 |

VASP's levels round the last filled one were these, in eV.

```
 spin component 1
 k-point     1 :       0.2300   -0.2300    0.2080
  band No.  band energies     occupation
    551       3.6029      1.00000
    552       3.6236      1.00000
    553       3.8204      1.00000
    554       3.8765      1.00000
    555       3.9840      1.00000
    556       4.0979      1.00000
    557       5.1985      0.00000
    558       5.2242      0.00000
    559       5.2325      0.00000
    560       5.2398      0.00000
    561       5.2462      0.00000
    562       5.2573      0.00000
 spin component 2
 k-point     1 :       0.2300   -0.2300    0.2080
  band No.  band energies     occupation
    549       3.5674      1.00000
    550       3.5989      1.00000
    551       3.6551      1.00000
    552       3.6866      1.00000
    553       3.9040      1.00000
    554       3.9712      1.00000
    555       4.2630      0.00000
    556       4.4588      0.00000
    557       5.1984      0.00000
    558       5.2240      0.00000
    559       5.2328      0.00000
    560       5.2400      0.00000
```

The mean potential at the atoms differs from the perfect cell's so that +0.192 eV is added to each, and the perfect cell's highest filled level, 4.232 eV, is taken away. The shares are from VASP's projections on the atoms.

| Spin | Band | Level (eV) | Filling | Atoms spanned | Largest shares |
|---|---|---|---|---|---|
| up | 556 | 0.06 | 1.00 | 14.3 | Tl123 19%, Tl125 11%, O37 7% |
| up | 557 | 1.16 | 0.00 | 8.1 | Ce105 23%, Ce94 15%, Ce90 14% |
| down | 554 | −0.07 | 1.00 | 20.5 | Tl116 14%, O1 8%, O18 8% |
| down | 555 | 0.22 | 0.00 | 12.9 | Tl115 20%, O1 10%, O25 8% |
| down | 556 | 0.42 | 0.00 | 10.4 | Tl123 24%, O37 10%, O61 9% |

The orbital that holds the hole, or part of it, spans 12.9 atoms and lies near the valence band's edge, so the hole has gone to the band. Another start for this charge left no carrier in a band, and that one counts as the defect's own state. Its cell's energy is 0.30 eV lower than this.

##### Charge −3

VASP printed this energy after each step of the relaxation, in eV, and then these last iterations.

```
   1 F= -.23991400E+04 E0= -.23991365E+04  d E =-.694399E-02  mag=     1.0000
   1 F= -.24027723E+04 E0= -.24027706E+04  d E =-.240277E+04  mag=     1.0000
   2 F= -.24036535E+04 E0= -.24036485E+04  d E =-.240365E+04  mag=     1.0000
   3 F= -.24040125E+04 E0= -.24040074E+04  d E =-.240401E+04  mag=     1.0000
   4 F= -.24041603E+04 E0= -.24041549E+04  d E =-.240416E+04  mag=     1.0000
   5 F= -.24042822E+04 E0= -.24042781E+04  d E =-.240428E+04  mag=     1.0000
   6 F= -.24043754E+04 E0= -.24043742E+04  d E =-.240438E+04  mag=     1.0000
   7 F= -.24044468E+04 E0= -.24044468E+04  d E =-.240445E+04  mag=     1.0000
   8 F= -.24045036E+04 E0= -.24045036E+04  d E =-.240450E+04  mag=     1.0000
   9 F= -.24045417E+04 E0= -.24045417E+04  d E =-.240454E+04  mag=     1.0000
  10 F= -.24045611E+04 E0= -.24045611E+04  d E =-.240456E+04  mag=     1.0000
  11 F= -.24045750E+04 E0= -.24045750E+04  d E =-.240457E+04  mag=     1.0000
  12 F= -.24045813E+04 E0= -.24045813E+04  d E =-.240458E+04  mag=     1.0000
  13 F= -.24045868E+04 E0= -.24045868E+04  d E =-.240459E+04  mag=     1.0000
  14 F= -.24045712E+04 E0= -.24045712E+04  d E =-.240457E+04  mag=     1.0000
  15 F= -.24045916E+04 E0= -.24045916E+04  d E =-.240459E+04  mag=     1.0000
  16 F= -.24045828E+04 E0= -.24045828E+04  d E =-.240458E+04  mag=     1.0000
  17 F= -.24045963E+04 E0= -.24045963E+04  d E =-.240460E+04  mag=     1.0000
  18 F= -.24045801E+04 E0= -.24045801E+04  d E =-.240458E+04  mag=     1.0000
  19 F= -.24045978E+04 E0= -.24045978E+04  d E =-.240460E+04  mag=     1.0000
  20 F= -.24045637E+04 E0= -.24045637E+04  d E =-.240456E+04  mag=     1.0000
  21 F= -.24045974E+04 E0= -.24045974E+04  d E =-.240460E+04  mag=     1.0000
  22 F= -.24045983E+04 E0= -.24045983E+04  d E =-.240460E+04  mag=     1.0000
  23 F= -.24045977E+04 E0= -.24045977E+04  d E =-.240460E+04  mag=     1.0000
  24 F= -.24045799E+04 E0= -.24045799E+04  d E =-.240458E+04  mag=     1.0000
   1 F= -.24045804E+04 E0= -.24045804E+04  d E =-.190888E-30  mag=     1.0000
   1 F= -.24045988E+04 E0= -.24045988E+04  d E =-.441503E-31  mag=     1.0000

       N       E                     dE             d eps       ncg     rms          rms(c)
DAV:   1    -0.240459880352E+04   -0.24046E+04   -0.50274E-04  1232   0.563E-02    0.105E-01
DAV:   2    -0.240459882006E+04   -0.16546E-04   -0.17176E-04  1232   0.402E-02    0.294E-02
DAV:   3    -0.240459882839E+04   -0.83279E-05   -0.89901E-05  1184   0.228E-02
   1 F= -.24045988E+04 E0= -.24045988E+04  d E =-.441503E-31  mag=     1.0000

  free  energy   TOTEN  =     -2404.59882839 eV
  energy  without entropy=    -2404.59882839  energy(sigma->0) =    -2404.59882839
```

It has 1 hole more than the nominal charges would give. It started from the perfect crystal's positions, with the bonds round one or two ions bent to hold the extra charge, slightly shaken. In 27 steps F fell by 5.46 eV, E0 ended at −2404.5988 eV, and the largest force ended at 0.076 eV/Å. The cell's moment is 1.00 μB.

Its atoms are O 1 to 72, Zn 73 to 88, Ce 89 to 111 and Tl 112 to 127. These are the relaxed atoms nearest to the defect, and any others that moved far or hold much spin, with the moments that VASP found in their spheres.

| Atom | From the defect (Å) | Offset x, y, z (Å) | Moved (Å) | Moment (μB) |
|---|---|---|---|---|
| O9 | 2.50 | −2.10 −0.01 1.36 | 0.19 | 0.00 |
| O51 | 2.52 | −0.01 −2.11 1.37 | 0.18 | 0.00 |
| O28 | 2.56 | 2.05 0.01 1.53 | 0.19 | 0.00 |
| O34 | 2.58 | 0.02 2.07 1.54 | 0.19 | 0.00 |
| O23 | 2.96 | −0.48 2.52 −1.47 | 0.57 | 0.00 |
| Zn81 | 3.09 | −1.62 −1.64 −2.06 | 0.24 | 0.01 |
| O21 | 3.11 | 2.62 −0.56 −1.58 | 0.70 | 0.00 |
| O42 | 3.25 | −0.06 −2.62 −1.92 | 0.84 | 0.09 |
| O4 | 3.25 | −2.59 −0.08 −1.96 | 0.72 | 0.01 |
| Zn78 | 3.51 | −2.13 1.82 −2.11 | 0.08 | 0.00 |
| Zn82 | 3.54 | 1.83 −2.21 −2.06 | 0.15 | 0.00 |
| Tl117 | 3.69 | 1.82 1.96 −2.54 | 0.19 | 0.00 |
| Ce101 | 3.74 | −1.91 −1.90 2.60 | 0.10 | 0.00 |
| Ce106 | 3.78 | 1.85 −1.89 2.69 | 0.09 | 0.00 |
| Tl126 | 5.35 | 3.66 −0.36 −3.89 | 0.30 | 0.00 |
| Tl123 | 5.59 | −0.32 −3.92 −3.97 | 0.16 | 0.18 |
| O37 | 7.70 | −0.98 −3.96 −6.53 | 0.05 | 0.10 |

VASP's levels round the last filled one were these, in eV.

```
 spin component 1
 k-point     1 :       0.2300   -0.2300    0.2080
  band No.  band energies     occupation
    551       3.6190      1.00000
    552       3.6368      1.00000
    553       3.8339      1.00000
    554       3.9103      1.00000
    555       4.0147      1.00000
    556       4.0912      1.00000
    557       5.2151      0.00000
    558       5.2383      0.00000
    559       5.2443      0.00000
    560       5.2526      0.00000
    561       5.2632      0.00000
    562       5.2724      0.00000
 spin component 2
 k-point     1 :       0.2300   -0.2300    0.2080
  band No.  band energies     occupation
    550       3.5896      1.00000
    551       3.6457      1.00000
    552       3.6724      1.00000
    553       3.8770      1.00000
    554       3.9368      1.00000
    555       4.0259      1.00000
    556       4.4290      0.00000
    557       5.2150      0.00000
    558       5.2383      0.00000
    559       5.2444      0.00000
    560       5.2527      0.00000
    561       5.2634      0.00000
```

The mean potential at the atoms differs from the perfect cell's so that +0.176 eV is added to each, and the perfect cell's highest filled level, 4.232 eV, is taken away. The shares are from VASP's projections on the atoms.

| Spin | Band | Level (eV) | Filling | Atoms spanned | Largest shares |
|---|---|---|---|---|---|
| up | 556 | 0.03 | 1.00 | 16.4 | Tl123 17%, Tl125 11%, O37 7% |
| up | 557 | 1.16 | 0.00 | 8.7 | Ce90 18%, Ce105 16%, Ce94 15% |
| down | 555 | −0.03 | 1.00 | 16.8 | Tl116 12%, O1 11%, O25 11% |
| down | 556 | 0.37 | 0.00 | 10.6 | Tl123 23%, O37 9%, Tl125 9% |

VASP's potentials at the atoms were these, in eV.

```
       1 -73.4399       2 -73.5658       3 -73.8178       4 -73.6440       5 -73.6479
       6 -73.5577       7 -73.3363       8 -73.6805       9 -73.4447      10 -73.7086
      11 -73.7095      12 -73.7379      13 -73.5109      14 -73.8394      15 -73.7768
      16 -73.7013      17 -73.6160      18 -73.6437      19 -73.5068      20 -73.4971
      21 -73.3566      22 -73.4716      23 -73.2503      24 -73.4549      25 -73.5309
      26 -73.5886      27 -73.7493      28 -73.3326      29 -73.7990      30 -73.5882
      31 -73.8456      32 -73.6710      33 -73.7869      34 -73.3260      35 -73.6796
      36 -73.4504      37 -73.6899      38 -73.6065      39 -73.7651      40 -73.5544
      41 -73.5465      42 -73.7528      43 -73.3507      44 -73.6684      45 -73.7544
      46 -73.7284      47 -73.7075      48 -73.6824      49 -73.5073      50 -73.9178
      51 -73.4631      52 -73.7148      53 -73.6159      54 -73.7292      55 -73.5315
      56 -73.4770      57 -73.5856      58 -73.6118      59 -73.5990      60 -73.5051
      61 -73.9994      62 -73.6285      63 -73.7604      64 -73.6379      65 -73.7945
      66 -73.5818      67 -73.9144      68 -73.7442      69 -73.8200      70 -73.6449
      71 -73.6845      72 -73.4630      73 -38.4882      74 -38.6351      75 -38.7154
      76 -38.5296      77 -38.7177      78 -38.3375      79 -38.3407      80 -38.6185
      81 -38.6206      82 -38.3606      83 -38.7290      84 -38.6389      85 -38.7544
      86 -38.6884      87 -38.3523      88 -38.6225      89 -85.3516      90 -85.5169
      91 -85.0147      92 -85.2000      93 -85.3038      94 -85.4875      95 -85.3370
      96 -85.0778      97 -85.4047      98 -85.3666      99 -84.8050     100 -85.4487
     101 -85.4384     102 -85.2335     103 -85.1982     104 -85.3036     105 -85.5468
     106 -85.4047     107 -85.4609     108 -85.2257     109 -85.4913     110 -85.3707
     111 -84.8441     112 -89.9306     113 -90.4308     114 -90.2797     115 -89.9330
     116 -89.7647     117 -89.8196     118 -90.0997     119 -90.1675     120 -89.9464
     121 -90.3998     122 -90.2937     123 -90.2036     124 -89.9496     125 -89.9702
     126 -90.1793     127 -90.1597
```

The point-charge model gives +0.538 eV for the images. Beyond 5.49 Å the 82 far atoms' potentials differ from the model's by +0.153 V, with a scatter of 0.086 V. So E_corr = 0.538 − (−3)(0.153) = +0.995 eV.

E_defect − E_perfect = −2404.5988 − (−2460.9688) = 56.370 eV.

With the second sampling of k the same atoms gave this.

```
   1 F= -.24045731E+04 E0= -.24045731E+04  d E =-.604535E-25  mag=     1.0000
```

There the difference is −2404.5731 − (−2460.9012) = 56.328 eV. The error bar is √(0.042² + 0.259² + 0.003²), which is rounded to 0.26 eV.

Against the pure elements, with E_F = 0, E_f = 56.370 + (0.995) + (−30.598) + (−3)(4.198) = 14.17 ± 0.26 eV. It becomes 14.17 + (−8.79) = 5.39 eV when O-rich and 14.17 + (−7.17) = 7.01 eV when O-poor.

##### Charge −4

VASP printed this energy after each step of the relaxation, in eV, and then these last iterations.

```
   1 F= -.23952331E+04 E0= -.23952331E+04  d E =-.478503E-17
   1 F= -.23993735E+04 E0= -.23993735E+04  d E =-.239937E+04
   2 F= -.23993377E+04 E0= -.23993377E+04  d E =-.239934E+04
   3 F= -.23995994E+04 E0= -.23995994E+04  d E =-.239960E+04
   4 F= -.23999775E+04 E0= -.23999775E+04  d E =-.239998E+04
   5 F= -.24001614E+04 E0= -.24001614E+04  d E =-.240016E+04
   6 F= -.24002371E+04 E0= -.24002371E+04  d E =-.240024E+04
   7 F= -.24002792E+04 E0= -.24002792E+04  d E =-.240028E+04
   8 F= -.24003024E+04 E0= -.24003024E+04  d E =-.240030E+04
   9 F= -.24003160E+04 E0= -.24003160E+04  d E =-.240032E+04
  10 F= -.24003299E+04 E0= -.24003299E+04  d E =-.240033E+04
  11 F= -.24003356E+04 E0= -.24003356E+04  d E =-.240034E+04
  12 F= -.24003399E+04 E0= -.24003399E+04  d E =-.240034E+04
  13 F= -.24003424E+04 E0= -.24003424E+04  d E =-.240034E+04
  14 F= -.24003447E+04 E0= -.24003447E+04  d E =-.240034E+04
  15 F= -.24003447E+04 E0= -.24003447E+04  d E =-.240034E+04
  16 F= -.24003480E+04 E0= -.24003480E+04  d E =-.240035E+04
  17 F= -.24003473E+04 E0= -.24003473E+04  d E =-.240035E+04
  18 F= -.24003493E+04 E0= -.24003493E+04  d E =-.240035E+04
   1 F= -.24003488E+04 E0= -.24003488E+04  d E =-.258985E-17

       N       E                     dE             d eps       ncg     rms          rms(c)
...
DAV:   5    -0.240034946801E+04    0.16673E-03   -0.57751E-02  1632   0.525E-01    0.462E-01
DAV:   6    -0.240034908571E+04    0.38231E-03   -0.33854E-02  1616   0.422E-01    0.333E-01
DAV:   7    -0.240034945968E+04   -0.37398E-03   -0.13117E-02  1600   0.299E-01    0.208E-01
DAV:   8    -0.240034874017E+04    0.71952E-03   -0.45964E-03  1184   0.164E-01    0.147E-01
DAV:   9    -0.240034878813E+04   -0.47965E-04   -0.36590E-03  1232   0.115E-01    0.683E-02
DAV:  10    -0.240034878389E+04    0.42409E-05   -0.70265E-04   736   0.860E-02
   1 F= -.24003488E+04 E0= -.24003488E+04  d E =-.258985E-17

  free  energy   TOTEN  =     -2400.34878389 eV
  energy  without entropy=    -2400.34878389  energy(sigma->0) =    -2400.34878389
```

At this charge every ion could keep its nominal one. It started from the perfect crystal's positions, slightly shaken. In 20 steps F fell by 5.12 eV, E0 ended at −2400.3488 eV, and the largest force ended at 0.053 eV/Å. Its electrons are even in number, and this run had no unpaired spins.

Its atoms are O 1 to 72, Zn 73 to 88, Ce 89 to 111 and Tl 112 to 127. These are the relaxed atoms nearest to the defect, and any others that moved far.

| Atom | From the defect (Å) | Offset x, y, z (Å) | Moved (Å) |
|---|---|---|---|
| O9 | 2.49 | −2.09 −0.01 1.36 | 0.18 |
| O51 | 2.53 | −0.01 −2.10 1.40 | 0.18 |
| O28 | 2.56 | 2.05 0.01 1.53 | 0.19 |
| O34 | 2.58 | 0.02 2.07 1.54 | 0.19 |
| O23 | 2.95 | −0.49 2.50 −1.47 | 0.57 |
| O42 | 3.08 | −0.06 −2.54 −1.74 | 0.66 |
| Zn81 | 3.11 | −1.65 −1.66 −2.06 | 0.22 |
| O21 | 3.13 | 2.64 −0.57 −1.58 | 0.71 |
| O4 | 3.31 | −2.64 −0.10 −2.00 | 0.77 |
| Zn78 | 3.50 | −2.13 1.79 −2.13 | 0.07 |
| Zn82 | 3.53 | 1.81 −2.22 −2.07 | 0.15 |
| Tl117 | 3.70 | 1.85 1.96 −2.54 | 0.17 |
| Ce101 | 3.74 | −1.90 −1.90 2.60 | 0.10 |
| Ce106 | 3.77 | 1.85 −1.89 2.69 | 0.09 |

VASP's levels round the last filled one were these, in eV.

```
 k-point     1 :       0.2300   -0.2300    0.2080
  band No.  band energies     occupation
    551       3.6339      2.00000
    552       3.6914      2.00000
    553       3.8870      2.00000
    554       3.9498      2.00000
    555       4.0133      2.00000
    556       4.1295      2.00000
    557       5.2021      0.00000
    558       5.2236      0.00000
    559       5.2301      0.00000
    560       5.2379      0.00000
    561       5.2520      0.00000
    562       5.2622      0.00000
```

The mean potential at the atoms differs from the perfect cell's so that +0.164 eV is added to each, and the perfect cell's highest filled level, 4.232 eV, is taken away. The shares are from VASP's projections on the atoms.

| Band | Level (eV) | Filling | Atoms spanned | Largest shares |
|---|---|---|---|---|
| 556 | 0.06 | 1.00 | 16.9 | Tl123 14%, O37 9%, O61 9% |
| 557 | 1.13 | 0.00 | 8.7 | Ce90 19%, Ce94 18%, Ce105 13% |

VASP's potentials at the atoms were these, in eV.

```
       1 -73.4651       2 -73.5957       3 -73.8274       4 -73.5223       5 -73.5570
       6 -73.5342       7 -73.3158       8 -73.7226       9 -73.4494      10 -73.7342
      11 -73.7360      12 -73.7879      13 -73.5586      14 -73.8896      15 -73.7873
      16 -73.7244      17 -73.6653      18 -73.6611      19 -73.5374      20 -73.5309
      21 -73.3083      22 -73.4756      23 -73.2253      24 -73.4638      25 -73.5325
      26 -73.6189      27 -73.7674      28 -73.3444      29 -73.8224      30 -73.6256
      31 -73.8622      32 -73.7010      33 -73.8157      34 -73.3540      35 -73.7104
      36 -73.4019      37 -73.4067      38 -73.6388      39 -73.5475      40 -73.5443
      41 -73.5061      42 -73.4515      43 -73.3193      44 -73.7263      45 -73.7783
      46 -73.7139      47 -73.7571      48 -73.7044      49 -73.5423      50 -73.9667
      51 -73.4662      52 -73.7268      53 -73.6546      54 -73.6740      55 -73.5593
      56 -73.5253      57 -73.5721      58 -73.5043      59 -73.4962      60 -73.5148
      61 -73.5543      62 -73.6666      63 -73.7607      64 -73.6316      65 -73.8227
      66 -73.6174      67 -73.9446      68 -73.7795      69 -73.8175      70 -73.6378
      71 -73.7180      72 -73.4756      73 -38.4936      74 -38.6116      75 -38.7580
      76 -38.5826      77 -38.7279      78 -38.3238      79 -38.3621      80 -38.6535
      81 -38.4605      82 -38.3208      83 -38.7643      84 -38.5548      85 -38.5701
      86 -38.6217      87 -38.4057      88 -38.5318      89 -85.3716      90 -85.5328
      91 -85.0357      92 -85.2254      93 -85.3362      94 -85.5135      95 -85.3602
      96 -85.0567      97 -85.4207      98 -85.3752      99 -84.7935     100 -85.4727
     101 -85.4360     102 -85.1697     103 -85.2272     104 -85.3335     105 -85.5466
     106 -85.4027     107 -85.4653     108 -85.1897     109 -85.5236     110 -85.3844
     111 -84.8106     112 -89.9626     113 -90.4037     114 -90.3283     115 -89.9557
     116 -89.8058     117 -89.8363     118 -89.9585     119 -90.1793     120 -89.9809
     121 -90.4351     122 -90.3153     123 -89.7741     124 -89.8545     125 -89.7974
     126 -90.1474     127 -90.1625
```

The point-charge model gives +0.956 eV for the images. Beyond 5.49 Å the 82 far atoms' potentials differ from the model's by +0.120 V, with a scatter of 0.067 V. So E_corr = 0.956 − (−4)(0.120) = +1.437 eV.

E_defect − E_perfect = −2400.3488 − (−2460.9688) = 60.620 eV.

With the second sampling of k the same atoms gave this.

```
   1 F= -.24002803E+04 E0= -.24002803E+04  d E =-.267534E-12
```

There the difference is −2400.2803 − (−2460.9012) = 60.621 eV. The error bar is √(0.001² + 0.267² + 0.002²), which is rounded to 0.27 eV.

Against the pure elements, with E_F = 0, E_f = 60.620 + (1.437) + (−30.598) + (−4)(4.198) = 14.67 ± 0.27 eV. It becomes 14.67 + (−8.79) = 5.88 eV when O-rich and 14.67 + (−7.17) = 7.50 eV when O-poor.

##### Its transition levels

Its lowest states cross where E_F = (14.67 − (13.55))/2 = 0.56 eV, from −2 to −4.

#### The Ce interstitial, from void 6

##### Charge +4

VASP printed this energy after each step of the relaxation, in eV, and then these last iterations.

```
   1 F= -.25168799E+04 E0= -.25168799E+04  d E =-.363413E-11
   1 F= -.25171914E+04 E0= -.25171914E+04  d E =-.251719E+04
   2 F= -.25173789E+04 E0= -.25173789E+04  d E =-.251738E+04
   3 F= -.25174385E+04 E0= -.25174385E+04  d E =-.251744E+04
   4 F= -.25174811E+04 E0= -.25174811E+04  d E =-.251748E+04
   5 F= -.25175178E+04 E0= -.25175178E+04  d E =-.251752E+04
   6 F= -.25175536E+04 E0= -.25175536E+04  d E =-.251755E+04
   7 F= -.25175901E+04 E0= -.25175901E+04  d E =-.251759E+04
   8 F= -.25176113E+04 E0= -.25176113E+04  d E =-.251761E+04
   9 F= -.25176388E+04 E0= -.25176388E+04  d E =-.251764E+04
  10 F= -.25176519E+04 E0= -.25176519E+04  d E =-.251765E+04
  11 F= -.25176694E+04 E0= -.25176694E+04  d E =-.251767E+04
  12 F= -.25176797E+04 E0= -.25176797E+04  d E =-.251768E+04
  13 F= -.25176898E+04 E0= -.25176898E+04  d E =-.251769E+04
  14 F= -.25176982E+04 E0= -.25176982E+04  d E =-.251770E+04
  15 F= -.25177063E+04 E0= -.25177063E+04  d E =-.251771E+04
  16 F= -.25177132E+04 E0= -.25177132E+04  d E =-.251771E+04
  17 F= -.25176863E+04 E0= -.25176863E+04  d E =-.251769E+04
  18 F= -.25177237E+04 E0= -.25177237E+04  d E =-.251772E+04
  19 F= -.25177265E+04 E0= -.25177265E+04  d E =-.251773E+04
  20 F= -.25177374E+04 E0= -.25177374E+04  d E =-.251774E+04
  21 F= -.25177435E+04 E0= -.25177435E+04  d E =-.251774E+04
  22 F= -.25177351E+04 E0= -.25177351E+04  d E =-.251774E+04
  23 F= -.25177530E+04 E0= -.25177530E+04  d E =-.251775E+04
  24 F= -.25177531E+04 E0= -.25177531E+04  d E =-.251775E+04
  25 F= -.25177632E+04 E0= -.25177632E+04  d E =-.251776E+04
  26 F= -.25177593E+04 E0= -.25177593E+04  d E =-.251776E+04
  27 F= -.25177711E+04 E0= -.25177711E+04  d E =-.251777E+04
  28 F= -.25177399E+04 E0= -.25177399E+04  d E =-.251774E+04
  29 F= -.25177822E+04 E0= -.25177822E+04  d E =-.251778E+04
  30 F= -.25177839E+04 E0= -.25177839E+04  d E =-.251778E+04
  31 F= -.25177935E+04 E0= -.25177935E+04  d E =-.251779E+04
  32 F= -.25177460E+04 E0= -.25177460E+04  d E =-.251775E+04
  33 F= -.25177961E+04 E0= -.25177961E+04  d E =-.251780E+04
  34 F= -.25177993E+04 E0= -.25177993E+04  d E =-.251780E+04
  35 F= -.25178047E+04 E0= -.25178047E+04  d E =-.251780E+04
  36 F= -.25177113E+04 E0= -.25177113E+04  d E =-.251771E+04
  37 F= -.25178075E+04 E0= -.25178075E+04  d E =-.251781E+04
  38 F= -.25177553E+04 E0= -.25177553E+04  d E =-.251776E+04
  39 F= -.25178077E+04 E0= -.25178077E+04  d E =-.251781E+04
  40 F= -.25178060E+04 E0= -.25178060E+04  d E =-.251781E+04
  41 F= -.25178126E+04 E0= -.25178126E+04  d E =-.251781E+04
  42 F= -.25177653E+04 E0= -.25177653E+04  d E =-.251777E+04
  43 F= -.25178149E+04 E0= -.25178149E+04  d E =-.251781E+04
  44 F= -.25178102E+04 E0= -.25178102E+04  d E =-.251781E+04
  45 F= -.25178167E+04 E0= -.25178167E+04  d E =-.251782E+04
  46 F= -.25177254E+04 E0= -.25177254E+04  d E =-.251773E+04
  47 F= -.25178159E+04 E0= -.25178159E+04  d E =-.251782E+04
  48 F= -.25178100E+04 E0= -.25178100E+04  d E =-.251781E+04
   1 F= -.25178108E+04 E0= -.25178108E+04  d E =-.371903E-25

       N       E                     dE             d eps       ncg     rms          rms(c)
DAV:   1    -0.251781078714E+04   -0.25178E+04   -0.14745E-04   616   0.337E-02    0.287E-02
DAV:   2    -0.251781079347E+04   -0.63286E-05   -0.69253E-05   624   0.216E-02    0.174E-02
DAV:   3    -0.251781079605E+04   -0.25806E-05   -0.31611E-05   600   0.138E-02
   1 F= -.25178108E+04 E0= -.25178108E+04  d E =-.371903E-25

  free  energy   TOTEN  =     -2517.81079605 eV
  energy  without entropy=    -2517.81079605  energy(sigma->0) =    -2517.81079605
```

At this charge every ion could keep its nominal one. It started from PET-OMat's structure, slightly shaken. In 50 steps F fell by 0.93 eV, E0 ended at −2517.8108 eV, and the largest force ended at 0.093 eV/Å. Its electrons are even in number, and this run had no unpaired spins.

Its atoms are O 1 to 72, Zn 73 to 88, Ce 89 to 113 and Tl 114 to 129. These are the relaxed atoms nearest to the defect, and any others that moved far.

| Atom | From the defect (Å) | Offset x, y, z (Å) | Moved (Å) |
|---|---|---|---|
| Ce113 (the defect's) | 0.00 | 0.00 0.00 0.00 |  |
| O26 | 2.10 | −1.13 0.58 −1.67 | 0.29 |
| O37 | 2.20 | −1.14 −1.56 1.04 | 0.47 |
| O36 | 2.22 | −1.52 1.24 1.05 | 0.80 |
| O56 | 2.24 | 0.26 −1.67 −1.48 | 0.31 |
| O71 | 2.69 | 2.28 0.07 −1.42 | 0.42 |
| Zn79 | 2.91 | −1.63 2.33 −0.63 | 0.46 |
| Zn84 | 2.97 | −1.38 −2.55 −0.64 | 1.12 |
| O19 | 3.07 | 0.13 2.93 −0.92 | 0.45 |
| Tl129 | 3.08 | 1.58 −0.43 2.61 | 0.83 |
| Zn88 | 3.16 | −2.64 −0.30 1.71 | 0.18 |
| Ce99 | 3.21 | 0.73 0.05 −3.13 | 0.30 |
| Zn75 | 3.45 | 2.96 −1.65 −0.65 | 0.11 |
| Tl122 | 3.53 | 2.94 1.94 0.14 | 0.13 |
| Tl124 | 3.87 | 0.87 −3.57 1.18 | 0.44 |
| Tl115 | 4.00 | −0.90 2.05 3.31 | 0.34 |
| O55 | 4.39 | −0.54 −4.27 −0.84 | 0.52 |
| O41 | 5.26 | 2.58 −0.44 4.56 | 0.59 |
| O42 | 6.12 | −0.65 −0.58 6.05 | 0.78 |
| Zn77 | 6.34 | 4.04 −1.64 4.59 | 0.40 |
| O4 | 7.18 | −2.32 2.02 6.49 | 0.32 |
| O43 | 7.48 | −3.92 −0.42 6.36 | 0.77 |
| O40 | 7.86 | 4.63 1.92 6.05 | 0.59 |
| O7 | 8.26 | 4.94 −1.44 6.46 | 0.76 |

VASP's levels round the last filled one were these, in eV.

```
 k-point     1 :       0.2300   -0.2300    0.2080
  band No.  band energies     occupation
    559       3.9426      2.00000
    560       4.0133      2.00000
    561       4.0731      2.00000
    562       4.2684      2.00000
    563       4.3321      2.00000
    564       4.4800      2.00000
    565       5.4397      0.00000
    566       5.4743      0.00000
    567       5.4832      0.00000
    568       5.4987      0.00000
    569       5.5044      0.00000
    570       5.5126      0.00000
```

The mean potential at the atoms differs from the perfect cell's so that −0.132 eV is added to each, and the perfect cell's highest filled level, 4.232 eV, is taken away. The shares are from VASP's projections on the atoms.

| Band | Level (eV) | Filling | Atoms spanned | Largest shares |
|---|---|---|---|---|
| 564 | 0.12 | 1.00 | 17.8 | Tl117 13%, Tl119 10%, O1 9% |
| 565 | 1.08 | 0.00 | 2.3 | Ce113 63%, Ce99 19%, Ce110 5% |

VASP's potentials at the atoms were these, in eV.

```
       1 -73.0308       2 -73.5659       3 -73.2799       4 -73.2605       5 -73.0856
       6 -73.2504       7 -73.0585       8 -73.4964       9 -73.4178      10 -73.4657
      11 -73.4710      12 -73.4308      13 -73.2997      14 -73.5288      15 -73.4333
      16 -73.4291      17 -73.2723      18 -73.4313      19 -73.2183      20 -73.1307
      21 -73.2022      22 -73.0864      23 -73.1298      24 -73.2345      25 -73.1491
      26 -73.5952      27 -73.3943      28 -73.3586      29 -73.4002      30 -73.3808
      31 -73.5922      32 -73.3574      33 -73.4157      34 -73.2555      35 -73.3994
      36 -73.6829      37 -73.7026      38 -73.3098      39 -73.3804      40 -73.3524
      41 -73.5959      42 -73.2904      43 -73.0367      44 -73.5161      45 -73.3210
      46 -73.3622      47 -73.4549      48 -73.4258      49 -73.0934      50 -73.5760
      51 -73.3159      52 -73.3288      53 -73.3396      54 -73.2992      55 -73.5676
      56 -73.3669      57 -73.1611      58 -73.3148      59 -73.1808      60 -73.1321
      61 -73.3968      62 -73.2517      63 -73.4527      64 -73.2449      65 -73.6405
      66 -73.2361      67 -73.5505      68 -73.5731      69 -73.4792      70 -73.4027
      71 -73.3006      72 -72.9703      73 -38.0342      74 -37.9322      75 -38.3673
      76 -38.0424      77 -38.4411      78 -37.9970      79 -38.6416      80 -38.0667
      81 -38.0249      82 -38.2731      83 -38.2654      84 -38.6614      85 -38.3368
      86 -38.2270      87 -37.8868      88 -38.4839      89 -85.1063      90 -85.2306
      91 -84.9446      92 -84.8861      93 -85.0707      94 -84.9848      95 -85.1609
      96 -85.1070      97 -84.9537      98 -85.2893      99 -85.0219     100 -84.6442
     101 -85.2012     102 -85.1713     103 -84.9377     104 -85.1258     105 -85.0116
     106 -85.0597     107 -85.2109     108 -85.1593     109 -84.8925     110 -85.2866
     111 -85.0280     112 -84.7068     113 -85.1788     114 -89.7083     115 -89.9625
     116 -89.6490     117 -89.2905     118 -89.3355     119 -89.1546     120 -89.7645
     121 -89.5612     122 -89.3895     123 -89.7957     124 -90.2052     125 -89.5059
     126 -89.6773     127 -89.2278     128 -89.5989     129 -90.0031
```

The point-charge model gives +0.956 eV for the images. Beyond 5.49 Å the 87 far atoms' potentials differ from the model's by −0.090 V, with a scatter of 0.118 V. So E_corr = 0.956 − (+4)(−0.090) = +1.315 eV.

E_defect − E_perfect = −2517.8108 − (−2460.9688) = −56.842 eV.

With the second sampling of k the same atoms gave this.

```
   1 F= -.25176875E+04 E0= -.25176875E+04  d E =-.916186E-18
```

There the difference is −2517.6875 − (−2460.9012) = −56.786 eV. The error bar is √(0.056² + 0.470² + 0.012²), which is rounded to 0.48 eV.

Against the pure elements, with E_F = 0, E_f = −56.842 + (1.315) − (−30.598) + (+4)(4.198) = −8.14 ± 0.48 eV. It becomes −8.14 − (−8.79) = 0.65 eV when O-rich and −8.14 − (−7.17) = −0.97 eV when O-poor.

##### Charge +3

VASP printed this energy after each step of the relaxation, in eV, and then these last iterations.

```
   1 F= -.25112645E+04 E0= -.25112633E+04  d E =-.243288E-02  mag=     1.0000
   1 F= -.25117047E+04 E0= -.25117014E+04  d E =-.657713E-02  mag=     1.0000
   1 F= -.25119141E+04 E0= -.25119095E+04  d E =-.921244E-02  mag=     1.0000
   1 F= -.25119140E+04 E0= -.25119097E+04  d E =-.867786E-02  mag=     1.0000
   1 F= -.25118804E+04 E0= -.25118755E+04  d E =-.251188E+04  mag=     1.0000
   2 F= -.25090448E+04 E0= -.25090396E+04  d E =-.250904E+04  mag=     1.0000
   3 F= -.25119164E+04 E0= -.25119110E+04  d E =-.251192E+04  mag=     1.0000
   4 F= -.25116962E+04 E0= -.25116908E+04  d E =-.251170E+04  mag=     1.0000
   5 F= -.25119919E+04 E0= -.25119868E+04  d E =-.251199E+04  mag=     1.0000
   6 F= -.25119157E+04 E0= -.25119108E+04  d E =-.251192E+04  mag=     1.0000
   7 F= -.25119112E+04 E0= -.25119064E+04  d E =-.251191E+04  mag=     1.0000
   8 F= -.25119731E+04 E0= -.25119717E+04  d E =-.251197E+04  mag=     0.9998
   9 F= -.25120390E+04 E0= -.25120366E+04  d E =-.251204E+04  mag=     1.0000
  10 F= -.25120541E+04 E0= -.25120525E+04  d E =-.251205E+04  mag=     1.0000
  11 F= -.25113939E+04 E0= -.25113931E+04  d E =-.251139E+04  mag=     1.0000
  12 F= -.25120311E+04 E0= -.25120292E+04  d E =-.251203E+04  mag=     1.0000
  13 F= -.25117456E+04 E0= -.25117448E+04  d E =-.251175E+04  mag=     1.0000
  14 F= -.25120580E+04 E0= -.25120565E+04  d E =-.251206E+04  mag=     1.0000
  15 F= -.25120302E+04 E0= -.25120283E+04  d E =-.251203E+04  mag=     1.0000
  16 F= -.25120814E+04 E0= -.25120797E+04  d E =-.251208E+04  mag=     1.0000
  17 F= -.25120911E+04 E0= -.25120884E+04  d E =-.251209E+04  mag=     1.0000
  18 F= -.25121244E+04 E0= -.25121227E+04  d E =-.251212E+04  mag=     1.0000
  19 F= -.25121416E+04 E0= -.25121400E+04  d E =-.251214E+04  mag=     1.0000
  20 F= -.25121545E+04 E0= -.25121527E+04  d E =-.251215E+04  mag=     1.0000
  21 F= -.25121746E+04 E0= -.25121729E+04  d E =-.251217E+04  mag=     1.0000
  22 F= -.25121778E+04 E0= -.25121758E+04  d E =-.251218E+04  mag=     1.0000
  23 F= -.25122055E+04 E0= -.25122038E+04  d E =-.251221E+04  mag=     1.0000
  24 F= -.25119922E+04 E0= -.25119902E+04  d E =-.251199E+04  mag=     1.0000
  25 F= -.25122236E+04 E0= -.25122214E+04  d E =-.251222E+04  mag=     1.0000
  26 F= -.25121974E+04 E0= -.25121960E+04  d E =-.251220E+04  mag=     1.0000
  27 F= -.25122365E+04 E0= -.25122346E+04  d E =-.251224E+04  mag=     1.0000
  28 F= -.25122507E+04 E0= -.25122491E+04  d E =-.251225E+04  mag=     1.0000
  29 F= -.25122532E+04 E0= -.25122514E+04  d E =-.251225E+04  mag=     1.0000
  30 F= -.25121071E+04 E0= -.25121049E+04  d E =-.251211E+04  mag=     1.0000
  31 F= -.25122522E+04 E0= -.25122503E+04  d E =-.251225E+04  mag=     1.0000
  32 F= -.25122356E+04 E0= -.25122337E+04  d E =-.251224E+04  mag=     1.0000
  33 F= -.25122714E+04 E0= -.25122689E+04  d E =-.251227E+04  mag=     1.0000
  34 F= -.25122819E+04 E0= -.25122798E+04  d E =-.251228E+04  mag=     1.0000
  35 F= -.25122821E+04 E0= -.25122788E+04  d E =-.251228E+04  mag=     1.0000
  36 F= -.25122328E+04 E0= -.25122309E+04  d E =-.251223E+04  mag=     1.0000
  37 F= -.25122878E+04 E0= -.25122853E+04  d E =-.251229E+04  mag=     1.0000
  38 F= -.25122903E+04 E0= -.25122881E+04  d E =-.251229E+04  mag=     1.0000
  39 F= -.25122992E+04 E0= -.25122967E+04  d E =-.251230E+04  mag=     1.0000
  40 F= -.25122974E+04 E0= -.25122944E+04  d E =-.251230E+04  mag=     1.0000
  41 F= -.25113533E+04 E0= -.25113484E+04  d E =-.251135E+04  mag=     1.0000
  42 F= -.25122355E+04 E0= -.25122317E+04  d E =-.251224E+04  mag=     1.0000
  43 F= -.25119821E+04 E0= -.25119777E+04  d E =-.251198E+04  mag=     1.0000
  44 F= -.25122323E+04 E0= -.25122287E+04  d E =-.251223E+04  mag=     1.0000
  45 F= -.25121502E+04 E0= -.25121459E+04  d E =-.251215E+04  mag=     1.0000
  46 F= -.25122450E+04 E0= -.25122422E+04  d E =-.251224E+04  mag=     1.0000
   1 F= -.25122707E+04 E0= -.25122672E+04  d E =-.693910E-02  mag=     1.0000
   1 F= -.25123032E+04 E0= -.25123007E+04  d E =-.511877E-02  mag=     1.0000

       N       E                     dE             d eps       ncg     rms          rms(c)
DAV:   1    -0.251230451198E+04   -0.25123E+04   -0.31806E-02  2595   0.354E-01    0.125E+00
DAV:   2    -0.251230309061E+04    0.14214E-02   -0.98042E-03  1560   0.145E-01    0.440E-01
DAV:   3    -0.251230321226E+04   -0.12165E-03   -0.12657E-03  1365   0.884E-02
   1 F= -.25123032E+04 E0= -.25123007E+04  d E =-.511877E-02  mag=     1.0000

  free  energy   TOTEN  =     -2512.30321226 eV
  energy  without entropy=    -2512.29809350  energy(sigma->0) =    -2512.30065288
```

It has 1 electron more than the nominal charges would give. It started from PET-OMat's structure, with the bonds round one or two ions bent to hold the extra charge, slightly shaken. In 52 steps F fell by 1.04 eV, E0 ended at −2512.3007 eV, and the largest force ended at 0.280 eV/Å. The cell's moment is 1.00 μB.

Its atoms are O 1 to 72, Zn 73 to 88, Ce 89 to 113 and Tl 114 to 129. These are the relaxed atoms nearest to the defect, and any others that moved far or hold much spin, with the moments that VASP found in their spheres.

| Atom | From the defect (Å) | Offset x, y, z (Å) | Moved (Å) | Moment (μB) |
|---|---|---|---|---|
| Ce113 (the defect's) | 0.00 | 0.00 0.00 0.00 |  | 0.52 |
| O26 | 2.16 | −1.24 0.48 −1.70 | 0.27 | −0.01 |
| O37 | 2.26 | −1.18 −1.61 1.05 | 0.45 | −0.01 |
| O36 | 2.27 | −1.62 1.23 1.01 | 0.73 | −0.01 |
| O56 | 2.29 | 0.25 −1.73 −1.49 | 0.28 | −0.01 |
| O71 | 2.75 | 2.33 0.02 −1.47 | 0.33 | −0.01 |
| Zn79 | 2.89 | −1.68 2.25 −0.71 | 0.44 | 0.00 |
| O19 | 2.92 | 0.13 2.75 −0.97 | 0.56 | 0.00 |
| Zn84 | 2.98 | −1.39 −2.56 −0.66 | 1.08 | 0.00 |
| Tl129 | 3.05 | 1.58 −0.38 2.59 | 0.84 | 0.00 |
| Zn88 | 3.17 | −2.70 −0.32 1.62 | 0.15 | 0.00 |
| Ce99 | 3.19 | 0.68 0.02 −3.12 | 0.27 | 0.21 |
| Zn75 | 3.47 | 2.95 −1.70 −0.67 | 0.10 | 0.00 |
| Tl122 | 3.48 | 2.93 1.87 0.10 | 0.13 | 0.00 |
| Tl124 | 3.85 | 0.88 −3.59 1.08 | 0.40 | 0.00 |
| Tl115 | 3.96 | −1.00 2.04 3.24 | 0.31 | 0.00 |
| O55 | 4.44 | −0.58 −4.31 −0.87 | 0.51 | 0.00 |
| O41 | 5.23 | 2.57 −0.40 4.54 | 0.61 | 0.00 |
| Tl128 | 5.55 | 3.46 1.87 3.92 | 0.33 | 0.00 |
| Zn77 | 6.29 | 4.00 −1.64 4.57 | 0.38 | 0.00 |
| O42 | 6.33 | −0.65 −0.28 6.29 | 0.35 | 0.00 |
| O43 | 7.41 | −3.85 −0.66 6.30 | 0.55 | 0.00 |
| O40 | 7.91 | 4.70 1.91 6.07 | 0.48 | 0.00 |
| O7 | 8.19 | 4.85 −1.44 6.44 | 0.70 | 0.00 |

VASP's levels round the last filled one were these, in eV.

```
 spin component 1
 k-point     1 :       0.2300   -0.2300    0.2080
  band No.  band energies     occupation
    560       4.0045      1.00000
    561       4.0563      1.00000
    562       4.2522      1.00000
    563       4.2912      1.00000
    564       4.4572      1.00000
    565       5.4856      0.89584
    566       5.5212      0.10402
    567       5.5546      0.00015
    568       5.5775      0.00000
    569       5.5835      0.00000
    570       5.5926      0.00000
    571       5.6024      0.00000
 spin component 2
 k-point     1 :       0.2300   -0.2300    0.2080
  band No.  band energies     occupation
    559       3.9503      1.00000
    560       4.0041      1.00000
    561       4.0569      1.00000
    562       4.2576      1.00000
    563       4.2917      1.00000
    564       4.4575      1.00000
    565       5.5797      0.00000
    566       5.5938      0.00000
    567       5.6017      0.00000
    568       5.6169      0.00000
    569       5.6232      0.00000
    570       5.6305      0.00000
```

The mean potential at the atoms differs from the perfect cell's so that −0.161 eV is added to each, and the perfect cell's highest filled level, 4.232 eV, is taken away. The shares are from VASP's projections on the atoms.

| Spin | Band | Level (eV) | Filling | Atoms spanned | Largest shares |
|---|---|---|---|---|---|
| up | 565 | 1.09 | 0.90 | 3 | Ce113 53%, Ce99 21%, Ce110 6% |
| up | 566 | 1.13 | 0.10 | 10.2 | Ce113 19%, Ce110 13%, Ce101 12% |
| down | 564 | 0.07 | 1.00 | 14.6 | Tl117 15%, Tl119 12%, O25 10% |
| down | 565 | 1.19 | 0.00 | 8.4 | Ce98 25%, Ce107 14%, Ce102 12% |

VASP's potentials at the atoms were these, in eV.

```
       1 -73.0213       2 -73.5611       3 -73.2995       4 -73.2186       5 -73.1698
       6 -73.2629       7 -73.1014       8 -73.4140       9 -73.3584      10 -73.4116
      11 -73.3963      12 -73.3775      13 -73.2129      14 -73.4754      15 -73.3851
      16 -73.3437      17 -73.2076      18 -73.4312      19 -73.1865      20 -73.0853
      21 -73.2213      22 -73.1242      23 -73.1383      24 -73.1981      25 -73.1762
      26 -73.3016      27 -73.3851      28 -73.2864      29 -73.3881      30 -73.3124
      31 -73.5368      32 -73.3186      33 -73.4428      34 -73.1775      35 -73.3609
      36 -73.4871      37 -73.5106      38 -73.2769      39 -73.4586      40 -73.3266
      41 -73.6279      42 -73.2744      43 -73.0376      44 -73.4434      45 -73.3354
      46 -73.3322      47 -73.4414      48 -73.3420      49 -73.0565      50 -73.5235
      51 -73.3692      52 -73.2856      53 -73.2910      54 -73.3034      55 -73.4957
      56 -73.1331      57 -73.1472      58 -73.3120      59 -73.2300      60 -73.1217
      61 -73.4298      62 -73.1937      63 -73.4374      64 -73.2630      65 -73.5472
      66 -73.1675      67 -73.4818      68 -73.4568      69 -73.4656      70 -73.3556
      71 -73.1531      72 -72.9802      73 -38.0573      74 -38.0019      75 -38.3210
      76 -38.0061      77 -38.4624      78 -38.0106      79 -38.6100      80 -38.0988
      81 -38.0863      82 -38.3121      83 -38.2632      84 -38.5454      85 -38.3470
      86 -38.2546      87 -37.8527      88 -38.4592      89 -85.0414      90 -85.0941
      91 -84.9683      92 -84.8642      93 -84.9926      94 -85.0959      95 -85.0911
      96 -85.0463      97 -84.9141      98 -85.1831      99 -84.6599     100 -84.5936
     101 -85.0893     102 -85.1117     103 -84.9478     104 -85.0600     105 -84.9547
     106 -85.0880     107 -85.1275     108 -85.0842     109 -84.8318     110 -85.0686
     111 -84.9691     112 -84.6865     113 -84.2045     114 -89.7301     115 -90.0036
     116 -89.6603     117 -89.3404     118 -89.3529     119 -89.1779     120 -89.8401
     121 -89.5966     122 -89.3887     123 -89.8402     124 -90.1825     125 -89.6789
     126 -89.6984     127 -89.2606     128 -89.6602     129 -90.0389
```

The point-charge model gives +0.538 eV for the images. Beyond 5.49 Å the 87 far atoms' potentials differ from the model's by −0.134 V, with a scatter of 0.090 V. So E_corr = 0.538 − (+3)(−0.134) = +0.939 eV.

E_defect − E_perfect = −2512.3007 − (−2460.9688) = −51.332 eV.

With the second sampling of k the same atoms gave this.

```
   1 F= -.25121807E+04 E0= -.25121785E+04  d E =-.426792E-02  mag=     1.0000
```

There the difference is −2512.1785 − (−2460.9012) = −51.277 eV. The error bar is √(0.055² + 0.269² + 0.006²), which is rounded to 0.28 eV.

Against the pure elements, with E_F = 0, E_f = −51.332 + (0.939) − (−30.598) + (+3)(4.198) = −7.20 ± 0.28 eV. It becomes −7.20 − (−8.79) = 1.58 eV when O-rich and −7.20 − (−7.17) = −0.03 eV when O-poor.

##### Charge +2

VASP printed this energy after each step of the relaxation, in eV, and then these last iterations.

```
   1 F= -.25051577E+04 E0= -.25051553E+04  d E =-.481724E-02  mag=     2.0000
   1 F= -.25061504E+04 E0= -.25061496E+04  d E =-.161607E-02  mag=     2.0000
   1 F= -.25061424E+04 E0= -.25061402E+04  d E =-.430920E-02  mag=    -0.1394
   1 F= -.25061862E+04 E0= -.25061820E+04  d E =-.250619E+04  mag=    -0.4183
   2 F= -.25063607E+04 E0= -.25063562E+04  d E =-.250636E+04  mag=    -0.4836
   3 F= -.25059026E+04 E0= -.25058963E+04  d E =-.250590E+04  mag=    -0.8082
   4 F= -.25064303E+04 E0= -.25064247E+04  d E =-.250643E+04  mag=    -0.6568
   5 F= -.25063439E+04 E0= -.25063378E+04  d E =-.250634E+04  mag=    -0.8076
   6 F= -.25064707E+04 E0= -.25064650E+04  d E =-.250647E+04  mag=    -0.7229
   7 F= -.25061203E+04 E0= -.25061145E+04  d E =-.250612E+04  mag=    -0.9760
   8 F= -.25064920E+04 E0= -.25064863E+04  d E =-.250649E+04  mag=    -0.8426
   9 F= -.25062574E+04 E0= -.25062513E+04  d E =-.250626E+04  mag=    -0.9512
  10 F= -.25064678E+04 E0= -.25064619E+04  d E =-.250647E+04  mag=    -0.8211
  11 F= -.25062334E+04 E0= -.25062274E+04  d E =-.250623E+04  mag=    -0.9050
  12 F= -.25064720E+04 E0= -.25064662E+04  d E =-.250647E+04  mag=    -0.8546
  13 F= -.25063791E+04 E0= -.25063734E+04  d E =-.250638E+04  mag=    -0.8177
  14 F= -.25064872E+04 E0= -.25064812E+04  d E =-.250649E+04  mag=    -0.8350
  15 F= -.25063581E+04 E0= -.25063518E+04  d E =-.250636E+04  mag=    -0.9182
   1 F= -.25065000E+04 E0= -.25064948E+04  d E =-.104148E-01  mag=    -0.8870

       N       E                     dE             d eps       ncg     rms          rms(c)
DAV:   1    -0.250651077880E+04   -0.25065E+04   -0.62740E-02  3000   0.261E-01    0.438E+00
DAV:   2    -0.250649801113E+04    0.12768E-01   -0.14696E-02  2055   0.241E-01    0.179E+00
DAV:   3    -0.250650024161E+04   -0.22305E-02   -0.58604E-03  1530   0.148E-01    0.164E+00
DAV:   4    -0.250649997305E+04    0.26856E-03   -0.34273E-03  1365   0.116E-01
   1 F= -.25065000E+04 E0= -.25064948E+04  d E =-.104148E-01  mag=    -0.8870

  free  energy   TOTEN  =     -2506.49997305 eV
  energy  without entropy=    -2506.48955821  energy(sigma->0) =    -2506.49476563
```

It started from PET-OMat's structure, with the bonds round one or two ions bent to hold the extra charge, slightly shaken. In 19 steps F fell by 1.34 eV, E0 ended at −2506.4948 eV, and the largest force ended at 0.508 eV/Å. The relaxation hadn't ended, with about 0.08 eV still to gain, so the energy is an upper bound. The cell's moment is −0.60 μB.

Its atoms are O 1 to 72, Zn 73 to 88, Ce 89 to 113 and Tl 114 to 129. These are the relaxed atoms nearest to the defect, and any others that moved far or hold much spin, with the moments that VASP found in their spheres.

| Atom | From the defect (Å) | Offset x, y, z (Å) | Moved (Å) | Moment (μB) |
|---|---|---|---|---|
| Ce113 (the defect's) | 0.00 | 0.00 0.00 0.00 |  | 0.58 |
| O26 | 2.14 | −1.20 0.55 −1.68 | 0.32 | −0.01 |
| O56 | 2.27 | 0.18 −1.71 −1.49 | 0.34 | −0.01 |
| O37 | 2.28 | −1.16 −1.62 1.12 | 0.45 | −0.01 |
| O36 | 2.28 | −1.61 1.22 1.06 | 0.74 | −0.01 |
| O71 | 2.60 | 2.21 0.03 −1.37 | 0.46 | 0.00 |
| Zn79 | 2.90 | −1.66 2.29 −0.63 | 0.45 | 0.00 |
| O19 | 2.97 | 0.12 2.84 −0.87 | 0.51 | 0.00 |
| Zn84 | 2.99 | −1.41 −2.57 −0.59 | 1.11 | 0.00 |
| Tl129 | 3.05 | 1.58 −0.35 2.58 | 0.79 | 0.00 |
| Zn88 | 3.17 | −2.67 −0.33 1.67 | 0.16 | 0.00 |
| Ce99 | 3.18 | 0.63 0.00 −3.12 | 0.31 | 0.12 |
| Zn75 | 3.42 | 2.93 −1.68 −0.59 | 0.14 | 0.00 |
| Tl122 | 3.48 | 2.87 1.96 0.14 | 0.12 | 0.00 |
| Tl124 | 3.89 | 0.92 −3.63 1.07 | 0.40 | 0.00 |
| Ce98 | 4.29 | −3.21 0.08 −2.85 | 0.06 | −0.18 |
| O55 | 4.41 | −0.56 −4.31 −0.79 | 0.52 | 0.00 |
| O41 | 5.20 | 2.55 −0.34 4.52 | 0.54 | 0.00 |
| Ce110 | 5.30 | 4.47 0.16 −2.83 | 0.10 | −0.30 |
| Tl128 | 5.68 | 3.56 1.92 3.99 | 0.42 | 0.00 |
| Zn77 | 6.29 | 3.95 −1.61 4.63 | 0.33 | 0.00 |
| Ce90 | 6.50 | 2.61 −1.84 −5.66 | 0.10 | −0.16 |
| O7 | 8.10 | 4.69 −1.30 6.47 | 0.50 | 0.00 |
| Ce95 | 8.21 | −1.34 5.96 −5.49 | 0.07 | −0.11 |
| Ce106 | 9.45 | 4.63 0.11 −8.24 | 0.05 | −0.24 |

These pairs are much closer than any of their kind in the perfect crystal: Tl–Ce at 3.05 Å.

VASP's levels round the last filled one were these, in eV.

```
 spin component 1
 k-point     1 :       0.2300   -0.2300    0.2080
  band No.  band energies     occupation
    560       3.9866      1.00000
    561       4.0542      1.00000
    562       4.2549      1.00000
    563       4.2634      1.00000
    564       4.4193      1.00000
    565       5.5656      0.69868
    566       5.7067      0.00000
    567       5.7151      0.00000
    568       5.7257      0.00000
    569       5.7358      0.00000
    570       5.7468      0.00000
    571       5.7525      0.00000
 spin component 2
 k-point     1 :       0.2300   -0.2300    0.2080
  band No.  band energies     occupation
    560       3.9864      1.00000
    561       4.0539      1.00000
    562       4.2584      1.00000
    563       4.2649      1.00000
    564       4.4193      1.00000
    565       5.5302      0.99875
    566       5.5810      0.28450
    567       5.6027      0.01789
    568       5.6235      0.00018
    569       5.6382      0.00000
    570       5.6651      0.00000
    571       5.6752      0.00000
```

The mean potential at the atoms differs from the perfect cell's so that −0.194 eV is added to each, and the perfect cell's highest filled level, 4.232 eV, is taken away. The shares are from VASP's projections on the atoms.

| Spin | Band | Level (eV) | Filling | Atoms spanned | Largest shares |
|---|---|---|---|---|---|
| up | 565 | 1.14 | 0.70 | 1.5 | Ce113 79%, Ce99 17% |
| up | 566 | 1.28 | 0.00 | 10.8 | Ce107 16%, Ce96 15%, Ce94 13% |
| down | 565 | 1.10 | 1.00 | 8 | Ce110 23%, Ce106 19%, Ce90 13% |
| down | 566 | 1.16 | 0.28 | 5.3 | Ce98 38%, Ce110 14%, Ce102 9% |

The orbital that holds the electron, or part of it, spans 5.3 atoms and lies near the conduction band's edge, so the electron has gone to the band. From this start the defect doesn't localise that carrier, so this isn't counted as a charge state of its own. The carrier is taken as free, which leaves out any weaker binding.

##### Its transition levels

Its lowest states cross where E_F = (−7.20 − (−8.14))/1 = 0.94 eV, from +4 to +3.

#### The Ce-on-Tl antisite, on site Tl1

##### Charge +3

VASP printed this energy after each step of the relaxation, in eV, and then these last iterations.

```
   1 F= -.24565686E+04 E0= -.24565679E+04  d E =-.142643E-02
   1 F= -.24586422E+04 E0= -.24586422E+04  d E =-.245864E+04
   2 F= -.24593402E+04 E0= -.24593402E+04  d E =-.245934E+04
   3 F= -.24592834E+04 E0= -.24592834E+04  d E =-.245928E+04
   4 F= -.24597210E+04 E0= -.24597210E+04  d E =-.245972E+04
   5 F= -.24596562E+04 E0= -.24596562E+04  d E =-.245966E+04
   6 F= -.24598295E+04 E0= -.24598295E+04  d E =-.245983E+04
   7 F= -.24598521E+04 E0= -.24598521E+04  d E =-.245985E+04
   8 F= -.24599080E+04 E0= -.24599080E+04  d E =-.245991E+04
   9 F= -.24599452E+04 E0= -.24599452E+04  d E =-.245995E+04
  10 F= -.24600257E+04 E0= -.24600257E+04  d E =-.246003E+04
  11 F= -.24601164E+04 E0= -.24601164E+04  d E =-.246012E+04
  12 F= -.24601704E+04 E0= -.24601704E+04  d E =-.246017E+04
  13 F= -.24602208E+04 E0= -.24602208E+04  d E =-.246022E+04
  14 F= -.24602645E+04 E0= -.24602645E+04  d E =-.246026E+04
  15 F= -.24602902E+04 E0= -.24602902E+04  d E =-.246029E+04
  16 F= -.24603204E+04 E0= -.24603204E+04  d E =-.246032E+04
  17 F= -.24603321E+04 E0= -.24603321E+04  d E =-.246033E+04
  18 F= -.24603407E+04 E0= -.24603407E+04  d E =-.246034E+04
  19 F= -.24603475E+04 E0= -.24603475E+04  d E =-.246035E+04
  20 F= -.24603537E+04 E0= -.24603537E+04  d E =-.246035E+04
  21 F= -.24603556E+04 E0= -.24603556E+04  d E =-.246036E+04
  22 F= -.24602854E+04 E0= -.24602854E+04  d E =-.246029E+04
  23 F= -.24603554E+04 E0= -.24603554E+04  d E =-.246036E+04
  24 F= -.24603562E+04 E0= -.24603562E+04  d E =-.246036E+04
  25 F= -.24603573E+04 E0= -.24603573E+04  d E =-.246036E+04
  26 F= -.24603500E+04 E0= -.24603500E+04  d E =-.246035E+04
  27 F= -.24603610E+04 E0= -.24603610E+04  d E =-.246036E+04
  28 F= -.24603574E+04 E0= -.24603574E+04  d E =-.246036E+04
   1 F= -.24603580E+04 E0= -.24603580E+04  d E =-.799806E-29

       N       E                     dE             d eps       ncg     rms          rms(c)
DAV:   1    -0.246035803513E+04   -0.24604E+04   -0.49260E-05   608   0.176E-02    0.294E-02
DAV:   2    -0.246035803729E+04   -0.21583E-05   -0.20924E-05   608   0.130E-02    0.101E-02
DAV:   3    -0.246035803853E+04   -0.12373E-05   -0.11053E-05   608   0.751E-03
   1 F= -.24603580E+04 E0= -.24603580E+04  d E =-.799806E-29

  free  energy   TOTEN  =     -2460.35803853 eV
  energy  without entropy=    -2460.35803853  energy(sigma->0) =    -2460.35803853
```

At this charge every ion could keep its nominal one. It started from the perfect crystal's positions, slightly shaken. In 30 steps F fell by 3.79 eV, E0 ended at −2460.3580 eV, and the largest force ended at 0.074 eV/Å. Its electrons are even in number, and this run had no unpaired spins.

Its atoms are O 1 to 72, Zn 73 to 88, Ce 89 to 113 and Tl 114 to 128. These are the relaxed atoms nearest to the defect, and any others that moved far.

| Atom | From the defect (Å) | Offset x, y, z (Å) | Moved (Å) |
|---|---|---|---|
| Ce101 (the defect's) | 0.00 | 0.00 0.00 0.00 | 0.38 |
| O2 | 2.12 | 1.61 0.07 −1.37 | 0.16 |
| O35 | 2.15 | −0.20 −1.83 −1.11 | 0.29 |
| O13 | 2.26 | −0.13 2.04 −0.95 | 0.25 |
| O55 | 2.34 | −2.21 0.24 −0.74 | 1.21 |
| O36 | 2.40 | 1.97 −0.67 1.20 | 0.71 |
| Zn79 | 3.28 | 3.27 −0.14 −0.22 | 0.13 |
| Tl117 | 3.43 | 1.51 2.30 2.06 | 0.17 |
| Tl123 | 3.55 | −2.32 2.43 1.16 | 0.26 |
| Tl120 | 3.59 | −1.60 −2.29 2.25 | 0.10 |
| Zn88 | 3.66 | 1.87 −2.48 1.95 | 0.24 |
| Ce93 | 3.71 | 1.76 1.99 −2.59 | 0.14 |
| Ce98 | 3.71 | 1.75 −2.00 −2.59 | 0.10 |
| Ce105 | 3.75 | −2.06 1.91 −2.49 | 0.10 |
| Zn87 | 4.04 | −4.02 −0.34 −0.21 | 0.38 |
| O56 | 4.48 | −2.62 3.48 −1.06 | 0.46 |
| O19 | 4.55 | 4.27 1.40 −0.74 | 0.50 |
| Tl114 | 4.76 | 3.59 −0.13 3.13 | 0.41 |
| O38 | 5.80 | −5.66 0.17 −1.25 | 0.35 |

VASP's levels round the last filled one were these, in eV.

```
 k-point     1 :       0.2300   -0.2300    0.2080
  band No.  band energies     occupation
    553       3.7864      2.00000
    554       3.9010      2.00000
    555       4.0035      2.00000
    556       4.1197      2.00000
    557       4.2281      2.00000
    558       4.3015      2.00000
    559       5.1738      0.00000
    560       5.2198      0.00000
    561       5.2636      0.00000
    562       5.2782      0.00000
    563       5.3231      0.00000
    564       5.3334      0.00000
```

The mean potential at the atoms differs from the perfect cell's so that −0.007 eV is added to each, and the perfect cell's highest filled level, 4.232 eV, is taken away. The shares are from VASP's projections on the atoms.

| Band | Level (eV) | Filling | Atoms spanned | Largest shares |
|---|---|---|---|---|
| 558 | 0.06 | 1.00 | 15.9 | Tl125 15%, O37 11%, O61 10% |
| 559 | 0.94 | 0.00 | 1.2 | Ce101 89% |
| 560 | 0.98 | 0.00 | 1.3 | Ce101 87%, Ce98 5% |

VASP's potentials at the atoms were these, in eV.

```
       1 -73.2666       2 -74.1156       3 -73.4476       4 -73.2504       5 -73.3800
       6 -73.3758       7 -73.1466       8 -73.5724       9 -73.5307      10 -73.5166
      11 -73.6095      12 -73.6621      13 -73.7429      14 -73.7313      15 -73.4916
      16 -73.5082      17 -73.5656      18 -73.4791      19 -73.2870      20 -73.3732
      21 -73.2734      22 -73.2810      23 -73.2199      24 -73.2232      25 -73.4303
      26 -73.5778      27 -73.5362      28 -73.3925      29 -73.5310      30 -73.3965
      31 -73.7476      32 -73.6218      33 -73.6801      34 -73.3922      35 -73.8316
      36 -73.6052      37 -73.3054      38 -73.3598      39 -73.6356      40 -73.2854
      41 -73.3423      42 -73.3312      43 -73.1688      44 -73.5903      45 -73.5134
      46 -73.4738      47 -73.5660      48 -73.6108      49 -73.2937      50 -73.6806
      51 -73.4949      52 -73.4820      53 -73.4285      54 -73.4078      55 -73.6548
      56 -73.5212      57 -73.1872      58 -73.3073      59 -73.2516      60 -73.2107
      61 -73.3145      62 -73.4856      63 -73.6193      64 -73.4089      65 -73.6518
      66 -73.5564      67 -73.7153      68 -73.5552      69 -73.5682      70 -73.3824
      71 -73.5623      72 -73.0751      73 -38.1034      74 -38.2026      75 -38.5984
      76 -38.2898      77 -38.3795      78 -38.1899      79 -38.5707      80 -38.2492
      81 -38.1644      82 -38.1983      83 -38.3725      84 -38.3127      85 -38.4588
      86 -38.2121      87 -38.2862      88 -38.4419      89 -85.3418      90 -85.3562
      91 -85.0488      92 -85.1224      93 -85.2694      94 -85.3446      95 -85.3150
      96 -85.2489      97 -85.0228      98 -85.4150      99 -85.3799     100 -84.7208
     101 -85.5617     102 -85.2729     103 -85.3709     104 -85.0620     105 -85.2466
     106 -85.1165     107 -85.3596     108 -85.3300     109 -85.2501     110 -84.9718
     111 -85.3904     112 -85.3011     113 -84.7192     114 -90.3099     115 -89.9644
     116 -89.5836     117 -89.5754     118 -89.3416     119 -89.9253     120 -89.9267
     121 -89.5281     122 -89.8830     123 -90.3399     124 -89.5500     125 -89.4196
     126 -89.3166     127 -89.8816     128 -89.8061
```

The point-charge model gives +0.538 eV for the images. Beyond 5.49 Å the 86 far atoms' potentials differ from the model's by +0.014 V, with a scatter of 0.071 V. So E_corr = 0.538 − (+3)(0.014) = +0.494 eV.

E_defect − E_perfect = −2460.3580 − (−2460.9688) = 0.611 eV.

With the second sampling of k the same atoms gave this.

```
   1 F= -.24602691E+04 E0= -.24602691E+04  d E =-.440415E-24
```

There the difference is −2460.2691 − (−2460.9012) = 0.632 eV. The error bar is √(0.021² + 0.213² + 0.009²), which is rounded to 0.22 eV.

Against the pure elements, with E_F = 0, E_f = 0.611 + (0.494) − (−30.598) + (−52.815) + (+3)(4.198) = −8.52 ± 0.22 eV. It becomes −8.52 − (−8.79) + (−0.31) = −0.04 eV when O-rich and −8.52 − (−7.17) + (0.10) = −1.25 eV when O-poor.

##### Charge +2

VASP printed this energy after each step of the relaxation, in eV, and then these last iterations.

```
   1 F= -.24519518E+04 E0= -.24519518E+04  d E =-.120345E-32  mag=     1.0000
   1 F= -.24540201E+04 E0= -.24540201E+04  d E =-.245402E+04  mag=     1.0000
   2 F= -.24542219E+04 E0= -.24542179E+04  d E =-.245422E+04  mag=     1.0000
   3 F= -.24544937E+04 E0= -.24544919E+04  d E =-.245449E+04  mag=     1.0000
   4 F= -.24545437E+04 E0= -.24545423E+04  d E =-.245454E+04  mag=     0.9999
   5 F= -.24546346E+04 E0= -.24546305E+04  d E =-.245463E+04  mag=     0.9986
   6 F= -.24540896E+04 E0= -.24540844E+04  d E =-.245409E+04  mag=     1.0000
   7 F= -.24546765E+04 E0= -.24546723E+04  d E =-.245468E+04  mag=     1.0000
   8 F= -.24546479E+04 E0= -.24546437E+04  d E =-.245465E+04  mag=     1.0000
   9 F= -.24547184E+04 E0= -.24547145E+04  d E =-.245472E+04  mag=     1.0000
  10 F= -.24547710E+04 E0= -.24547669E+04  d E =-.245477E+04  mag=     1.0000
  11 F= -.24547512E+04 E0= -.24547471E+04  d E =-.245475E+04  mag=     1.0000
   1 F= -.24548257E+04 E0= -.24548220E+04  d E =-.758202E-02  mag=     1.0000
   1 F= -.24548085E+04 E0= -.24548064E+04  d E =-.415562E-02  mag=     1.0000
   1 F= -.24548861E+04 E0= -.24548859E+04  d E =-.357777E-03  mag=     0.9998
   1 F= -.24549679E+04 E0= -.24549665E+04  d E =-.263812E-02  mag=     0.9998
   1 F= -.24549646E+04 E0= -.24549641E+04  d E =-.101605E-02  mag=     0.9998
   1 F= -.24549656E+04 E0= -.24549650E+04  d E =-.245497E+04  mag=     0.9999
   2 F= -.24548714E+04 E0= -.24548711E+04  d E =-.245487E+04  mag=     1.0000
   3 F= -.24550141E+04 E0= -.24550132E+04  d E =-.245501E+04  mag=     0.9989
   4 F= -.24550110E+04 E0= -.24550104E+04  d E =-.245501E+04  mag=     0.9999
   5 F= -.24550304E+04 E0= -.24550299E+04  d E =-.245503E+04  mag=     0.9999
   6 F= -.24550447E+04 E0= -.24550436E+04  d E =-.245504E+04  mag=     0.9995
   7 F= -.24550618E+04 E0= -.24550605E+04  d E =-.245506E+04  mag=     0.9999
   8 F= -.24550765E+04 E0= -.24550751E+04  d E =-.245508E+04  mag=     0.9999
   9 F= -.24548228E+04 E0= -.24548212E+04  d E =-.245482E+04  mag=     1.0000
  10 F= -.24550576E+04 E0= -.24550561E+04  d E =-.245506E+04  mag=     1.0000
  11 F= -.24549050E+04 E0= -.24549033E+04  d E =-.245491E+04  mag=     1.0000
  12 F= -.24550401E+04 E0= -.24550381E+04  d E =-.245504E+04  mag=     1.0000
  13 F= -.24550402E+04 E0= -.24550378E+04  d E =-.245504E+04  mag=     1.0000
  14 F= -.24550241E+04 E0= -.24550225E+04  d E =-.245502E+04  mag=     1.0000
  15 F= -.24550616E+04 E0= -.24550600E+04  d E =-.245506E+04  mag=     0.9998
   1 F= -.24550694E+04 E0= -.24550682E+04  d E =-.227993E-02  mag=     1.0000

       N       E                     dE             d eps       ncg     rms          rms(c)
DAV:   1    -0.245508700095E+04   -0.24551E+04   -0.17729E-01  2520   0.316E-01    0.397E+00
DAV:   2    -0.245506896619E+04    0.18035E-01   -0.61458E-02  1725   0.183E-01    0.156E+00
DAV:   3    -0.245506936278E+04   -0.39659E-03   -0.82136E-03  1440   0.871E-02
   1 F= -.24550694E+04 E0= -.24550682E+04  d E =-.227993E-02  mag=     1.0000

  free  energy   TOTEN  =     -2455.06936278 eV
  energy  without entropy=    -2455.06708285  energy(sigma->0) =    -2455.06822282
```

It started from the perfect crystal's positions, with the bonds round one or two ions bent to hold the extra charge, slightly shaken. In 33 steps F fell by 3.12 eV, E0 ended at −2455.0682 eV, and the largest force ended at 0.378 eV/Å. The cell's moment is 1.00 μB.

Its atoms are O 1 to 72, Zn 73 to 88, Ce 89 to 113 and Tl 114 to 128. These are the relaxed atoms nearest to the defect, and any others that moved far or hold much spin, with the moments that VASP found in their spheres.

| Atom | From the defect (Å) | Offset x, y, z (Å) | Moved (Å) | Moment (μB) |
|---|---|---|---|---|
| Ce101 (the defect's) | 0.00 | 0.00 0.00 0.00 | 0.33 | 0.50 |
| O2 | 2.16 | 1.64 0.10 −1.41 | 0.14 | −0.02 |
| O35 | 2.21 | −0.17 −1.86 −1.18 | 0.21 | −0.01 |
| O13 | 2.33 | −0.13 2.11 −0.99 | 0.24 | −0.01 |
| O55 | 2.36 | −2.21 0.26 −0.80 | 1.23 | −0.01 |
| O36 | 2.49 | 2.07 −0.66 1.22 | 0.59 | −0.01 |
| Zn79 | 3.29 | 3.28 −0.11 −0.24 | 0.11 | 0.00 |
| Tl117 | 3.44 | 1.50 2.35 2.02 | 0.17 | 0.00 |
| Tl123 | 3.55 | −2.28 2.48 1.11 | 0.23 | 0.00 |
| Tl120 | 3.59 | −1.59 −2.34 2.22 | 0.07 | 0.00 |
| Zn88 | 3.66 | 1.89 −2.47 1.92 | 0.22 | 0.00 |
| Ce98 | 3.71 | 1.75 −1.95 −2.63 | 0.10 | 0.21 |
| Ce93 | 3.73 | 1.74 2.03 −2.60 | 0.11 | 0.04 |
| Ce105 | 3.78 | −2.04 1.95 −2.51 | 0.12 | 0.03 |
| Zn87 | 4.04 | −4.02 −0.30 −0.25 | 0.39 | 0.00 |
| O56 | 4.51 | −2.63 3.50 −1.09 | 0.49 | 0.00 |
| O19 | 4.55 | 4.23 1.46 −0.79 | 0.53 | 0.00 |
| Tl114 | 4.75 | 3.58 −0.09 3.13 | 0.39 | 0.00 |
| O38 | 5.80 | −5.65 0.23 −1.27 | 0.37 | 0.00 |

VASP's levels round the last filled one were these, in eV.

```
 spin component 1
 k-point     1 :       0.2300   -0.2300    0.2080
  band No.  band energies     occupation
    554       3.9017      1.00000
    555       3.9982      1.00000
    556       4.1132      1.00000
    557       4.2192      1.00000
    558       4.3128      1.00000
    559       5.3146      0.96333
    560       5.3654      0.03634
    561       5.3883      0.00032
    562       5.4007      0.00001
    563       5.4026      0.00000
    564       5.4111      0.00000
    565       5.4236      0.00000
 spin component 2
 k-point     1 :       0.2300   -0.2300    0.2080
  band No.  band energies     occupation
    553       3.7735      1.00000
    554       3.9022      1.00000
    555       4.0020      1.00000
    556       4.1139      1.00000
    557       4.2217      1.00000
    558       4.3129      1.00000
    559       5.4026      0.00000
    560       5.4212      0.00000
    561       5.4287      0.00000
    562       5.4366      0.00000
    563       5.4455      0.00000
    564       5.4562      0.00000
```

The mean potential at the atoms differs from the perfect cell's so that −0.033 eV is added to each, and the perfect cell's highest filled level, 4.232 eV, is taken away. The shares are from VASP's projections on the atoms.

| Spin | Band | Level (eV) | Filling | Atoms spanned | Largest shares |
|---|---|---|---|---|---|
| up | 559 | 1.05 | 0.96 | 3.5 | Ce101 48%, Ce98 20%, Ce103 7% |
| up | 560 | 1.10 | 0.04 | 11 | Ce103 20%, Ce101 12%, Ce108 9% |
| down | 558 | 0.05 | 1.00 | 15.5 | Tl125 16%, O37 11%, O61 9% |
| down | 559 | 1.14 | 0.00 | 11.4 | Ce107 16%, Ce95 12%, Ce111 12% |

The orbital that holds the electron, or part of it, spans 3.5 atoms and lies near the conduction band's edge, so the electron has gone to the band. From this start the defect doesn't localise that carrier, so this isn't counted as a charge state of its own. The carrier is taken as free, which leaves out any weaker binding.

##### Charge +1

VASP printed this energy after each step of the relaxation, in eV, and then these last iterations.

```
   1 F= -.24461800E+04 E0= -.24461795E+04  d E =-.876845E-03  mag=     2.0000
   1 F= -.24486253E+04 E0= -.24486243E+04  d E =-.182969E-02  mag=     2.0000
   1 F= -.24489894E+04 E0= -.24489841E+04  d E =-.105283E-01  mag=     2.0000
   1 F= -.24489583E+04 E0= -.24489567E+04  d E =-.320598E-02  mag=     2.0000
   1 F= -.24491234E+04 E0= -.24491229E+04  d E =-.244912E+04  mag=     2.0000
   2 F= -.24492423E+04 E0= -.24492417E+04  d E =-.244924E+04  mag=     2.0000
   3 F= -.24492777E+04 E0= -.24492762E+04  d E =-.244928E+04  mag=     2.0000
   4 F= -.24493845E+04 E0= -.24493831E+04  d E =-.244938E+04  mag=     2.0000
   5 F= -.24494055E+04 E0= -.24494038E+04  d E =-.244941E+04  mag=     2.0000
   6 F= -.24494009E+04 E0= -.24493980E+04  d E =-.244940E+04  mag=     2.0000
   7 F= -.24493877E+04 E0= -.24493841E+04  d E =-.244939E+04  mag=     2.0000
   8 F= -.24495288E+04 E0= -.24495266E+04  d E =-.244953E+04  mag=     2.0000
   9 F= -.24495776E+04 E0= -.24495758E+04  d E =-.244958E+04  mag=     2.0000
  10 F= -.24496340E+04 E0= -.24496322E+04  d E =-.244963E+04  mag=     2.0000
  11 F= -.24496485E+04 E0= -.24496467E+04  d E =-.244965E+04  mag=     2.0000
  12 F= -.24496345E+04 E0= -.24496319E+04  d E =-.244963E+04  mag=     2.0000
  13 F= -.24489197E+04 E0= -.24489142E+04  d E =-.244892E+04  mag=     2.0000
  14 F= -.24496088E+04 E0= -.24496052E+04  d E =-.244961E+04  mag=     2.0000
  15 F= -.24496297E+04 E0= -.24496267E+04  d E =-.244963E+04  mag=     2.0000
  16 F= -.24496126E+04 E0= -.24496099E+04  d E =-.244961E+04  mag=     2.0000
  17 F= -.24495363E+04 E0= -.24495334E+04  d E =-.244954E+04  mag=     2.0000
  18 F= -.24496474E+04 E0= -.24496440E+04  d E =-.244965E+04  mag=     2.0000
   1 F= -.24496725E+04 E0= -.24496701E+04  d E =-.490416E-02  mag=     2.0000
   1 F= -.24494140E+04 E0= -.24494123E+04  d E =-.346520E-02  mag=     2.0000
   1 F= -.24495874E+04 E0= -.24495854E+04  d E =-.386432E-02  mag=     2.0000
   1 F= -.24496338E+04 E0= -.24496322E+04  d E =-.303061E-02  mag=     2.0000
   1 F= -.24496460E+04 E0= -.24496436E+04  d E =-.495192E-02  mag=     2.0000
   1 F= -.24486633E+04 E0= -.24486597E+04  d E =-.724777E-02  mag=     2.0000
   1 F= -.24496338E+04 E0= -.24496309E+04  d E =-.560397E-02  mag=     2.0000
   1 F= -.24495471E+04 E0= -.24495453E+04  d E =-.363373E-02  mag=     2.0000

       N       E                     dE             d eps       ncg     rms          rms(c)
DAV:   1    -0.244954927038E+04   -0.24495E+04   -0.55014E-02  2565   0.190E-01    0.150E+00
DAV:   2    -0.244954707341E+04    0.21970E-02   -0.11857E-02  1575   0.149E-01    0.666E-01
DAV:   3    -0.244954706986E+04    0.35522E-05   -0.18409E-03  1350   0.684E-02
   1 F= -.24495471E+04 E0= -.24495453E+04  d E =-.363373E-02  mag=     2.0000

  free  energy   TOTEN  =     -2449.54706986 eV
  energy  without entropy=    -2449.54343613  energy(sigma->0) =    -2449.54525299
```

It started from the perfect crystal's positions, with the bonds round one or two ions bent to hold the extra charge, slightly shaken. In 30 steps F fell by 3.37 eV, E0 ended at −2449.5453 eV, and the largest force ended at 0.608 eV/Å. The relaxation hadn't ended, with about 0.13 eV still to gain, so the energy is an upper bound. The cell's moment is 2.00 μB.

Its atoms are O 1 to 72, Zn 73 to 88, Ce 89 to 113 and Tl 114 to 128. These are the relaxed atoms nearest to the defect, and any others that moved far or hold much spin, with the moments that VASP found in their spheres.

| Atom | From the defect (Å) | Offset x, y, z (Å) | Moved (Å) | Moment (μB) |
|---|---|---|---|---|
| Ce101 (the defect's) | 0.00 | 0.00 0.00 0.00 | 0.35 | 0.61 |
| O2 | 2.15 | 1.66 0.12 −1.36 | 0.08 | −0.02 |
| O35 | 2.20 | −0.22 −1.86 −1.17 | 0.22 | −0.02 |
| O13 | 2.31 | −0.16 2.09 −0.99 | 0.22 | −0.01 |
| O55 | 2.36 | −2.26 0.33 −0.62 | 1.16 | −0.01 |
| O36 | 2.52 | 2.08 −0.62 1.28 | 0.54 | 0.00 |
| Zn79 | 3.31 | 3.30 −0.15 −0.19 | 0.05 | 0.00 |
| Tl117 | 3.43 | 1.49 2.35 2.02 | 0.15 | 0.00 |
| Tl123 | 3.54 | −2.32 2.40 1.17 | 0.20 | 0.00 |
| Tl120 | 3.61 | −1.65 −2.27 2.27 | 0.12 | 0.00 |
| Zn88 | 3.66 | 1.91 −2.44 1.95 | 0.16 | 0.00 |
| Ce98 | 3.66 | 1.72 −1.94 −2.59 | 0.07 | 0.27 |
| Ce93 | 3.68 | 1.69 2.00 −2.59 | 0.10 | 0.04 |
| O54 | 3.69 | 0.23 −3.37 1.49 | 0.16 | 0.00 |
| Zn87 | 4.09 | −4.08 −0.27 −0.18 | 0.34 | 0.00 |
| O56 | 4.47 | −2.57 3.52 −0.98 | 0.43 | 0.00 |
| Tl114 | 4.82 | 3.62 −0.06 3.19 | 0.33 | 0.00 |
| O38 | 5.85 | −5.72 0.23 −1.21 | 0.34 | 0.00 |
| Ce109 | 6.54 | −4.09 −0.01 −5.11 | 0.01 | 0.13 |
| Ce90 | 6.55 | −0.21 3.90 −5.26 | 0.03 | 0.15 |
| Ce108 | 7.43 | 3.63 −3.86 −5.21 | 0.02 | 0.15 |
| Ce107 | 8.82 | −3.39 0.05 8.14 | 0.02 | 0.38 |

VASP's levels round the last filled one were these, in eV.

```
 spin component 1
 k-point     1 :       0.2300   -0.2300    0.2080
  band No.  band energies     occupation
    555       3.9996      1.00000
    556       4.0972      1.00000
    557       4.2097      1.00000
    558       4.3006      1.00000
    559       5.3330      0.99796
    560       5.3520      0.93704
    561       5.3951      0.06500
    562       5.4451      0.00000
    563       5.4524      0.00000
    564       5.4597      0.00000
    565       5.4711      0.00000
    566       5.4799      0.00000
 spin component 2
 k-point     1 :       0.2300   -0.2300    0.2080
  band No.  band energies     occupation
    553       3.7886      1.00000
    554       3.9057      1.00000
    555       4.0030      1.00000
    556       4.0980      1.00000
    557       4.2130      1.00000
    558       4.3006      1.00000
    559       5.5110      0.00000
    560       5.5174      0.00000
    561       5.5330      0.00000
    562       5.5382      0.00000
    563       5.5476      0.00000
    564       5.5558      0.00000
```

The mean potential at the atoms differs from the perfect cell's so that −0.066 eV is added to each, and the perfect cell's highest filled level, 4.232 eV, is taken away. The shares are from VASP's projections on the atoms.

| Spin | Band | Level (eV) | Filling | Atoms spanned | Largest shares |
|---|---|---|---|---|---|
| up | 560 | 1.05 | 0.94 | 6.6 | Ce107 33%, Ce90 11%, Ce109 11% |
| up | 561 | 1.10 | 0.06 | 5.8 | Ce107 33%, Ce108 21%, Ce90 10% |
| down | 558 | 0.00 | 1.00 | 16.2 | Tl125 15%, O37 11%, O61 10% |
| down | 559 | 1.21 | 0.00 | 10 | Ce94 19%, Ce96 13%, Ce111 11% |

The orbital that holds the electron, or part of it, spans 6.6 atoms and lies near the conduction band's edge, so the electron has gone to the band. From this start the defect doesn't localise that carrier, so this isn't counted as a charge state of its own. The carrier is taken as free, which leaves out any weaker binding.

##### Charge 0

VASP printed this energy after each step of the relaxation, in eV, and then these last iterations.

```
   1 F= -.24429243E+04 E0= -.24429201E+04  d E =-.832433E-02  mag=     3.0000
   1 F= -.24439549E+04 E0= -.24439494E+04  d E =-.110534E-01  mag=     3.0000
   1 F= -.24439489E+04 E0= -.24439451E+04  d E =-.758481E-02  mag=     3.0000
   1 F= -.24440297E+04 E0= -.24440261E+04  d E =-.244403E+04  mag=     3.0000
   2 F= -.24441819E+04 E0= -.24441776E+04  d E =-.244418E+04  mag=     3.0000
   3 F= -.24441572E+04 E0= -.24441527E+04  d E =-.244416E+04  mag=     3.0000
   4 F= -.24416656E+04 E0= -.24416608E+04  d E =-.244167E+04  mag=     3.0000
   5 F= -.24440543E+04 E0= -.24440502E+04  d E =-.244405E+04  mag=     3.0000
   6 F= -.24441770E+04 E0= -.24441727E+04  d E =-.244418E+04  mag=     3.0000
   7 F= -.24442041E+04 E0= -.24442000E+04  d E =-.244420E+04  mag=     3.0000
   8 F= -.24442020E+04 E0= -.24441976E+04  d E =-.244420E+04  mag=     3.0000
   9 F= -.24426682E+04 E0= -.24426621E+04  d E =-.244267E+04  mag=     3.0000
  10 F= -.24441696E+04 E0= -.24441638E+04  d E =-.244417E+04  mag=     3.0000
  11 F= -.24442109E+04 E0= -.24442058E+04  d E =-.244421E+04  mag=     3.0000
  12 F= -.24442139E+04 E0= -.24442084E+04  d E =-.244421E+04  mag=     3.0000
  13 F= -.24441939E+04 E0= -.24441878E+04  d E =-.244419E+04  mag=     3.0000
  14 F= -.24440689E+04 E0= -.24440630E+04  d E =-.244407E+04  mag=     3.0000
  15 F= -.24441721E+04 E0= -.24441666E+04  d E =-.244417E+04  mag=     3.0000
  16 F= -.24440888E+04 E0= -.24440836E+04  d E =-.244409E+04  mag=     3.0000
  17 F= -.24442580E+04 E0= -.24442527E+04  d E =-.244426E+04  mag=     3.0000
  18 F= -.24442475E+04 E0= -.24442425E+04  d E =-.244425E+04  mag=     3.0000
  19 F= -.24441891E+04 E0= -.24441845E+04  d E =-.244419E+04  mag=     3.0000
  20 F= -.24407483E+04 E0= -.24407430E+04  d E =-.244075E+04  mag=     3.0000
  21 F= -.24441030E+04 E0= -.24440975E+04  d E =-.244410E+04  mag=     3.0000
  22 F= -.24442187E+04 E0= -.24442133E+04  d E =-.244422E+04  mag=     3.0000
  23 F= -.24441941E+04 E0= -.24441885E+04  d E =-.244419E+04  mag=     3.0000
  24 F= -.24442497E+04 E0= -.24442444E+04  d E =-.244425E+04  mag=     3.0000
   1 F= -.24442595E+04 E0= -.24442542E+04  d E =-.104483E-01  mag=     3.0000

       N       E                     dE             d eps       ncg     rms          rms(c)
DAV:   1    -0.244427335732E+04   -0.24443E+04   -0.15689E-01  2100   0.217E-01    0.552E+00
DAV:   2    -0.244425606808E+04    0.17289E-01   -0.27427E-01  1965   0.230E-01    0.143E+00
DAV:   3    -0.244425941359E+04   -0.33455E-02   -0.15712E-02  1605   0.137E-01    0.513E-01
DAV:   4    -0.244425947207E+04   -0.58481E-04   -0.13203E-03  1350   0.673E-02
   1 F= -.24442595E+04 E0= -.24442542E+04  d E =-.104483E-01  mag=     3.0000

  free  energy   TOTEN  =     -2444.25947207 eV
  energy  without entropy=    -2444.24902375  energy(sigma->0) =    -2444.25424791
```

It started from PET-OMat's structure, with the bonds round one or two ions bent to hold the extra charge, slightly shaken. In 28 steps F fell by 1.34 eV, E0 ended at −2444.2542 eV, and the largest force ended at 0.205 eV/Å. The cell's moment is 3.00 μB.

Its atoms are O 1 to 72, Zn 73 to 88, Ce 89 to 113 and Tl 114 to 128. These are the relaxed atoms nearest to the defect, and any others that moved far or hold much spin, with the moments that VASP found in their spheres.

| Atom | From the defect (Å) | Offset x, y, z (Å) | Moved (Å) | Moment (μB) |
|---|---|---|---|---|
| Ce101 (the defect's) | 0.00 | 0.00 0.00 0.00 | 0.34 | 0.73 |
| O2 | 2.17 | 1.67 0.10 −1.38 | 0.09 | −0.02 |
| O35 | 2.21 | −0.22 −1.86 −1.18 | 0.25 | −0.02 |
| O13 | 2.36 | −0.15 2.11 −1.05 | 0.16 | −0.01 |
| O55 | 2.44 | −2.30 0.36 −0.75 | 1.07 | −0.01 |
| O36 | 2.55 | 2.10 −0.69 1.27 | 0.54 | −0.01 |
| Zn79 | 3.31 | 3.30 −0.16 −0.21 | 0.08 | 0.00 |
| Tl117 | 3.44 | 1.55 2.33 2.00 | 0.14 | 0.00 |
| Tl123 | 3.46 | −2.27 2.39 1.03 | 0.21 | 0.00 |
| Tl120 | 3.61 | −1.61 −2.33 2.24 | 0.10 | 0.00 |
| Zn88 | 3.69 | 1.89 −2.51 1.93 | 0.21 | 0.00 |
| Ce98 | 3.71 | 1.74 −1.98 −2.61 | 0.08 | 0.30 |
| Ce93 | 3.72 | 1.73 1.98 −2.63 | 0.13 | 0.07 |
| O54 | 3.79 | 0.24 −3.49 1.47 | 0.22 | 0.00 |
| Ce112 | 3.90 | −2.13 −2.03 −2.55 | 0.06 | 0.12 |
| Zn87 | 4.09 | −4.07 −0.32 −0.25 | 0.33 | 0.00 |
| O56 | 4.52 | −2.64 3.50 −1.11 | 0.45 | −0.01 |
| O19 | 4.62 | 4.36 1.32 −0.75 | 0.37 | 0.00 |
| Tl114 | 4.81 | 3.65 −0.20 3.13 | 0.32 | 0.00 |
| Ce89 | 5.25 | −0.16 −0.05 −5.25 | 0.04 | 0.11 |
| Ce99 | 6.54 | 5.64 −2.11 −2.55 | 0.03 | 0.25 |
| Ce90 | 6.59 | −0.16 3.89 −5.31 | 0.02 | 0.11 |
| Ce103 | 6.59 | −0.19 −3.91 −5.30 | 0.02 | 0.17 |
| Ce111 | 6.62 | 1.79 5.83 −2.58 | 0.05 | 0.21 |
| Ce108 | 7.47 | 3.65 −3.91 −5.21 | 0.02 | 0.12 |
| Ce95 | 7.50 | 3.67 3.90 −5.25 | 0.04 | 0.12 |
| Ce94 | 8.40 | 1.77 −1.96 −7.97 | 0.01 | 0.32 |
| Ce107 | 8.78 | −3.36 0.02 8.11 | 0.01 | 0.31 |

VASP's levels round the last filled one were these, in eV.

```
 spin component 1
 k-point     1 :       0.2300   -0.2300    0.2080
  band No.  band energies     occupation
    556       4.0899      1.00000
    557       4.1513      1.00000
    558       4.2763      1.00000
    559       5.4438      0.99997
    560       5.4678      0.99053
    561       5.4910      0.76005
    562       5.5141      0.17539
    563       5.5216      0.07156
    564       5.5407      0.00249
    565       5.5636      0.00000
    566       5.5748      0.00000
    567       5.6069      0.00000
 spin component 2
 k-point     1 :       0.2300   -0.2300    0.2080
  band No.  band energies     occupation
    553       3.7595      1.00000
    554       3.8744      1.00000
    555       3.9489      1.00000
    556       4.0907      1.00000
    557       4.1530      1.00000
    558       4.2763      1.00000
    559       5.6776      0.00000
    560       5.6833      0.00000
    561       5.7055      0.00000
    562       5.7148      0.00000
    563       5.7259      0.00000
    564       5.7306      0.00000
```

The mean potential at the atoms differs from the perfect cell's so that −0.103 eV is added to each, and the perfect cell's highest filled level, 4.232 eV, is taken away. The shares are from VASP's projections on the atoms.

| Spin | Band | Level (eV) | Filling | Atoms spanned | Largest shares |
|---|---|---|---|---|---|
| up | 561 | 1.16 | 0.76 | 10.3 | Ce107 20%, Ce111 13%, Ce94 12% |
| up | 562 | 1.18 | 0.18 | 3.6 | Ce99 50%, Ce101 14%, Ce90 7% |
| down | 558 | −0.06 | 1.00 | 16.2 | Tl125 14%, O37 11%, O61 10% |
| down | 559 | 1.34 | 0.00 | 11.7 | Ce89 15%, Ce105 12%, Ce90 12% |

The orbital that holds the electron, or part of it, spans 3.6 atoms and lies near the conduction band's edge, so the electron has gone to the band. From this start the defect doesn't localise that carrier, so this isn't counted as a charge state of its own. The carrier is taken as free, which leaves out any weaker binding.

##### Its transition levels

Only charge +3 counts as a state of its own, so no level is found.

#### The Ce-on-Zn antisite, on site Zn5

##### Charge +2

VASP printed this energy after each step of the relaxation, in eV, and then these last iterations.

```
   1 F= -.24959903E+04 E0= -.24959903E+04  d E =-.132162E-48
   1 F= -.24985348E+04 E0= -.24985348E+04  d E =-.249853E+04
   2 F= -.24987698E+04 E0= -.24987698E+04  d E =-.249877E+04
   3 F= -.24988896E+04 E0= -.24988896E+04  d E =-.249889E+04
   4 F= -.24989289E+04 E0= -.24989289E+04  d E =-.249893E+04
   5 F= -.24989532E+04 E0= -.24989532E+04  d E =-.249895E+04
   6 F= -.24989629E+04 E0= -.24989629E+04  d E =-.249896E+04
   7 F= -.24989695E+04 E0= -.24989695E+04  d E =-.249897E+04
   8 F= -.24989693E+04 E0= -.24989693E+04  d E =-.249897E+04
   9 F= -.24989735E+04 E0= -.24989735E+04  d E =-.249897E+04
  10 F= -.24989642E+04 E0= -.24989642E+04  d E =-.249896E+04
  11 F= -.24989760E+04 E0= -.24989760E+04  d E =-.249898E+04
  12 F= -.24989775E+04 E0= -.24989775E+04  d E =-.249898E+04
  13 F= -.24989779E+04 E0= -.24989779E+04  d E =-.249898E+04
  14 F= -.24989775E+04 E0= -.24989775E+04  d E =-.249898E+04
  15 F= -.24989713E+04 E0= -.24989713E+04  d E =-.249897E+04
  16 F= -.24989824E+04 E0= -.24989824E+04  d E =-.249898E+04
  17 F= -.24989829E+04 E0= -.24989829E+04  d E =-.249898E+04
  18 F= -.24989798E+04 E0= -.24989798E+04  d E =-.249898E+04
  19 F= -.24989707E+04 E0= -.24989707E+04  d E =-.249897E+04
   1 F= -.24989713E+04 E0= -.24989713E+04  d E =-.731031E-26

       N       E                     dE             d eps       ncg     rms          rms(c)
DAV:   1    -0.249897124590E+04   -0.24990E+04   -0.97941E-05   632   0.244E-02    0.531E-02
DAV:   2    -0.249897124954E+04   -0.36439E-05   -0.34879E-05   608   0.156E-02    0.190E-02
DAV:   3    -0.249897125113E+04   -0.15882E-05   -0.18554E-05   608   0.101E-02
   1 F= -.24989713E+04 E0= -.24989713E+04  d E =-.731031E-26

  free  energy   TOTEN  =     -2498.97125113 eV
  energy  without entropy=    -2498.97125113  energy(sigma->0) =    -2498.97125113
```

At this charge every ion could keep its nominal one. It started from the perfect crystal's positions, slightly shaken. In 21 steps F fell by 2.98 eV, E0 ended at −2498.9713 eV, and the largest force ended at 0.088 eV/Å. Its electrons are even in number, and this run had no unpaired spins.

Its atoms are O 1 to 72, Zn 73 to 87, Ce 88 to 112 and Tl 113 to 128. These are the relaxed atoms nearest to the defect, and any others that moved far.

| Atom | From the defect (Å) | Offset x, y, z (Å) | Moved (Å) |
|---|---|---|---|
| Ce88 (the defect's) | 0.00 | 0.00 0.00 0.00 | 0.41 |
| O41 | 2.13 | −1.41 1.57 −0.27 | 0.40 |
| O25 | 2.16 | 1.46 −1.57 −0.27 | 0.16 |
| O7 | 2.16 | 0.80 0.66 1.90 | 0.22 |
| O3 | 2.30 | 1.63 1.51 −0.63 | 0.24 |
| O18 | 2.92 | −0.15 0.20 −2.91 | 0.26 |
| O58 | 2.92 | −1.87 −0.06 2.24 | 0.20 |
| O60 | 3.13 | 0.04 −2.07 2.34 | 0.13 |
| Zn73 | 3.13 | 2.10 1.96 1.25 | 0.08 |
| Zn81 | 3.19 | −2.21 1.76 1.48 | 0.17 |
| Tl126 | 3.33 | −2.12 −2.40 0.90 | 0.36 |
| Zn79 | 3.33 | 1.55 1.19 −2.70 | 0.07 |
| Zn77 | 3.34 | 1.81 −2.40 1.46 | 0.10 |
| Tl116 | 3.65 | 3.59 −0.31 −0.59 | 0.06 |
| Tl127 | 3.71 | −0.07 3.62 −0.81 | 0.31 |
| Tl117 | 3.79 | 1.30 −1.96 −2.97 | 0.37 |
| Tl128 | 3.87 | −2.28 1.43 −2.78 | 0.40 |

VASP's levels round the last filled one were these, in eV.

```
 k-point     1 :       0.2300   -0.2300    0.2080
  band No.  band energies     occupation
    554       3.8823      2.00000
    555       3.9885      2.00000
    556       4.0411      2.00000
    557       4.1626      2.00000
    558       4.2759      2.00000
    559       4.3413      2.00000
    560       5.4551      0.00000
    561       5.4793      0.00000
    562       5.4843      0.00000
    563       5.4917      0.00000
    564       5.5022      0.00000
    565       5.5072      0.00000
```

The mean potential at the atoms differs from the perfect cell's so that −0.121 eV is added to each, and the perfect cell's highest filled level, 4.232 eV, is taken away. The shares are from VASP's projections on the atoms.

| Band | Level (eV) | Filling | Atoms spanned | Largest shares |
|---|---|---|---|---|
| 559 | −0.01 | 1.00 | 17 | Tl125 13%, O37 12%, O54 8% |
| 560 | 1.10 | 0.00 | 9.3 | Ce106 24%, Ce90 11%, Ce95 10% |

VASP's potentials at the atoms were these, in eV.

```
       1 -73.1514       2 -73.2001       3 -73.7836       4 -73.3732       5 -73.2478
       6 -73.3026       7 -73.5610       8 -73.2451       9 -73.4981      10 -73.4031
      11 -73.4207      12 -73.3945      13 -73.0878      14 -73.5343      15 -73.5171
      16 -73.3787      17 -73.2690      18 -73.3852      19 -73.1137      20 -73.0808
      21 -73.2917      22 -73.2888      23 -73.2834      24 -73.2201      25 -73.7107
      26 -73.2246      27 -73.4916      28 -73.3273      29 -73.4848      30 -73.2103
      31 -73.5107      32 -73.3796      33 -73.5278      34 -73.3408      35 -73.3137
      36 -72.9926      37 -73.1281      38 -73.2513      39 -73.4220      40 -73.2649
      41 -73.7699      42 -73.4049      43 -73.1004      44 -73.2982      45 -73.5225
      46 -73.3829      47 -73.3931      48 -73.3879      49 -73.1061      50 -73.5580
      51 -73.4824      52 -73.4187      53 -73.2929      54 -73.2747      55 -73.1386
      56 -73.1051      57 -73.3979      58 -73.1799      59 -73.3524      60 -73.2582
      61 -73.1700      62 -73.2503      63 -73.5494      64 -73.3603      65 -73.4775
      66 -73.2520      67 -73.5317      68 -73.3742      69 -73.5901      70 -73.2988
      71 -73.2431      72 -73.2249      73 -38.3545      74 -38.2456      75 -38.4056
      76 -38.0866      77 -38.4006      78 -37.8413      79 -38.3092      80 -38.0999
      81 -38.3785      82 -38.2403      83 -38.0779      84 -38.3202      85 -38.1923
      86 -37.9615      87 -38.1526      88 -85.1890      89 -85.1887      90 -85.2478
      91 -85.0294      92 -84.7976      93 -84.9535      94 -85.2611      95 -85.2177
      96 -85.1423      97 -84.9489      98 -85.0953      99 -85.0031     100 -84.6462
     101 -85.1538     102 -85.2129     103 -85.1622     104 -84.8320     105 -84.9677
     106 -85.3106     107 -85.2085     108 -85.1745     109 -85.0663     110 -85.1373
     111 -85.0143     112 -84.8376     113 -89.4907     114 -89.9354     115 -89.7831
     116 -89.7307     117 -89.5125     118 -89.3327     119 -89.8676     120 -89.7314
     121 -89.4733     122 -90.1892     123 -89.7883     124 -89.5279     125 -89.3672
     126 -89.5849     127 -90.0656     128 -89.8971
```

The point-charge model gives +0.239 eV for the images. Beyond 5.49 Å the 88 far atoms' potentials differ from the model's by −0.107 V, with a scatter of 0.057 V. So E_corr = 0.239 − (+2)(−0.107) = +0.454 eV.

E_defect − E_perfect = −2498.9713 − (−2460.9688) = −38.002 eV.

With the second sampling of k the same atoms gave this.

```
   1 F= -.24989168E+04 E0= -.24989168E+04  d E =-.595075E-26
```

There the difference is −2498.9167 − (−2460.9012) = −38.016 eV. The error bar is √(0.013² + 0.114² + 0.018²), which is rounded to 0.12 eV.

Against the pure elements, with E_F = 0, E_f = −38.002 + (0.454) − (−30.598) + (−8.562) + (+2)(4.198) = −7.12 ± 0.12 eV. It becomes −7.12 − (−8.79) + (−1.98) = −0.31 eV when O-rich and −7.12 − (−7.17) + (−1.17) = −1.12 eV when O-poor.

#### The Tl vacancy, on site Tl7

##### Charge +1, from the atoms of charge 0

VASP printed this energy after each step of the relaxation, in eV, and then these last iterations.

```
   1 F= -.24109341E+04 E0= -.24109341E+04  d E =-.947359E-06
   1 F= -.24110765E+04 E0= -.24110765E+04  d E =-.241108E+04
   2 F= -.24111084E+04 E0= -.24111084E+04  d E =-.241111E+04
   3 F= -.24111662E+04 E0= -.24111662E+04  d E =-.241117E+04
   4 F= -.24111822E+04 E0= -.24111822E+04  d E =-.241118E+04
   5 F= -.24111965E+04 E0= -.24111965E+04  d E =-.241120E+04
   6 F= -.24112091E+04 E0= -.24112091E+04  d E =-.241121E+04
   7 F= -.24112181E+04 E0= -.24112181E+04  d E =-.241122E+04
   8 F= -.24112267E+04 E0= -.24112267E+04  d E =-.241123E+04
   9 F= -.24112365E+04 E0= -.24112365E+04  d E =-.241124E+04
  10 F= -.24112459E+04 E0= -.24112459E+04  d E =-.241125E+04
  11 F= -.24112429E+04 E0= -.24112429E+04  d E =-.241124E+04
  12 F= -.24112517E+04 E0= -.24112517E+04  d E =-.241125E+04
  13 F= -.24112543E+04 E0= -.24112543E+04  d E =-.241125E+04
  14 F= -.24112615E+04 E0= -.24112615E+04  d E =-.241126E+04
  15 F= -.24112175E+04 E0= -.24112175E+04  d E =-.241122E+04
  16 F= -.24112647E+04 E0= -.24112647E+04  d E =-.241126E+04
  17 F= -.24112649E+04 E0= -.24112649E+04  d E =-.241126E+04
  18 F= -.24112691E+04 E0= -.24112691E+04  d E =-.241127E+04
  19 F= -.24112672E+04 E0= -.24112672E+04  d E =-.241127E+04
  20 F= -.24112720E+04 E0= -.24112720E+04  d E =-.241127E+04
  21 F= -.24112704E+04 E0= -.24112704E+04  d E =-.241127E+04
  22 F= -.24112745E+04 E0= -.24112745E+04  d E =-.241127E+04
  23 F= -.24112690E+04 E0= -.24112690E+04  d E =-.241127E+04
  24 F= -.24112754E+04 E0= -.24112754E+04  d E =-.241128E+04
  25 F= -.24112388E+04 E0= -.24112388E+04  d E =-.241124E+04
  26 F= -.24112766E+04 E0= -.24112766E+04  d E =-.241128E+04
  27 F= -.24112753E+04 E0= -.24112753E+04  d E =-.241128E+04
   1 F= -.24112781E+04 E0= -.24112781E+04  d E =-.875845E-20
   1 F= -.24112746E+04 E0= -.24112746E+04  d E =-.222311E-22

       N       E                     dE             d eps       ncg     rms          rms(c)
DAV:   1    -0.241127449266E+04   -0.24113E+04   -0.18995E-03   616   0.119E-01    0.260E-01
DAV:   2    -0.241127456248E+04   -0.69818E-04   -0.78940E-04   616   0.716E-02    0.681E-02
DAV:   3    -0.241127459919E+04   -0.36707E-04   -0.40303E-04   616   0.480E-02
   1 F= -.24112746E+04 E0= -.24112746E+04  d E =-.222311E-22

  free  energy   TOTEN  =     -2411.27459919 eV
  energy  without entropy=    -2411.27459919  energy(sigma->0) =    -2411.27459919
```

It has 2 holes more than the nominal charges would give. It started from an earlier relaxed structure of charge 0, whose atoms had ended in other places. In 30 steps F fell by 0.34 eV, E0 ended at −2411.2746 eV, and the largest force ended at 0.090 eV/Å. Its electrons are even in number, and this run had no unpaired spins.

Its atoms are O 1 to 72, Zn 73 to 88, Ce 89 to 112 and Tl 113 to 127. These are the relaxed atoms nearest to the defect, and any others that moved far.

| Atom | From the defect (Å) | Offset x, y, z (Å) | Moved (Å) |
|---|---|---|---|
| Tl119 | 2.46 | −1.32 −1.35 −1.59 | 1.08 |
| O39 | 2.56 | 1.86 −1.76 0.00 | 0.02 |
| O5 | 2.69 | −1.36 −2.29 0.36 | 0.29 |
| Tl125 | 2.89 | −1.61 2.00 1.33 | 0.43 |
| Zn81 | 3.13 | 2.06 −1.36 1.92 | 0.15 |
| Tl114 | 3.14 | 3.07 0.32 −0.55 | 0.43 |
| O25 | 3.17 | 1.31 2.87 0.30 | 0.19 |
| Zn85 | 3.17 | 0.36 −3.05 0.77 | 0.19 |
| Tl117 | 3.34 | 0.83 2.56 −1.99 | 0.30 |
| Zn74 | 3.35 | −2.01 −1.70 2.08 | 0.10 |
| O36 | 3.37 | 2.06 −0.36 −2.64 | 0.16 |
| O57 | 3.39 | −1.74 0.06 2.92 | 0.05 |
| O4 | 3.48 | 2.00 0.32 2.83 | 0.27 |
| Zn88 | 3.48 | 1.85 −2.19 −1.98 | 0.26 |
| O43 | 3.53 | 0.48 −2.25 2.67 | 0.73 |
| Tl113 | 3.75 | −0.02 0.27 −3.74 | 0.44 |
| O42 | 5.00 | 3.69 −2.04 2.68 | 0.37 |
| O1 | 5.41 | 2.63 4.03 −2.46 | 0.33 |
| O7 | 5.47 | 1.35 4.60 2.64 | 0.54 |
| O13 | 5.50 | −0.77 2.07 −5.04 | 0.43 |
| O2 | 5.54 | 1.56 0.48 −5.30 | 0.34 |
| O55 | 6.50 | −4.00 1.70 −4.83 | 0.55 |
| O19 | 6.72 | 4.69 1.09 −4.68 | 0.60 |
| O40 | 6.90 | −6.49 0.10 2.35 | 0.64 |

VASP's levels round the last filled one were these, in eV.

```
 k-point     1 :       0.2300   -0.2300    0.2080
  band No.  band energies     occupation
    548       3.5636      2.00000
    549       3.6483      2.00000
    550       3.7468      2.00000
    551       3.8275      2.00000
    552       4.0273      2.00000
    553       4.0543      2.00000
    554       4.8618      0.00000
    555       5.1394      0.00000
    556       5.1467      0.00000
    557       5.1619      0.00000
    558       5.1742      0.00000
    559       5.1808      0.00000
```

The mean potential at the atoms differs from the perfect cell's so that +0.177 eV is added to each, and the perfect cell's highest filled level, 4.232 eV, is taken away. The shares are from VASP's projections on the atoms.

| Band | Level (eV) | Filling | Atoms spanned | Largest shares |
|---|---|---|---|---|
| 553 | 0.00 | 1.00 | 22.7 | Tl118 8%, Tl116 8%, Tl126 8% |
| 554 | 0.81 | 0.00 | 12.8 | Tl113 21%, Tl117 8%, Tl119 8% |

VASP's potentials at the atoms were these, in eV.

```
       1 -73.5674       2 -73.7655       3 -73.6375       4 -73.5731       5 -73.7372
       6 -73.5572       7 -73.4697       8 -73.7063       9 -73.8271      10 -73.7658
      11 -73.7819      12 -73.7531      13 -73.5624      14 -73.9814      15 -73.7671
      16 -73.7905      17 -73.6221      18 -73.7487      19 -73.4460      20 -73.5100
      21 -73.5288      22 -73.5061      23 -73.4220      24 -73.5687      25 -73.6929
      26 -73.6136      27 -73.7872      28 -73.6914      29 -73.8004      30 -73.5837
      31 -73.8928      32 -73.6872      33 -73.8088      34 -73.5565      35 -73.8702
      36 -73.6599      37 -73.3673      38 -73.5265      39 -73.5265      40 -73.6241
      41 -73.5013      42 -73.5676      43 -73.3791      44 -73.6922      45 -73.6685
      46 -73.6856      47 -73.7111      48 -73.7708      49 -73.3703      50 -73.8098
      51 -73.6693      52 -73.7037      53 -73.6480      54 -73.5816      55 -73.4524
      56 -73.5748      57 -73.5752      58 -73.5266      59 -73.4311      60 -73.5298
      61 -73.4595      62 -73.6372      63 -73.7807      64 -73.6406      65 -73.7632
      66 -73.6642      67 -73.8683      68 -73.8203      69 -73.8273      70 -73.7241
      71 -73.5537      72 -73.2800      73 -38.4405      74 -38.4001      75 -38.5932
      76 -38.5785      77 -38.7107      78 -38.4876      79 -38.4431      80 -38.5616
      81 -38.3608      82 -38.5266      83 -38.6922      84 -38.4404      85 -38.5535
      86 -38.5170      87 -38.2891      88 -38.4050      89 -85.5326      90 -85.5910
      91 -85.2730      92 -85.1788      93 -85.3658      94 -85.4981      95 -85.5220
      96 -85.4645      97 -85.3068      98 -85.5749      99 -85.3145     100 -85.0314
     101 -85.5366     102 -85.5598     103 -85.3119     104 -85.2427     105 -85.3415
     106 -85.4619     107 -85.5395     108 -85.4656     109 -85.3017     110 -85.4563
     111 -85.5666     112 -85.0632     113 -90.5008     114 -90.1858     115 -90.0257
     116 -89.7573     117 -90.0591     118 -89.5589     119 -90.3783     120 -89.6692
     121 -90.1907     122 -90.1379     123 -89.7830     124 -89.6959     125 -89.7194
     126 -89.8620     127 -89.9387
```

The point-charge model gives +0.060 eV for the images. Beyond 5.49 Å the 90 far atoms' potentials differ from the model's by +0.198 V, with a scatter of 0.097 V. So E_corr = 0.060 − (+1)(0.198) = −0.139 eV.

E_defect − E_perfect = −2411.2746 − (−2460.9688) = 49.694 eV.

With the second sampling of k the same atoms gave this.

```
   1 F= -.24112539E+04 E0= -.24112539E+04  d E =-.556730E-11
```

There the difference is −2411.2539 − (−2460.9012) = 49.647 eV. The error bar is √(0.047² + 0.097² + 0.008²), which is rounded to 0.11 eV.

Against the pure elements, with E_F = 0, E_f = 49.694 + (−0.139) + (−52.815) + (+1)(4.198) = 0.94 ± 0.11 eV. It becomes 0.94 + (−0.31) = 0.63 eV when O-rich and 0.94 + (0.10) = 1.03 eV when O-poor.

##### Charge +1, another start

VASP printed this energy after each step of the relaxation, in eV, and then these last iterations.

```
   1 F= -.24092743E+04 E0= -.24092743E+04  d E =-.227668E-04  mag=     2.0000
   1 F= -.24103322E+04 E0= -.24103322E+04  d E =-.241033E+04  mag=     2.0000
   2 F= -.24104310E+04 E0= -.24104310E+04  d E =-.241043E+04  mag=     2.0000
   3 F= -.24106875E+04 E0= -.24106875E+04  d E =-.241069E+04  mag=     2.0000
   4 F= -.24107315E+04 E0= -.24107315E+04  d E =-.241073E+04  mag=     2.0000
   5 F= -.24107472E+04 E0= -.24107472E+04  d E =-.241075E+04  mag=     2.0000
   6 F= -.24107585E+04 E0= -.24107585E+04  d E =-.241076E+04  mag=     2.0000
   7 F= -.24107644E+04 E0= -.24107644E+04  d E =-.241076E+04  mag=     2.0000
   8 F= -.24107672E+04 E0= -.24107672E+04  d E =-.241077E+04  mag=     2.0000
   9 F= -.24107687E+04 E0= -.24107687E+04  d E =-.241077E+04  mag=     2.0000
  10 F= -.24107800E+04 E0= -.24107800E+04  d E =-.241078E+04  mag=     2.0000
  11 F= -.24107833E+04 E0= -.24107833E+04  d E =-.241078E+04  mag=     2.0000
  12 F= -.24107898E+04 E0= -.24107898E+04  d E =-.241079E+04  mag=     2.0000
  13 F= -.24107821E+04 E0= -.24107821E+04  d E =-.241078E+04  mag=     2.0000
  14 F= -.24108019E+04 E0= -.24108019E+04  d E =-.241080E+04  mag=     2.0000
  15 F= -.24108025E+04 E0= -.24108025E+04  d E =-.241080E+04  mag=     2.0000
  16 F= -.24108104E+04 E0= -.24108104E+04  d E =-.241081E+04  mag=     2.0000
  17 F= -.24107982E+04 E0= -.24107982E+04  d E =-.241080E+04  mag=     2.0000
  18 F= -.24108147E+04 E0= -.24108147E+04  d E =-.241081E+04  mag=     2.0000
  19 F= -.24107870E+04 E0= -.24107870E+04  d E =-.241079E+04  mag=     2.0000
  20 F= -.24108210E+04 E0= -.24108210E+04  d E =-.241082E+04  mag=     2.0000
  21 F= -.24108257E+04 E0= -.24108257E+04  d E =-.241083E+04  mag=     2.0000
  22 F= -.24108329E+04 E0= -.24108329E+04  d E =-.241083E+04  mag=     2.0000
  23 F= -.24108416E+04 E0= -.24108416E+04  d E =-.241084E+04  mag=     2.0000
  24 F= -.24108487E+04 E0= -.24108487E+04  d E =-.241085E+04  mag=     2.0000
  25 F= -.24108591E+04 E0= -.24108591E+04  d E =-.241086E+04  mag=     2.0000
  26 F= -.24108537E+04 E0= -.24108537E+04  d E =-.241085E+04  mag=     2.0000
  27 F= -.24108870E+04 E0= -.24108870E+04  d E =-.241089E+04  mag=     2.0000
  28 F= -.24109063E+04 E0= -.24109063E+04  d E =-.241091E+04  mag=     2.0000
  29 F= -.24109186E+04 E0= -.24109186E+04  d E =-.241092E+04  mag=     2.0000
  30 F= -.24109297E+04 E0= -.24109297E+04  d E =-.241093E+04  mag=     2.0000
  31 F= -.24109377E+04 E0= -.24109377E+04  d E =-.241094E+04  mag=     2.0000
  32 F= -.24109343E+04 E0= -.24109343E+04  d E =-.241093E+04  mag=     2.0000
  33 F= -.24109507E+04 E0= -.24109507E+04  d E =-.241095E+04  mag=     2.0000
  34 F= -.24109539E+04 E0= -.24109539E+04  d E =-.241095E+04  mag=     2.0000
  35 F= -.24109589E+04 E0= -.24109589E+04  d E =-.241096E+04  mag=     2.0000
  36 F= -.24109271E+04 E0= -.24109271E+04  d E =-.241093E+04  mag=     2.0000
  37 F= -.24109624E+04 E0= -.24109624E+04  d E =-.241096E+04  mag=     2.0000
  38 F= -.24109640E+04 E0= -.24109640E+04  d E =-.241096E+04  mag=     2.0000
  39 F= -.24109665E+04 E0= -.24109665E+04  d E =-.241097E+04  mag=     2.0000
  40 F= -.24109686E+04 E0= -.24109686E+04  d E =-.241097E+04  mag=     2.0000
  41 F= -.24109669E+04 E0= -.24109669E+04  d E =-.241097E+04  mag=     2.0000
  42 F= -.24107051E+04 E0= -.24107051E+04  d E =-.241071E+04  mag=     2.0000
  43 F= -.24109387E+04 E0= -.24109387E+04  d E =-.241094E+04  mag=     2.0000
  44 F= -.24109665E+04 E0= -.24109665E+04  d E =-.241097E+04  mag=     2.0000
  45 F= -.24109665E+04 E0= -.24109665E+04  d E =-.241097E+04  mag=     2.0000
   1 F= -.24109670E+04 E0= -.24109670E+04  d E =-.896364E-11  mag=     2.0000

       N       E                     dE             d eps       ncg     rms          rms(c)
DAV:   1    -0.241096700900E+04   -0.24110E+04   -0.71116E-05  1232   0.207E-02    0.233E-02
DAV:   2    -0.241096701160E+04   -0.26039E-05   -0.30656E-05  1200   0.158E-02    0.965E-03
DAV:   3    -0.241096701332E+04   -0.17204E-05   -0.16220E-05  1184   0.919E-03
   1 F= -.24109670E+04 E0= -.24109670E+04  d E =-.896364E-11  mag=     2.0000

  free  energy   TOTEN  =     -2410.96701332 eV
  energy  without entropy=    -2410.96701332  energy(sigma->0) =    -2410.96701332
```

It started from the perfect crystal's positions, with the bonds round one or two ions bent to hold the extra charge, slightly shaken. In 47 steps F fell by 1.69 eV, E0 ended at −2410.9670 eV, and the largest force ended at 0.107 eV/Å. The cell's moment is 2.00 μB.

Its atoms are O 1 to 72, Zn 73 to 88, Ce 89 to 112 and Tl 113 to 127. These are the relaxed atoms nearest to the defect, and any others that moved far or hold much spin, with the moments that VASP found in their spheres.

| Atom | From the defect (Å) | Offset x, y, z (Å) | Moved (Å) | Moment (μB) |
|---|---|---|---|---|
| O5 | 2.66 | −1.32 −2.28 0.38 | 0.24 | 0.05 |
| O39 | 2.70 | 1.96 −1.86 0.01 | 0.12 | 0.01 |
| Tl125 | 2.88 | −1.60 2.00 1.33 | 0.43 | 0.01 |
| Zn81 | 3.13 | 2.08 −1.36 1.92 | 0.13 | 0.00 |
| Tl114 | 3.16 | 3.09 0.29 −0.57 | 0.39 | 0.00 |
| Tl119 | 3.16 | −1.83 −1.87 −1.77 | 0.32 | 0.05 |
| Zn85 | 3.17 | 0.38 −3.05 0.75 | 0.19 | 0.01 |
| O25 | 3.22 | 1.33 2.91 0.32 | 0.14 | 0.10 |
| Zn74 | 3.34 | −2.02 −1.70 2.05 | 0.09 | 0.00 |
| O36 | 3.38 | 2.13 −0.42 −2.59 | 0.12 | 0.04 |
| O57 | 3.38 | −1.71 0.05 2.92 | 0.07 | 0.00 |
| Zn88 | 3.44 | 1.74 −2.20 −1.98 | 0.16 | 0.01 |
| Tl117 | 3.44 | 0.89 2.65 −2.00 | 0.26 | 0.11 |
| O4 | 3.45 | 1.97 0.32 2.81 | 0.24 | 0.00 |
| O43 | 3.60 | 0.58 −2.35 2.66 | 0.58 | 0.01 |
| Tl113 | 3.63 | −0.13 0.19 −3.62 | 0.31 | 0.13 |
| O54 | 4.00 | 0.05 −3.18 −2.43 | 0.21 | 0.11 |
| O37 | 5.35 | 2.94 −3.76 −2.42 | 0.16 | 0.13 |
| O7 | 5.52 | 1.35 4.64 2.66 | 0.51 | 0.01 |
| Tl124 | 5.67 | 1.13 −5.23 −1.86 | 0.21 | 0.17 |
| O55 | 6.35 | −3.85 1.65 −4.77 | 0.39 | 0.00 |
| O19 | 6.70 | 4.65 1.02 −4.72 | 0.61 | 0.02 |
| O40 | 6.91 | −6.51 0.12 2.31 | 0.68 | 0.01 |

VASP's levels round the last filled one were these, in eV.

```
 spin component 1
 k-point     1 :       0.2300   -0.2300    0.2080
  band No.  band energies     occupation
    549       3.5683      1.00000
    550       3.6134      1.00000
    551       3.7032      1.00000
    552       3.9472      1.00000
    553       3.9536      1.00000
    554       4.1211      1.00000
    555       5.1589      0.00000
    556       5.1742      0.00000
    557       5.1890      0.00000
    558       5.2035      0.00000
    559       5.2105      0.00000
    560       5.2190      0.00000
 spin component 2
 k-point     1 :       0.2300   -0.2300    0.2080
  band No.  band energies     occupation
    547       3.5378      1.00000
    548       3.6154      1.00000
    549       3.6455      1.00000
    550       3.7404      1.00000
    551       3.8017      1.00000
    552       4.0389      1.00000
    553       4.3093      0.00000
    554       4.4249      0.00000
    555       5.1590      0.00000
    556       5.1744      0.00000
    557       5.1896      0.00000
    558       5.2041      0.00000
```

The mean potential at the atoms differs from the perfect cell's so that +0.179 eV is added to each, and the perfect cell's highest filled level, 4.232 eV, is taken away. The shares are from VASP's projections on the atoms.

| Spin | Band | Level (eV) | Filling | Atoms spanned | Largest shares |
|---|---|---|---|---|---|
| up | 554 | 0.07 | 1.00 | 15.5 | Tl113 16%, Tl117 12%, O25 7% |
| up | 555 | 1.11 | 0.00 | 9.4 | Ce90 19%, Ce95 16%, Ce107 12% |
| down | 552 | −0.01 | 1.00 | 24.2 | Tl116 9%, Tl118 8%, Tl126 7% |
| down | 553 | 0.26 | 0.00 | 10.5 | Tl124 23%, O37 11%, O54 10% |
| down | 554 | 0.37 | 0.00 | 13 | Tl113 17%, Tl117 15%, O25 9% |

The orbital that holds the hole, or part of it, spans 10.5 atoms and lies near the valence band's edge, so the hole has gone to the band. Another start for this charge left no carrier in a band, and that one counts as the defect's own state. Its cell's energy is 0.31 eV lower than this.

##### Charge +1, another start, started with one Tl oxidised by two

VASP printed this energy after each step of the relaxation, in eV, and then these last iterations.

```
   1 F= -.23982406E+04 E0= -.23982406E+04  d E =-.149073E-04
   1 F= -.24049750E+04 E0= -.24049714E+04  d E =-.720519E-02
   1 F= -.24074297E+04 E0= -.24074258E+04  d E =-.769720E-02
   1 F= -.24074306E+04 E0= -.24074292E+04  d E =-.282581E-02
   1 F= -.24088495E+04 E0= -.24088495E+04  d E =-.240885E+04
   2 F= -.24097199E+04 E0= -.24097199E+04  d E =-.240972E+04
   3 F= -.24099787E+04 E0= -.24099787E+04  d E =-.240998E+04
   4 F= -.24101283E+04 E0= -.24101283E+04  d E =-.241013E+04
   5 F= -.24102790E+04 E0= -.24102790E+04  d E =-.241028E+04
   6 F= -.24103778E+04 E0= -.24103778E+04  d E =-.241038E+04
   7 F= -.24104592E+04 E0= -.24104592E+04  d E =-.241046E+04
   8 F= -.24105012E+04 E0= -.24105012E+04  d E =-.241050E+04
   9 F= -.24105222E+04 E0= -.24105222E+04  d E =-.241052E+04
  10 F= -.24105447E+04 E0= -.24105447E+04  d E =-.241054E+04
  11 F= -.24105606E+04 E0= -.24105606E+04  d E =-.241056E+04
  12 F= -.24105722E+04 E0= -.24105722E+04  d E =-.241057E+04
  13 F= -.24105868E+04 E0= -.24105868E+04  d E =-.241059E+04
  14 F= -.24105966E+04 E0= -.24105966E+04  d E =-.241060E+04
  15 F= -.24106041E+04 E0= -.24106041E+04  d E =-.241060E+04
  16 F= -.24105778E+04 E0= -.24105778E+04  d E =-.241058E+04
  17 F= -.24106154E+04 E0= -.24106154E+04  d E =-.241062E+04
  18 F= -.24106126E+04 E0= -.24106126E+04  d E =-.241061E+04
  19 F= -.24106299E+04 E0= -.24106299E+04  d E =-.241063E+04
  20 F= -.24106290E+04 E0= -.24106290E+04  d E =-.241063E+04
  21 F= -.24106402E+04 E0= -.24106402E+04  d E =-.241064E+04
  22 F= -.24106427E+04 E0= -.24106427E+04  d E =-.241064E+04
  23 F= -.24106541E+04 E0= -.24106541E+04  d E =-.241065E+04
  24 F= -.24106498E+04 E0= -.24106498E+04  d E =-.241065E+04
  25 F= -.24106675E+04 E0= -.24106675E+04  d E =-.241067E+04
  26 F= -.24106728E+04 E0= -.24106728E+04  d E =-.241067E+04
  27 F= -.24106782E+04 E0= -.24106782E+04  d E =-.241068E+04
  28 F= -.24106439E+04 E0= -.24106439E+04  d E =-.241064E+04
  29 F= -.24106818E+04 E0= -.24106818E+04  d E =-.241068E+04
  30 F= -.24106809E+04 E0= -.24106809E+04  d E =-.241068E+04
  31 F= -.24106862E+04 E0= -.24106862E+04  d E =-.241069E+04
  32 F= -.24106756E+04 E0= -.24106756E+04  d E =-.241068E+04
  33 F= -.24106867E+04 E0= -.24106867E+04  d E =-.241069E+04
  34 F= -.24106708E+04 E0= -.24106708E+04  d E =-.241067E+04
  35 F= -.24106880E+04 E0= -.24106880E+04  d E =-.241069E+04
  36 F= -.24106874E+04 E0= -.24106874E+04  d E =-.241069E+04
  37 F= -.24106839E+04 E0= -.24106839E+04  d E =-.241068E+04
  38 F= -.24101507E+04 E0= -.24101507E+04  d E =-.241015E+04
   1 F= -.24106864E+04 E0= -.24106864E+04  d E =-.118150E-12

       N       E                     dE             d eps       ncg     rms          rms(c)
DAV:   1    -0.241068633728E+04   -0.24107E+04   -0.32640E-03   750   0.100E-01    0.202E-01
DAV:   2    -0.241068640484E+04   -0.67558E-04   -0.71232E-04   660   0.772E-02    0.565E-02
DAV:   3    -0.241068644519E+04   -0.40344E-04   -0.43544E-04   660   0.455E-02
   1 F= -.24106864E+04 E0= -.24106864E+04  d E =-.118150E-12

  free  energy   TOTEN  =     -2410.68644519 eV
  energy  without entropy=    -2410.68644519  energy(sigma->0) =    -2410.68644519
```

It has 2 holes more than the nominal charges would give. It started from the atoms of charge 0, with that cation's neighbours drawn in. In 43 steps F fell by 12.45 eV, E0 ended at −2410.6865 eV, and the largest force ended at 0.086 eV/Å. Its electrons are even in number, and this run had no unpaired spins.

Its atoms are O 1 to 72, Zn 73 to 88, Ce 89 to 112 and Tl 113 to 127. These are the relaxed atoms nearest to the defect, and any others that moved far.

| Atom | From the defect (Å) | Offset x, y, z (Å) | Moved (Å) |
|---|---|---|---|
| O39 | 2.54 | 1.88 −1.70 0.08 | 0.11 |
| O5 | 2.75 | −1.38 −2.35 0.40 | 0.34 |
| Tl125 | 2.98 | −1.73 2.03 1.34 | 0.32 |
| O25 | 3.02 | 1.15 2.79 0.15 | 0.44 |
| O36 | 3.04 | 1.92 0.16 −2.36 | 0.58 |
| Zn88 | 3.07 | 1.58 −1.81 −1.91 | 0.38 |
| Zn85 | 3.12 | 0.35 −3.01 0.75 | 0.26 |
| Zn81 | 3.16 | 2.03 −1.37 2.00 | 0.20 |
| Tl114 | 3.26 | 3.22 0.33 −0.34 | 0.44 |
| Zn74 | 3.37 | −1.99 −1.74 2.09 | 0.08 |
| O57 | 3.42 | −1.79 0.04 2.91 | 0.05 |
| Tl117 | 3.43 | 0.91 2.59 −2.05 | 0.23 |
| O4 | 3.45 | 1.96 0.36 2.82 | 0.24 |
| Tl119 | 3.49 | −2.06 −2.20 −1.76 | 0.12 |
| O43 | 3.54 | 0.44 −2.19 2.75 | 0.83 |
| Tl113 | 3.60 | −0.61 −0.09 −3.55 | 0.31 |
| O13 | 4.51 | −0.39 2.42 −3.78 | 1.37 |
| O37 | 4.92 | 2.98 −3.15 −2.33 | 0.48 |
| O7 | 5.34 | 1.35 4.49 2.56 | 0.61 |
| O1 | 5.36 | 2.69 3.92 −2.47 | 0.36 |
| Tl124 | 5.54 | 1.37 −5.01 −1.92 | 0.36 |
| O55 | 5.77 | −3.04 0.87 −4.82 | 0.72 |
| O19 | 6.30 | 3.51 1.80 −4.91 | 0.83 |
| O40 | 6.80 | −6.34 0.10 2.47 | 0.49 |

VASP's levels round the last filled one were these, in eV.

```
 k-point     1 :       0.2300   -0.2300    0.2080
  band No.  band energies     occupation
    548       3.6112      2.00000
    549       3.7193      2.00000
    550       3.8364      2.00000
    551       3.9214      2.00000
    552       4.0817      2.00000
    553       4.2100      2.00000
    554       5.1085      0.00000
    555       5.1119      0.00000
    556       5.1271      0.00000
    557       5.1447      0.00000
    558       5.1598      0.00000
    559       5.1694      0.00000
```

The mean potential at the atoms differs from the perfect cell's so that +0.186 eV is added to each, and the perfect cell's highest filled level, 4.232 eV, is taken away. The shares are from VASP's projections on the atoms.

| Band | Level (eV) | Filling | Atoms spanned | Largest shares |
|---|---|---|---|---|
| 553 | 0.16 | 1.00 | 21.7 | Tl113 11%, Tl119 10%, O5 7% |
| 554 | 1.06 | 0.00 | 7.6 | Ce90 27%, Ce107 18%, Ce102 9% |

VASP's potentials at the atoms were these, in eV.

```
       1 -73.8806       2 -73.6186       3 -73.6796       4 -73.5166       5 -73.0744
       6 -73.5393       7 -73.5754       8 -73.7496       9 -73.7901      10 -73.8512
      11 -73.7287      12 -73.6964      13 -73.7872      14 -73.9570      15 -73.7922
      16 -73.8116      17 -73.8629      18 -73.5352      19 -73.4592      20 -73.4222
      21 -73.5536      22 -73.5006      23 -73.3732      24 -73.5820      25 -74.0888
      26 -73.6784      27 -73.7525      28 -73.7170      29 -73.8223      30 -73.6085
      31 -73.8743      32 -73.7565      33 -73.9206      34 -73.6091      35 -73.6476
      36 -73.7432      37 -73.0820      38 -73.5738      39 -73.4731      40 -73.6377
      41 -73.4894      42 -73.5937      43 -73.3768      44 -73.6068      45 -73.7185
      46 -73.6968      47 -73.8054      48 -73.8149      49 -73.5547      50 -73.8596
      51 -73.7148      52 -73.6822      53 -73.7755      54 -73.4606      55 -73.6721
      56 -73.7342      57 -73.5373      58 -73.5761      59 -73.4585      60 -73.5126
      61 -73.3888      62 -73.6053      63 -73.8772      64 -73.6661      65 -73.9018
      66 -73.7493      67 -73.8890      68 -73.8777      69 -73.7627      70 -73.7266
      71 -73.6688      72 -73.3350      73 -38.4737      74 -38.2408      75 -38.5995
      76 -38.5703      77 -38.7800      78 -38.6821      79 -38.4866      80 -38.4972
      81 -38.3342      82 -38.5276      83 -38.6172      84 -38.4497      85 -38.4218
      86 -38.5415      87 -38.3648      88 -38.4585      89 -85.5694      90 -85.6465
      91 -85.2562      92 -85.3001      93 -85.5538      94 -85.5315      95 -85.4923
      96 -85.4867      97 -85.3259      98 -85.4882      99 -85.4912     100 -85.0192
     101 -85.5830     102 -85.5732     103 -85.3644     104 -85.3809     105 -85.3011
     106 -85.4967     107 -85.6172     108 -85.4922     109 -85.2940     110 -85.5137
     111 -85.4917     112 -85.1839     113 -89.6104     114 -90.1269     115 -90.3113
     116 -89.9815     117 -90.4264     118 -89.5769     119 -89.7118     120 -89.7208
     121 -90.1473     122 -90.0618     123 -89.6085     124 -89.5865     125 -89.6166
     126 -89.9428     127 -89.8961
```

The point-charge model gives +0.060 eV for the images. Beyond 5.49 Å the 90 far atoms' potentials differ from the model's by +0.233 V, with a scatter of 0.111 V. So E_corr = 0.060 − (+1)(0.233) = −0.173 eV.

E_defect − E_perfect = −2410.6865 − (−2460.9688) = 50.282 eV.

With the second sampling of k the same atoms gave this.

```
   1 F= -.24106281E+04 E0= -.24106281E+04  d E =-.396006E-24
```

There the difference is −2410.6280 − (−2460.9012) = 50.273 eV. The error bar is √(0.009² + 0.111² + 0.007²), which is rounded to 0.11 eV.

Against the pure elements, with E_F = 0, E_f = 50.282 + (−0.173) + (−52.815) + (+1)(4.198) = 1.49 ± 0.11 eV. It becomes 1.49 + (−0.31) = 1.18 eV when O-rich and 1.49 + (0.10) = 1.59 eV when O-poor. The first start shown for this charge has a formation energy lower by 0.554 eV, and that one counts.

##### Charge 0

VASP printed this energy after each step of the relaxation, in eV, and then these last iterations.

```
   1 F= -.24061697E+04 E0= -.24061692E+04  d E =-.107672E-02  mag=     1.0000
   1 F= -.24065001E+04 E0= -.24065001E+04  d E =-.240650E+04  mag=     1.0000
   2 F= -.24065582E+04 E0= -.24065582E+04  d E =-.240656E+04  mag=     1.0000
   3 F= -.24066334E+04 E0= -.24066334E+04  d E =-.240663E+04  mag=     1.0000
   4 F= -.24066473E+04 E0= -.24066473E+04  d E =-.240665E+04  mag=     1.0000
   5 F= -.24066575E+04 E0= -.24066575E+04  d E =-.240666E+04  mag=     1.0000
   6 F= -.24066638E+04 E0= -.24066638E+04  d E =-.240666E+04  mag=     1.0000
   7 F= -.24066681E+04 E0= -.24066681E+04  d E =-.240667E+04  mag=     1.0000
   8 F= -.24066673E+04 E0= -.24066673E+04  d E =-.240667E+04  mag=     1.0000
   9 F= -.24066777E+04 E0= -.24066777E+04  d E =-.240668E+04  mag=     1.0000
  10 F= -.24065453E+04 E0= -.24065453E+04  d E =-.240655E+04  mag=     1.0000
  11 F= -.24066811E+04 E0= -.24066811E+04  d E =-.240668E+04  mag=     1.0000
  12 F= -.24066789E+04 E0= -.24066789E+04  d E =-.240668E+04  mag=     1.0000
  13 F= -.24066928E+04 E0= -.24066928E+04  d E =-.240669E+04  mag=     1.0000
  14 F= -.24066917E+04 E0= -.24066917E+04  d E =-.240669E+04  mag=     1.0000
  15 F= -.24067085E+04 E0= -.24067085E+04  d E =-.240671E+04  mag=     1.0000
  16 F= -.24067133E+04 E0= -.24067133E+04  d E =-.240671E+04  mag=     1.0000
  17 F= -.24067291E+04 E0= -.24067291E+04  d E =-.240673E+04  mag=     1.0000
  18 F= -.24067456E+04 E0= -.24067456E+04  d E =-.240675E+04  mag=     1.0000
  19 F= -.24067617E+04 E0= -.24067617E+04  d E =-.240676E+04  mag=     1.0000
  20 F= -.24067800E+04 E0= -.24067800E+04  d E =-.240678E+04  mag=     1.0000
  21 F= -.24067914E+04 E0= -.24067914E+04  d E =-.240679E+04  mag=     1.0000
  22 F= -.24067997E+04 E0= -.24067997E+04  d E =-.240680E+04  mag=     1.0000
  23 F= -.24067170E+04 E0= -.24067170E+04  d E =-.240672E+04  mag=     1.0000
  24 F= -.24068054E+04 E0= -.24068054E+04  d E =-.240681E+04  mag=     1.0000
  25 F= -.24067918E+04 E0= -.24067918E+04  d E =-.240679E+04  mag=     1.0000
  26 F= -.24068160E+04 E0= -.24068160E+04  d E =-.240682E+04  mag=     1.0000
  27 F= -.24068174E+04 E0= -.24068174E+04  d E =-.240682E+04  mag=     1.0000
  28 F= -.24068221E+04 E0= -.24068221E+04  d E =-.240682E+04  mag=     1.0000
  29 F= -.24068160E+04 E0= -.24068160E+04  d E =-.240682E+04  mag=     1.0000
  30 F= -.24068256E+04 E0= -.24068256E+04  d E =-.240683E+04  mag=     1.0000
  31 F= -.24068121E+04 E0= -.24068121E+04  d E =-.240681E+04  mag=     1.0000
  32 F= -.24068259E+04 E0= -.24068259E+04  d E =-.240683E+04  mag=     1.0000
  33 F= -.24066783E+04 E0= -.24066783E+04  d E =-.240668E+04  mag=     1.0000
  34 F= -.24068284E+04 E0= -.24068284E+04  d E =-.240683E+04  mag=     1.0000
  35 F= -.24067231E+04 E0= -.24067231E+04  d E =-.240672E+04  mag=     1.0000
  36 F= -.24068251E+04 E0= -.24068251E+04  d E =-.240683E+04  mag=     1.0000
  37 F= -.24068259E+04 E0= -.24068259E+04  d E =-.240683E+04  mag=     1.0000
   1 F= -.24068265E+04 E0= -.24068265E+04  d E =-.844291E-27  mag=     1.0000

       N       E                     dE             d eps       ncg     rms          rms(c)
DAV:   1    -0.240682645196E+04   -0.24068E+04   -0.71102E-05  1232   0.221E-02    0.304E-02
DAV:   2    -0.240682645517E+04   -0.32101E-05   -0.30345E-05  1184   0.156E-02    0.129E-02
DAV:   3    -0.240682645674E+04   -0.15780E-05   -0.14818E-05  1184   0.871E-03
   1 F= -.24068265E+04 E0= -.24068265E+04  d E =-.844291E-27  mag=     1.0000

  free  energy   TOTEN  =     -2406.82645674 eV
  energy  without entropy=    -2406.82645674  energy(sigma->0) =    -2406.82645674
```

It has 1 hole more than the nominal charges would give. It started from PET-OMat's structure, with the bonds round one or two ions bent to hold the extra charge, slightly shaken. In 39 steps F fell by 0.66 eV, E0 ended at −2406.8265 eV, and the largest force ended at 0.078 eV/Å. The cell's moment is 1.00 μB.

Its atoms are O 1 to 72, Zn 73 to 88, Ce 89 to 112 and Tl 113 to 127. These are the relaxed atoms nearest to the defect, and any others that moved far or hold much spin, with the moments that VASP found in their spheres.

| Atom | From the defect (Å) | Offset x, y, z (Å) | Moved (Å) | Moment (μB) |
|---|---|---|---|---|
| O5 | 2.61 | −1.33 −2.21 0.37 | 0.23 | 0.03 |
| O39 | 2.65 | 1.96 −1.78 0.04 | 0.09 | 0.00 |
| Tl125 | 2.92 | −1.64 2.01 1.33 | 0.39 | 0.00 |
| Zn85 | 3.10 | 0.34 −2.99 0.75 | 0.26 | 0.00 |
| Zn81 | 3.14 | 2.06 −1.35 1.94 | 0.15 | 0.00 |
| O25 | 3.19 | 1.34 2.88 0.31 | 0.16 | 0.11 |
| Tl119 | 3.19 | −1.89 −1.85 −1.78 | 0.28 | 0.03 |
| Tl117 | 3.30 | 0.92 2.50 −1.96 | 0.25 | 0.15 |
| O36 | 3.32 | 2.18 −0.22 −2.49 | 0.15 | 0.03 |
| Zn88 | 3.32 | 1.73 −2.04 −1.96 | 0.18 | 0.01 |
| Tl114 | 3.33 | 3.28 0.26 −0.49 | 0.27 | 0.00 |
| Zn74 | 3.34 | −2.02 −1.69 2.06 | 0.10 | 0.00 |
| O57 | 3.41 | −1.74 0.07 2.93 | 0.06 | 0.00 |
| O4 | 3.48 | 2.00 0.33 2.83 | 0.27 | 0.00 |
| O43 | 3.54 | 0.49 −2.22 2.71 | 0.75 | 0.00 |
| Tl113 | 3.67 | −0.24 0.21 −3.65 | 0.19 | 0.10 |
| O42 | 5.02 | 3.71 −1.98 2.73 | 0.30 | 0.00 |
| O1 | 5.40 | 2.69 3.99 −2.46 | 0.32 | 0.10 |
| O7 | 5.50 | 1.36 4.63 2.64 | 0.52 | 0.01 |
| O19 | 6.65 | 4.55 1.16 −4.71 | 0.44 | 0.00 |
| O40 | 6.90 | −6.50 0.12 2.31 | 0.68 | 0.00 |

VASP's levels round the last filled one were these, in eV.

```
 spin component 1
 k-point     1 :       0.2300   -0.2300    0.2080
  band No.  band energies     occupation
    549       3.6394      1.00000
    550       3.7064      1.00000
    551       3.8060      1.00000
    552       3.9686      1.00000
    553       4.0115      1.00000
    554       4.1744      1.00000
    555       5.1365      0.00000
    556       5.1490      0.00000
    557       5.1655      0.00000
    558       5.1807      0.00000
    559       5.1921      0.00000
    560       5.2004      0.00000
 spin component 2
 k-point     1 :       0.2300   -0.2300    0.2080
  band No.  band energies     occupation
    548       3.6019      1.00000
    549       3.6719      1.00000
    550       3.7852      1.00000
    551       3.8462      1.00000
    552       3.9910      1.00000
    553       4.0520      1.00000
    554       4.4854      0.00000
    555       5.1367      0.00000
    556       5.1492      0.00000
    557       5.1661      0.00000
    558       5.1812      0.00000
    559       5.1927      0.00000
```

The mean potential at the atoms differs from the perfect cell's so that +0.171 eV is added to each, and the perfect cell's highest filled level, 4.232 eV, is taken away. The shares are from VASP's projections on the atoms.

| Spin | Band | Level (eV) | Filling | Atoms spanned | Largest shares |
|---|---|---|---|---|---|
| up | 554 | 0.11 | 1.00 | 16.1 | Tl113 14%, Tl117 14%, O25 7% |
| up | 555 | 1.07 | 0.00 | 9 | Ce90 20%, Ce107 14%, Ce95 14% |
| down | 553 | −0.01 | 1.00 | 27.7 | O61 10%, Tl123 7%, Tl116 6% |
| down | 554 | 0.42 | 0.00 | 11.4 | Tl117 20%, Tl113 13%, O25 10% |

E_defect − E_perfect = −2406.8265 − (−2460.9688) = 54.142 eV.

With the second sampling of k the same atoms gave this.

```
   1 F= -.24067833E+04 E0= -.24067833E+04  d E =-.993250E-12  mag=     1.0000
```

There the difference is −2406.7833 − (−2460.9012) = 54.118 eV. The error bar is √(0.024² + 0.008²), which is rounded to 0.03 eV.

Against the pure elements, with E_F = 0, E_f = 54.142 + (−52.815) = 1.33 ± 0.03 eV. It becomes 1.33 + (−0.31) = 1.02 eV when O-rich and 1.33 + (0.10) = 1.42 eV when O-poor.

##### Charge 0, another start, from the atoms of charge +1

VASP printed this energy after each step of the relaxation, in eV, and then these last iterations.

```
   1 F= -.24055124E+04 E0= -.24055089E+04  d E =-.706925E-02  mag=     1.0000
   1 F= -.24055409E+04 E0= -.24055406E+04  d E =-.240554E+04  mag=     1.0000
   2 F= -.24055276E+04 E0= -.24055275E+04  d E =-.240553E+04  mag=     1.0000
   3 F= -.24055631E+04 E0= -.24055625E+04  d E =-.240556E+04  mag=     1.0000
   4 F= -.24055693E+04 E0= -.24055689E+04  d E =-.240557E+04  mag=     1.0000
   5 F= -.24055672E+04 E0= -.24055669E+04  d E =-.240557E+04  mag=     1.0000
   6 F= -.24055628E+04 E0= -.24055626E+04  d E =-.240556E+04  mag=     1.0000
   7 F= -.24055653E+04 E0= -.24055651E+04  d E =-.240557E+04  mag=     1.0000
   8 F= -.24055193E+04 E0= -.24055190E+04  d E =-.240552E+04  mag=     1.0000
   9 F= -.24055667E+04 E0= -.24055666E+04  d E =-.240557E+04  mag=     1.0000
  10 F= -.24055584E+04 E0= -.24055582E+04  d E =-.240556E+04  mag=     1.0000
  11 F= -.24055620E+04 E0= -.24055617E+04  d E =-.240556E+04  mag=     1.0000
  12 F= -.24055256E+04 E0= -.24055253E+04  d E =-.240553E+04  mag=     1.0000
   1 F= -.24055661E+04 E0= -.24055658E+04  d E =-.679227E-03  mag=     1.0000

       N       E                     dE             d eps       ncg     rms          rms(c)
DAV:   1    -0.240556619008E+04   -0.24056E+04   -0.22828E-02  2096   0.166E-01    0.465E-01
DAV:   2    -0.240556613020E+04    0.59883E-04   -0.18889E-03  1232   0.114E-01    0.277E-01
DAV:   3    -0.240556614739E+04   -0.17189E-04   -0.73813E-04  1232   0.650E-02
   1 F= -.24055661E+04 E0= -.24055658E+04  d E =-.679227E-03  mag=     1.0000

  free  energy   TOTEN  =     -2405.56614739 eV
  energy  without entropy=    -2405.56546816  energy(sigma->0) =    -2405.56580777
```

It started from an earlier relaxed structure of charge +1, whose atoms had ended in other places. In 14 steps F fell by 0.05 eV, E0 ended at −2405.5658 eV, and the largest force ended at 0.172 eV/Å. The cell's moment is 1.00 μB.

Its atoms are O 1 to 72, Zn 73 to 88, Ce 89 to 112 and Tl 113 to 127. These are the relaxed atoms nearest to the defect, and any others that moved far or hold much spin, with the moments that VASP found in their spheres.

| Atom | From the defect (Å) | Offset x, y, z (Å) | Moved (Å) | Moment (μB) |
|---|---|---|---|---|
| O39 | 2.53 | 1.87 −1.70 0.07 | 0.11 | 0.00 |
| O5 | 2.73 | −1.37 −2.33 0.39 | 0.32 | 0.00 |
| Tl125 | 2.97 | −1.73 2.01 1.33 | 0.34 | 0.00 |
| O25 | 3.01 | 1.15 2.78 0.14 | 0.44 | 0.00 |
| O36 | 3.06 | 1.93 0.17 −2.36 | 0.59 | 0.00 |
| Zn88 | 3.06 | 1.56 −1.80 −1.92 | 0.39 | 0.00 |
| Zn85 | 3.12 | 0.35 −3.01 0.75 | 0.26 | 0.00 |
| Zn81 | 3.15 | 2.03 −1.37 1.99 | 0.19 | 0.00 |
| Tl114 | 3.26 | 3.22 0.33 −0.34 | 0.44 | 0.00 |
| Zn74 | 3.37 | −1.99 −1.74 2.08 | 0.08 | 0.00 |
| O57 | 3.40 | −1.78 0.04 2.90 | 0.05 | 0.00 |
| Tl117 | 3.42 | 0.93 2.57 −2.06 | 0.22 | 0.00 |
| O4 | 3.44 | 1.96 0.36 2.80 | 0.23 | 0.00 |
| Tl119 | 3.49 | −2.07 −2.18 −1.76 | 0.10 | 0.00 |
| O43 | 3.55 | 0.45 −2.22 2.73 | 0.80 | 0.00 |
| Tl113 | 3.60 | −0.61 −0.09 −3.55 | 0.32 | 0.00 |
| O13 | 4.48 | −0.41 2.41 −3.75 | 1.39 | 0.00 |
| O37 | 4.90 | 2.96 −3.13 −2.33 | 0.50 | 0.00 |
| O7 | 5.32 | 1.34 4.48 2.54 | 0.62 | 0.00 |
| O1 | 5.35 | 2.69 3.91 −2.48 | 0.37 | 0.00 |
| Tl124 | 5.55 | 1.38 −5.01 −1.93 | 0.36 | 0.00 |
| O55 | 5.74 | −3.03 0.85 −4.81 | 0.74 | 0.00 |
| O19 | 6.30 | 3.52 1.81 −4.90 | 0.82 | 0.00 |
| O40 | 6.83 | −6.38 0.09 2.42 | 0.55 | 0.00 |
| Ce102 | 7.31 | 1.98 −1.63 6.84 | 0.02 | 0.11 |
| Ce89 | 7.57 | 1.99 2.21 6.96 | 0.02 | 0.12 |
| Ce90 | 9.10 | −5.75 −1.64 6.86 | 0.00 | 0.29 |
| Ce107 | 9.16 | 5.80 −1.63 6.90 | 0.03 | 0.21 |

VASP's levels round the last filled one were these, in eV.

```
 spin component 1
 k-point     1 :       0.2300   -0.2300    0.2080
  band No.  band energies     occupation
    549       3.6999      1.00000
    550       3.8325      1.00000
    551       3.9079      1.00000
    552       4.0475      1.00000
    553       4.1984      1.00000
    554       5.1313      0.99123
    555       5.1987      0.00835
    556       5.2122      0.00041
    557       5.2256      0.00001
    558       5.2348      0.00000
    559       5.2525      0.00000
    560       5.2588      0.00000
 spin component 2
 k-point     1 :       0.2300   -0.2300    0.2080
  band No.  band energies     occupation
    548       3.6034      1.00000
    549       3.6997      1.00000
    550       3.8323      1.00000
    551       3.9078      1.00000
    552       4.0474      1.00000
    553       4.1984      1.00000
    554       5.2683      0.00000
    555       5.2739      0.00000
    556       5.2840      0.00000
    557       5.2923      0.00000
    558       5.2985      0.00000
    559       5.3059      0.00000
```

The mean potential at the atoms differs from the perfect cell's so that +0.151 eV is added to each, and the perfect cell's highest filled level, 4.232 eV, is taken away. The shares are from VASP's projections on the atoms.

| Spin | Band | Level (eV) | Filling | Atoms spanned | Largest shares |
|---|---|---|---|---|---|
| up | 553 | 0.12 | 1.00 | 21.6 | Tl113 12%, Tl119 10%, O5 7% |
| up | 554 | 1.05 | 0.99 | 7.4 | Ce90 26%, Ce107 19%, Ce89 10% |
| up | 555 | 1.12 | 0.01 | 8.3 | Ce89 23%, Ce93 18%, Ce90 15% |
| down | 553 | 0.12 | 1.00 | 21.5 | Tl113 12%, Tl119 10%, O5 7% |
| down | 554 | 1.19 | 0.00 | 3.1 | Ce93 56%, Ce99 6%, Ce110 5% |

The defect, or an ion beside it, has given up one or more of the electrons that its nominal charge would keep. The orbital that holds the electron, or part of it, spans 7.4 atoms and lies near the conduction band's edge, so the electron has gone to the band. Another start for this charge left no carrier in a band, and that one counts as the defect's own state. Its cell's energy is 1.26 eV lower than this.

##### Charge −1

VASP printed this energy after each step of the relaxation, in eV, and then these last iterations.

```
   1 F= -.24018208E+04 E0= -.24018208E+04  d E =-.897500E-16
   1 F= -.24022986E+04 E0= -.24022986E+04  d E =-.240230E+04
   2 F= -.24023708E+04 E0= -.24023708E+04  d E =-.240237E+04
   3 F= -.24023935E+04 E0= -.24023935E+04  d E =-.240239E+04
   4 F= -.24024103E+04 E0= -.24024103E+04  d E =-.240241E+04
   5 F= -.24024153E+04 E0= -.24024153E+04  d E =-.240242E+04
   6 F= -.24024195E+04 E0= -.24024195E+04  d E =-.240242E+04
   7 F= -.24024156E+04 E0= -.24024156E+04  d E =-.240242E+04
   8 F= -.24024234E+04 E0= -.24024234E+04  d E =-.240242E+04
   9 F= -.24024104E+04 E0= -.24024104E+04  d E =-.240241E+04
  10 F= -.24024253E+04 E0= -.24024253E+04  d E =-.240243E+04
  11 F= -.24024214E+04 E0= -.24024214E+04  d E =-.240242E+04
  12 F= -.24024271E+04 E0= -.24024271E+04  d E =-.240243E+04
  13 F= -.24024159E+04 E0= -.24024159E+04  d E =-.240242E+04
  14 F= -.24024284E+04 E0= -.24024284E+04  d E =-.240243E+04
  15 F= -.24024228E+04 E0= -.24024228E+04  d E =-.240242E+04
   1 F= -.24024233E+04 E0= -.24024233E+04  d E =-.953968E-28

       N       E                     dE             d eps       ncg     rms          rms(c)
DAV:   1    -0.240242334183E+04   -0.24024E+04   -0.65355E-05   608   0.257E-02    0.206E-02
DAV:   2    -0.240242334454E+04   -0.27091E-05   -0.37895E-05   616   0.162E-02    0.979E-03
DAV:   3    -0.240242334543E+04   -0.89531E-06   -0.15922E-05   592   0.970E-03
   1 F= -.24024233E+04 E0= -.24024233E+04  d E =-.953968E-28

  free  energy   TOTEN  =     -2402.42334543 eV
  energy  without entropy=    -2402.42334543  energy(sigma->0) =    -2402.42334543
```

At this charge every ion could keep its nominal one. It started from the perfect crystal's positions, slightly shaken. In 17 steps F fell by 0.60 eV, E0 ended at −2402.4234 eV, and the largest force ended at 0.107 eV/Å. Its electrons are even in number, and this run had no unpaired spins.

Its atoms are O 1 to 72, Zn 73 to 88, Ce 89 to 112 and Tl 113 to 127. These are the relaxed atoms nearest to the defect, and any others that moved far.

| Atom | From the defect (Å) | Offset x, y, z (Å) | Moved (Å) |
|---|---|---|---|
| O5 | 2.54 | −1.17 −2.21 0.43 | 0.10 |
| O39 | 2.73 | 2.01 −1.84 0.01 | 0.15 |
| Tl125 | 2.99 | −1.67 2.06 1.37 | 0.32 |
| Zn81 | 3.18 | 2.13 −1.40 1.91 | 0.08 |
| Tl119 | 3.23 | −1.97 −1.94 −1.68 | 0.21 |
| Zn85 | 3.24 | 0.44 −3.12 0.75 | 0.13 |
| Tl114 | 3.24 | 3.18 0.21 −0.60 | 0.27 |
| O36 | 3.26 | 2.03 −0.35 −2.53 | 0.09 |
| O25 | 3.32 | 1.36 3.00 0.41 | 0.08 |
| Zn88 | 3.33 | 1.60 −2.15 −1.97 | 0.07 |
| Tl117 | 3.34 | 0.98 2.52 −1.96 | 0.18 |
| Zn74 | 3.36 | −2.06 −1.71 2.02 | 0.07 |
| O4 | 3.37 | 1.87 0.27 2.79 | 0.13 |
| O57 | 3.40 | −1.76 0.04 2.91 | 0.02 |

VASP's levels round the last filled one were these, in eV.

```
 k-point     1 :       0.2300   -0.2300    0.2080
  band No.  band energies     occupation
    549       3.6915      2.00000
    550       3.7607      2.00000
    551       3.8031      2.00000
    552       4.0096      2.00000
    553       4.0883      2.00000
    554       4.1588      2.00000
    555       5.1219      0.00000
    556       5.1431      0.00000
    557       5.1588      0.00000
    558       5.1630      0.00000
    559       5.1771      0.00000
    560       5.1808      0.00000
```

The mean potential at the atoms differs from the perfect cell's so that +0.157 eV is added to each, and the perfect cell's highest filled level, 4.232 eV, is taken away. The shares are from VASP's projections on the atoms.

| Band | Level (eV) | Filling | Atoms spanned | Largest shares |
|---|---|---|---|---|
| 554 | 0.08 | 1.00 | 17.2 | Tl117 13%, Tl113 10%, O25 9% |
| 555 | 1.05 | 0.00 | 9.9 | Ce95 17%, Ce90 14%, Ce106 12% |

VASP's potentials at the atoms were these, in eV.

```
       1 -73.3791       2 -73.5270       3 -73.7494       4 -73.6272       5 -73.1496
       6 -73.6091       7 -73.4568       8 -73.6259       9 -73.8371      10 -73.7625
      11 -73.7683      12 -73.7861      13 -73.4453      14 -73.9378      15 -73.8217
      16 -73.7966      17 -73.6403      18 -73.5214      19 -73.4198      20 -73.4194
      21 -73.5172      22 -73.5442      23 -73.4962      24 -73.5447      25 -73.5423
      26 -73.5483      27 -73.8685      28 -73.6854      29 -73.8310      30 -73.5972
      31 -73.9096      32 -73.7347      33 -73.8971      34 -73.6424      35 -73.6053
      36 -73.3098      37 -73.3195      38 -73.5491      39 -73.5495      40 -73.5528
      41 -73.5867      42 -73.5854      43 -73.4072      44 -73.5872      45 -73.8139
      46 -73.7669      47 -73.7593      48 -73.7811      49 -73.4557      50 -73.9350
      51 -73.8070      52 -73.7637      53 -73.6531      54 -73.5217      55 -73.4407
      56 -73.4145      57 -73.5840      58 -73.5230      59 -73.4938      60 -73.5951
      61 -73.4371      62 -73.5589      63 -73.8673      64 -73.6652      65 -73.8355
      66 -73.5907      67 -73.9283      68 -73.7558      69 -73.9156      70 -73.6714
      71 -73.6243      72 -73.3650      73 -38.4571      74 -38.4327      75 -38.5917
      76 -38.4588      77 -38.7034      78 -38.5663      79 -38.2495      80 -38.4966
      81 -38.3729      82 -38.5509      83 -38.5817      84 -38.4120      85 -38.4287
      86 -38.5361      87 -38.2762      88 -38.3461      89 -85.5142      90 -85.5868
      91 -85.3163      92 -85.1558      93 -85.2924      94 -85.6203      95 -85.5728
      96 -85.5070      97 -85.2762      98 -85.4552      99 -85.3491     100 -84.9673
     101 -85.5266     102 -85.5709     103 -85.3484     104 -85.1538     105 -85.3108
     106 -85.6170     107 -85.5647     108 -85.5159     109 -85.3091     110 -85.4702
     111 -85.3705     112 -85.0022     113 -89.7082     114 -90.1160     115 -90.1163
     116 -89.8599     117 -89.6607     118 -89.6929     119 -89.7871     120 -89.8058
     121 -90.2595     122 -90.1272     123 -89.7175     124 -89.6589     125 -89.7414
     126 -90.2297     127 -90.0096
```

The point-charge model gives +0.060 eV for the images. Beyond 5.49 Å the 93 far atoms' potentials differ from the model's by +0.154 V, with a scatter of 0.024 V. So E_corr = 0.060 − (−1)(0.154) = +0.213 eV.

E_defect − E_perfect = −2402.4234 − (−2460.9688) = 58.545 eV.

With the second sampling of k the same atoms gave this.

```
   1 F= -.24023705E+04 E0= -.24023705E+04  d E =-.532378E-27
```

There the difference is −2402.3705 − (−2460.9012) = 58.531 eV. The error bar is √(0.015² + 0.024² + 0.011²), which is rounded to 0.03 eV.

Against the pure elements, with E_F = 0, E_f = 58.545 + (0.213) + (−52.815) + (−1)(4.198) = 1.75 ± 0.03 eV. It becomes 1.75 + (−0.31) = 1.44 eV when O-rich and 1.75 + (0.10) = 1.84 eV when O-poor.

##### Its transition levels

Its lowest states cross where E_F = (1.33 − (0.94))/1 = 0.39 eV, from +1 to 0 and E_F = (1.75 − (1.33))/1 = 0.42 eV, from 0 to −1.

#### The Tl interstitial, from void 1

##### Charge +1

VASP printed this energy after each step of the relaxation, in eV, and then these last iterations.

```
   1 F= -.25181833E+04 E0= -.25181833E+04  d E =-.268117E-45
   1 F= -.25182968E+04 E0= -.25182968E+04  d E =-.251830E+04
   2 F= -.25183375E+04 E0= -.25183375E+04  d E =-.251834E+04
   3 F= -.25183574E+04 E0= -.25183574E+04  d E =-.251836E+04
   4 F= -.25183715E+04 E0= -.25183715E+04  d E =-.251837E+04
   5 F= -.25183826E+04 E0= -.25183826E+04  d E =-.251838E+04
   6 F= -.25183916E+04 E0= -.25183916E+04  d E =-.251839E+04
   7 F= -.25184028E+04 E0= -.25184028E+04  d E =-.251840E+04
   8 F= -.25184100E+04 E0= -.25184100E+04  d E =-.251841E+04
   9 F= -.25184157E+04 E0= -.25184157E+04  d E =-.251842E+04
  10 F= -.25184241E+04 E0= -.25184241E+04  d E =-.251842E+04
  11 F= -.25184324E+04 E0= -.25184324E+04  d E =-.251843E+04
  12 F= -.25184448E+04 E0= -.25184448E+04  d E =-.251844E+04
  13 F= -.25184611E+04 E0= -.25184611E+04  d E =-.251846E+04
  14 F= -.25184581E+04 E0= -.25184581E+04  d E =-.251846E+04
  15 F= -.25184813E+04 E0= -.25184813E+04  d E =-.251848E+04
  16 F= -.25184885E+04 E0= -.25184885E+04  d E =-.251849E+04
  17 F= -.25184948E+04 E0= -.25184948E+04  d E =-.251849E+04
  18 F= -.25184916E+04 E0= -.25184916E+04  d E =-.251849E+04
  19 F= -.25184998E+04 E0= -.25184998E+04  d E =-.251850E+04
  20 F= -.25184939E+04 E0= -.25184939E+04  d E =-.251849E+04
  21 F= -.25185019E+04 E0= -.25185019E+04  d E =-.251850E+04
  22 F= -.25185021E+04 E0= -.25185021E+04  d E =-.251850E+04
   1 F= -.25185015E+04 E0= -.25185015E+04  d E =-.117087E-14

       N       E                     dE             d eps       ncg     rms          rms(c)
...
DAV:   7    -0.251850232795E+04    0.44683E-02   -0.94856E-02  1808   0.628E-01    0.481E-01
DAV:   8    -0.251850198467E+04    0.34329E-03   -0.12462E-02  1824   0.325E-01    0.426E-01
DAV:   9    -0.251850157066E+04    0.41401E-03   -0.10520E-02  1376   0.224E-01    0.261E-01
DAV:  10    -0.251850163968E+04   -0.69017E-04   -0.92718E-03  1432   0.200E-01    0.175E-01
DAV:  11    -0.251850173988E+04   -0.10020E-03   -0.27597E-03  1160   0.120E-01    0.186E-01
DAV:  12    -0.251850154037E+04    0.19951E-03   -0.14076E-03   960   0.997E-02
   1 F= -.25185015E+04 E0= -.25185015E+04  d E =-.117087E-14

  free  energy   TOTEN  =     -2518.50154037 eV
  energy  without entropy=    -2518.50154037  energy(sigma->0) =    -2518.50154037
```

At this charge every ion could keep its nominal one. It started from PET-OMat's structure, slightly shaken. In 24 steps F fell by 0.32 eV, E0 ended at −2518.5015 eV, and the largest force ended at 0.080 eV/Å. Its electrons are even in number, and this run had no unpaired spins.

Its atoms are O 1 to 72, Zn 73 to 88, Ce 89 to 112 and Tl 113 to 129. These are the relaxed atoms nearest to the defect, and any others that moved far.

| Atom | From the defect (Å) | Offset x, y, z (Å) | Moved (Å) |
|---|---|---|---|
| Tl129 (the defect's) | 0.00 | 0.00 0.00 0.00 |  |
| O54 | 2.52 | 0.62 1.97 −1.44 | 0.05 |
| O61 | 2.53 | 2.03 0.23 1.49 | 0.11 |
| Zn85 | 2.92 | 1.09 1.88 1.95 | 0.11 |
| Tl125 | 3.04 | 2.45 −0.21 −1.80 | 1.04 |
| Tl118 | 3.11 | −1.32 −0.57 2.76 | 0.25 |
| Tl115 | 3.21 | −2.54 −0.41 −1.93 | 0.65 |
| Tl127 | 3.23 | 0.70 −2.87 1.31 | 0.22 |
| O5 | 3.29 | −0.48 2.89 1.49 | 0.09 |
| Tl120 | 3.46 | −1.47 3.03 −0.79 | 0.15 |
| Zn83 | 3.62 | 0.21 1.46 −3.30 | 0.19 |
| Tl121 | 3.63 | 0.28 −2.56 −2.55 | 0.04 |
| Zn88 | 3.81 | 2.29 2.89 −0.95 | 0.05 |
| Tl116 | 3.88 | −3.48 1.31 1.11 | 0.05 |
| O19 | 5.48 | −3.64 −0.98 −3.97 | 0.95 |

VASP's levels round the last filled one were these, in eV.

```
 k-point     1 :       0.2300   -0.2300    0.2080
  band No.  band energies     occupation
    561       3.9578      2.00000
    562       4.0182      2.00000
    563       4.1689      2.00000
    564       4.2200      2.00000
    565       4.2890      2.00000
    566       4.4366      2.00000
    567       5.4819      0.00000
    568       5.5059      0.00000
    569       5.5152      0.00000
    570       5.5244      0.00000
    571       5.5336      0.00000
    572       5.5409      0.00000
```

The mean potential at the atoms differs from the perfect cell's so that −0.147 eV is added to each, and the perfect cell's highest filled level, 4.232 eV, is taken away. The shares are from VASP's projections on the atoms.

| Band | Level (eV) | Filling | Atoms spanned | Largest shares |
|---|---|---|---|---|
| 566 | 0.06 | 1.00 | 27.7 | Tl118 11%, Tl129 7%, Tl115 4% |
| 567 | 1.10 | 0.00 | 8.7 | Ce106 25%, Ce94 13%, Ce107 9% |

VASP's potentials at the atoms were these, in eV.

```
       1 -73.1810       2 -73.2547       3 -73.4833       4 -73.2203       5 -73.2593
       6 -73.3089       7 -73.1217       8 -73.2685       9 -73.4470      10 -73.4347
      11 -73.3039      12 -73.3240      13 -73.0241      14 -73.5228      15 -73.4803
      16 -73.4020      17 -73.3404      18 -73.2129      19 -73.1823      20 -73.0843
      21 -73.2168      22 -73.2085      23 -73.2862      24 -73.2072      25 -73.2339
      26 -73.3471      27 -73.4745      28 -73.3048      29 -73.5611      30 -73.2981
      31 -73.5046      32 -73.4241      33 -73.5412      34 -73.2877      35 -73.3141
      36 -73.0821      37 -73.2384      38 -73.1797      39 -73.4839      40 -73.1992
      41 -73.3119      42 -73.3139      43 -73.1566      44 -73.2479      45 -73.4182
      46 -73.4283      47 -73.4053      48 -73.4507      49 -73.1805      50 -73.6012
      51 -73.4669      52 -73.3765      53 -73.2435      54 -73.3520      55 -73.1383
      56 -73.1790      57 -73.1611      58 -73.2550      59 -73.1743      60 -73.1858
      61 -73.2755      62 -73.3268      63 -73.5195      64 -73.2924      65 -73.4915
      66 -73.2473      67 -73.5252      68 -73.4273      69 -73.5052      70 -73.3141
      71 -73.2925      72 -73.0660      73 -38.1100      74 -38.1837      75 -38.1819
      76 -38.1446      77 -38.3657      78 -38.1743      79 -38.1398      80 -38.1746
      81 -38.1400      82 -38.2114      83 -38.3088      84 -38.2100      85 -38.4123
      86 -38.1994      87 -37.9975      88 -38.2249      89 -85.1634      90 -85.1999
      91 -84.9931      92 -84.9557      93 -85.0739      94 -85.2733      95 -85.1466
      96 -85.0914      97 -84.9007      98 -85.1161      99 -84.9480     100 -84.6440
     101 -85.1604     102 -85.2247     103 -84.9842     104 -84.8774     105 -84.9461
     106 -85.2816     107 -85.1922     108 -85.1433     109 -84.9162     110 -85.0867
     111 -84.9892     112 -84.6620     113 -89.5619     114 -89.9152     115 -89.9619
     116 -89.5466     117 -89.4021     118 -89.3284     119 -89.8992     120 -89.8711
     121 -89.4567     122 -89.9712     123 -89.8679     124 -89.5530     125 -89.8824
     126 -89.3257     127 -89.8773     128 -89.6533     129 -90.0352
```

The point-charge model gives +0.060 eV for the images. Beyond 5.49 Å the 87 far atoms' potentials differ from the model's by −0.125 V, with a scatter of 0.053 V. So E_corr = 0.060 − (+1)(−0.125) = +0.185 eV.

E_defect − E_perfect = −2518.5015 − (−2460.9688) = −57.533 eV.

With the second sampling of k the same atoms gave this.

```
   1 F= -.25185668E+04 E0= -.25185668E+04  d E =-.441091E-39
```

There the difference is −2518.5668 − (−2460.9012) = −57.666 eV. The error bar is √(0.133² + 0.053² + 0.004²), which is rounded to 0.15 eV.

Against the pure elements, with E_F = 0, E_f = −57.533 + (0.185) − (−52.815) + (+1)(4.198) = −0.34 ± 0.15 eV. It becomes −0.34 − (−0.31) = −0.03 eV when O-rich and −0.34 − (0.10) = −0.43 eV when O-poor.

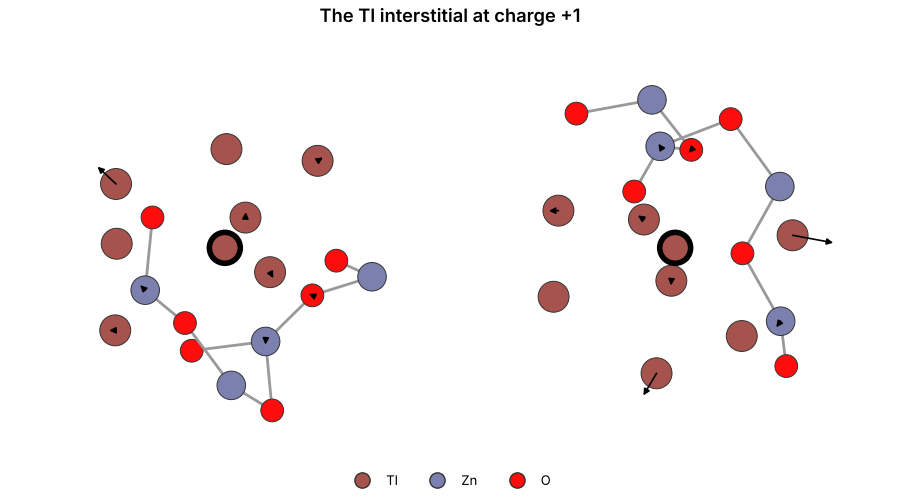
The relaxed atoms within 4.4 Å of the Tl interstitial at charge +1, in two views. The defect's own atom has a thick black ring. An arrow starts at an atom's new place and shows the move that brought it there, at true scale, where that is over 0.1 Å.

##### Charge 0

VASP printed this energy after each step of the relaxation, in eV, and then these last iterations.

```
   1 F= -.25122937E+04 E0= -.25122929E+04  d E =-.155399E-02  mag=     1.0000
   1 F= -.25126898E+04 E0= -.25126885E+04  d E =-.251269E+04  mag=     1.0000
   2 F= -.25127622E+04 E0= -.25127609E+04  d E =-.251276E+04  mag=     1.0000
   3 F= -.25128219E+04 E0= -.25128205E+04  d E =-.251282E+04  mag=     1.0000
   4 F= -.25128514E+04 E0= -.25128499E+04  d E =-.251285E+04  mag=     1.0000
   5 F= -.25128635E+04 E0= -.25128618E+04  d E =-.251286E+04  mag=     1.0000
   6 F= -.25127924E+04 E0= -.25127899E+04  d E =-.251279E+04  mag=     1.0000
   7 F= -.25128747E+04 E0= -.25128723E+04  d E =-.251287E+04  mag=     1.0000
   8 F= -.25128380E+04 E0= -.25128355E+04  d E =-.251284E+04  mag=     1.0000
   9 F= -.25128839E+04 E0= -.25128814E+04  d E =-.251288E+04  mag=     1.0000
  10 F= -.25128614E+04 E0= -.25128588E+04  d E =-.251286E+04  mag=     1.0000
  11 F= -.25128915E+04 E0= -.25128891E+04  d E =-.251289E+04  mag=     1.0000
  12 F= -.25128966E+04 E0= -.25128941E+04  d E =-.251290E+04  mag=     1.0000
  13 F= -.25128798E+04 E0= -.25128776E+04  d E =-.251288E+04  mag=     1.0000
  14 F= -.25125938E+04 E0= -.25125933E+04  d E =-.251259E+04  mag=     1.0000
  15 F= -.25128762E+04 E0= -.25128750E+04  d E =-.251288E+04  mag=     1.0000
  16 F= -.25128464E+04 E0= -.25128447E+04  d E =-.251285E+04  mag=     1.0000
  17 F= -.25129016E+04 E0= -.25129005E+04  d E =-.251290E+04  mag=     1.0000
  18 F= -.25129035E+04 E0= -.25129023E+04  d E =-.251290E+04  mag=     1.0000
  19 F= -.25129141E+04 E0= -.25129130E+04  d E =-.251291E+04  mag=     1.0000
  20 F= -.25129175E+04 E0= -.25129164E+04  d E =-.251292E+04  mag=     1.0000
  21 F= -.25129243E+04 E0= -.25129230E+04  d E =-.251292E+04  mag=     1.0000
  22 F= -.25128211E+04 E0= -.25128195E+04  d E =-.251282E+04  mag=     1.0000
  23 F= -.25129298E+04 E0= -.25129284E+04  d E =-.251293E+04  mag=     1.0000
  24 F= -.25129221E+04 E0= -.25129200E+04  d E =-.251292E+04  mag=     1.0000
  25 F= -.25129462E+04 E0= -.25129444E+04  d E =-.251295E+04  mag=     1.0000
  26 F= -.25129537E+04 E0= -.25129520E+04  d E =-.251295E+04  mag=     1.0000
  27 F= -.25129559E+04 E0= -.25129541E+04  d E =-.251296E+04  mag=     1.0000
   1 F= -.25129606E+04 E0= -.25129586E+04  d E =-.403328E-02  mag=     1.0000

       N       E                     dE             d eps       ncg     rms          rms(c)
DAV:   1    -0.251296135086E+04   -0.25130E+04   -0.15121E-02  1488   0.123E-01    0.886E-01
DAV:   2    -0.251296063761E+04    0.71325E-03   -0.44042E-03  1280   0.953E-02    0.415E-01
DAV:   3    -0.251296058946E+04    0.48148E-04   -0.56237E-04  1280   0.423E-02
   1 F= -.25129606E+04 E0= -.25129586E+04  d E =-.403328E-02  mag=     1.0000

  free  energy   TOTEN  =     -2512.96058946 eV
  energy  without entropy=    -2512.95655617  energy(sigma->0) =    -2512.95857282
```

It started from PET-OMat's structure, with the bonds round one or two ions bent to hold the extra charge, slightly shaken. In 29 steps F fell by 0.67 eV, E0 ended at −2512.9586 eV, and the largest force ended at 0.132 eV/Å. The cell's moment is 1.00 μB.

Its atoms are O 1 to 72, Zn 73 to 88, Ce 89 to 112 and Tl 113 to 129. These are the relaxed atoms nearest to the defect, and any others that moved far or hold much spin, with the moments that VASP found in their spheres.

| Atom | From the defect (Å) | Offset x, y, z (Å) | Moved (Å) | Moment (μB) |
|---|---|---|---|---|
| Tl129 (the defect's) | 0.00 | 0.00 0.00 0.00 |  | 0.00 |
| O61 | 2.51 | 2.00 0.27 1.48 | 0.05 | 0.00 |
| O54 | 2.54 | 0.53 2.00 −1.46 | 0.06 | 0.00 |
| Zn85 | 2.90 | 1.02 1.90 1.94 | 0.11 | 0.00 |
| Tl125 | 3.02 | 2.38 −0.22 −1.84 | 1.08 | 0.00 |
| Tl118 | 3.12 | −1.41 −0.52 2.74 | 0.24 | 0.00 |
| Tl115 | 3.14 | −2.48 −0.26 −1.91 | 0.48 | 0.00 |
| Tl127 | 3.20 | 0.61 −2.85 1.33 | 0.25 | 0.00 |
| O5 | 3.31 | −0.55 2.91 1.48 | 0.08 | 0.00 |
| Tl120 | 3.52 | −1.52 3.07 −0.81 | 0.14 | 0.00 |
| Tl121 | 3.62 | 0.15 −2.52 −2.60 | 0.07 | 0.00 |
| Zn83 | 3.67 | 0.16 1.52 −3.34 | 0.15 | 0.00 |
| Zn88 | 3.76 | 2.21 2.89 −0.95 | 0.04 | 0.00 |
| Tl116 | 3.97 | −3.57 1.37 1.10 | 0.04 | 0.00 |
| O19 | 5.23 | −3.33 −1.19 −3.85 | 0.47 | 0.00 |
| Ce94 | 6.65 | −3.23 −2.44 5.28 | 0.05 | 0.19 |
| Ce106 | 7.33 | 4.52 −2.41 5.24 | 0.01 | 0.29 |
| Ce95 | 8.81 | −1.34 3.45 8.00 | 0.01 | 0.10 |

VASP's levels round the last filled one were these, in eV.

```
 spin component 1
 k-point     1 :       0.2300   -0.2300    0.2080
  band No.  band energies     occupation
    562       4.0373      1.00000
    563       4.1662      1.00000
    564       4.2030      1.00000
    565       4.2810      1.00000
    566       4.5021      1.00000
    567       5.5062      0.92447
    568       5.5468      0.07529
    569       5.5758      0.00024
    570       5.6172      0.00000
    571       5.6293      0.00000
    572       5.6348      0.00000
    573       5.6419      0.00000
 spin component 2
 k-point     1 :       0.2300   -0.2300    0.2080
  band No.  band energies     occupation
    561       3.9447      1.00000
    562       4.0369      1.00000
    563       4.1661      1.00000
    564       4.2030      1.00000
    565       4.2809      1.00000
    566       4.5020      1.00000
    567       5.6628      0.00000
    568       5.6818      0.00000
    569       5.6866      0.00000
    570       5.6888      0.00000
    571       5.6972      0.00000
    572       5.7009      0.00000
```

The mean potential at the atoms differs from the perfect cell's so that −0.181 eV is added to each, and the perfect cell's highest filled level, 4.232 eV, is taken away. The shares are from VASP's projections on the atoms.

| Spin | Band | Level (eV) | Filling | Atoms spanned | Largest shares |
|---|---|---|---|---|---|
| up | 567 | 1.09 | 0.92 | 8.4 | Ce106 25%, Ce94 14%, Ce95 9% |
| up | 568 | 1.13 | 0.08 | 4.7 | Ce94 35%, Ce106 27%, Ce108 8% |
| down | 566 | 0.09 | 1.00 | 24.7 | Tl129 10%, Tl118 9%, Tl115 7% |
| down | 567 | 1.25 | 0.00 | 13.6 | Ce101 15%, Ce89 12%, Ce96 7% |

The orbital that holds the electron, or part of it, spans 8.4 atoms and lies near the conduction band's edge, so the electron has gone to the band. From this start the defect doesn't localise that carrier, so this isn't counted as a charge state of its own. The carrier is taken as free, which leaves out any weaker binding.

##### Its transition levels

Only charge +1 counts as a state of its own, so no level is found.

#### The Tl-on-Ce antisite, on site Ce11

##### Charge 0

VASP printed this energy after each step of the relaxation, in eV, and then these last iterations.

```
   1 F= -.24719355E+04 E0= -.24719310E+04  d E =-.897334E-02  mag=     1.0000
   1 F= -.24721164E+04 E0= -.24721112E+04  d E =-.247212E+04  mag=     1.0000
   2 F= -.24734198E+04 E0= -.24734145E+04  d E =-.247342E+04  mag=     1.0000
   3 F= -.24734822E+04 E0= -.24734771E+04  d E =-.247348E+04  mag=     1.0000
   4 F= -.24735178E+04 E0= -.24735129E+04  d E =-.247352E+04  mag=     1.0000
   5 F= -.24735285E+04 E0= -.24735235E+04  d E =-.247353E+04  mag=     1.0000
   6 F= -.24735461E+04 E0= -.24735416E+04  d E =-.247355E+04  mag=     1.0000
   7 F= -.24735454E+04 E0= -.24735415E+04  d E =-.247355E+04  mag=     1.0000
   8 F= -.24735551E+04 E0= -.24735522E+04  d E =-.247356E+04  mag=     1.0000
   9 F= -.24735775E+04 E0= -.24735775E+04  d E =-.247358E+04  mag=     1.0000
  10 F= -.24736074E+04 E0= -.24736074E+04  d E =-.247361E+04  mag=     1.0000
  11 F= -.24736238E+04 E0= -.24736238E+04  d E =-.247362E+04  mag=     1.0000
  12 F= -.24736321E+04 E0= -.24736321E+04  d E =-.247363E+04  mag=     1.0000
  13 F= -.24736373E+04 E0= -.24736373E+04  d E =-.247364E+04  mag=     1.0000
  14 F= -.24736289E+04 E0= -.24736289E+04  d E =-.247363E+04  mag=     1.0000
  15 F= -.24736436E+04 E0= -.24736436E+04  d E =-.247364E+04  mag=     1.0000
  16 F= -.24736436E+04 E0= -.24736436E+04  d E =-.247364E+04  mag=     1.0000
  17 F= -.24736321E+04 E0= -.24736321E+04  d E =-.247363E+04  mag=     1.0000
  18 F= -.24736472E+04 E0= -.24736472E+04  d E =-.247365E+04  mag=     1.0000
  19 F= -.24736357E+04 E0= -.24736357E+04  d E =-.247364E+04  mag=     1.0000
  20 F= -.24736516E+04 E0= -.24736516E+04  d E =-.247365E+04  mag=     1.0000
  21 F= -.24736431E+04 E0= -.24736431E+04  d E =-.247364E+04  mag=     1.0000
  22 F= -.24736551E+04 E0= -.24736551E+04  d E =-.247366E+04  mag=     1.0000
  23 F= -.24736407E+04 E0= -.24736407E+04  d E =-.247364E+04  mag=     1.0000
  24 F= -.24736577E+04 E0= -.24736577E+04  d E =-.247366E+04  mag=     1.0000
  25 F= -.24736173E+04 E0= -.24736173E+04  d E =-.247362E+04  mag=     1.0000
  26 F= -.24736594E+04 E0= -.24736594E+04  d E =-.247366E+04  mag=     1.0000
  27 F= -.24736582E+04 E0= -.24736582E+04  d E =-.247366E+04  mag=     1.0000
  28 F= -.24735229E+04 E0= -.24735229E+04  d E =-.247352E+04  mag=     1.0000
  29 F= -.24736557E+04 E0= -.24736557E+04  d E =-.247366E+04  mag=     1.0000
   1 F= -.24736578E+04 E0= -.24736578E+04  d E =-.172067E-12  mag=     1.0000

       N       E                     dE             d eps       ncg     rms          rms(c)
DAV:   1    -0.247365776164E+04   -0.24737E+04   -0.27084E-04  1248   0.394E-02    0.719E-02
DAV:   2    -0.247365777323E+04   -0.11600E-04   -0.12794E-04  1248   0.305E-02    0.205E-02
DAV:   3    -0.247365777983E+04   -0.65982E-05   -0.73259E-05  1248   0.193E-02
   1 F= -.24736578E+04 E0= -.24736578E+04  d E =-.172067E-12  mag=     1.0000

  free  energy   TOTEN  =     -2473.65777983 eV
  energy  without entropy=    -2473.65777983  energy(sigma->0) =    -2473.65777983
```

It started from PET-OMat's structure, with the bonds round one or two ions bent to hold the extra charge, slightly shaken. In 31 steps F fell by 1.72 eV, E0 ended at −2473.6578 eV, and the largest force ended at 0.093 eV/Å. The cell's moment is 1.00 μB.

Its atoms are O 1 to 72, Zn 73 to 88, Ce 89 to 111 and Tl 112 to 128. These are the relaxed atoms nearest to the defect, and any others that moved far or hold much spin, with the moments that VASP found in their spheres.

| Atom | From the defect (Å) | Offset x, y, z (Å) | Moved (Å) | Moment (μB) |
|---|---|---|---|---|
| Tl112 (the defect's) | 0.00 | 0.00 0.00 0.00 | 0.08 | 0.00 |
| O26 | 2.20 | −1.83 0.16 1.22 | 0.11 | 0.00 |
| O71 | 2.21 | 1.87 0.12 1.17 | 0.16 | 0.04 |
| O30 | 2.26 | 0.00 1.95 −1.15 | 0.04 | 0.00 |
| O65 | 2.27 | 0.01 −1.82 −1.35 | 0.11 | 0.00 |
| O31 | 2.56 | −2.10 0.03 −1.46 | 0.14 | 0.00 |
| O56 | 2.58 | −0.05 −1.97 1.66 | 0.41 | 0.00 |
| O68 | 2.59 | 2.07 0.06 −1.56 | 0.16 | 0.00 |
| Zn84 | 3.27 | −1.89 −1.57 2.17 | 0.11 | 0.00 |
| Zn75 | 3.34 | 2.05 −1.71 2.02 | 0.23 | 0.00 |
| Zn79 | 3.62 | −2.22 1.78 2.24 | 0.11 | 0.00 |
| O19 | 3.69 | −0.97 3.10 1.75 | 0.04 | 0.01 |
| Ce103 | 3.73 | 0.04 −3.73 0.03 | 0.06 | 0.00 |
| Ce106 | 3.83 | −1.98 −1.86 −2.70 | 0.04 | 0.00 |
| O37 | 5.08 | −2.29 −2.05 4.04 | 0.19 | 0.12 |
| O54 | 6.72 | −5.17 −1.53 4.01 | 0.23 | 0.11 |
| Tl125 | 7.01 | −4.01 −3.60 4.48 | 0.13 | 0.18 |

VASP's levels round the last filled one were these, in eV.

```
 spin component 1
 k-point     1 :       0.2300   -0.2300    0.2080
  band No.  band energies     occupation
    556       3.7320      1.00000
    557       3.8142      1.00000
    558       3.9003      1.00000
    559       4.0022      1.00000
    560       4.1142      1.00000
    561       4.1590      1.00000
    562       5.3144      0.00000
    563       5.3470      0.00000
    564       5.3512      0.00000
    565       5.3628      0.00000
    566       5.3679      0.00000
    567       5.3759      0.00000
 spin component 2
 k-point     1 :       0.2300   -0.2300    0.2080
  band No.  band energies     occupation
    555       3.7297      1.00000
    556       3.7826      1.00000
    557       3.8495      1.00000
    558       3.9353      1.00000
    559       4.0300      1.00000
    560       4.1317      1.00000
    561       4.5303      0.00000
    562       5.3143      0.00000
    563       5.3470      0.00000
    564       5.3513      0.00000
    565       5.3628      0.00000
    566       5.3680      0.00000
```

The mean potential at the atoms differs from the perfect cell's so that +0.033 eV is added to each, and the perfect cell's highest filled level, 4.232 eV, is taken away. The shares are from VASP's projections on the atoms.

| Spin | Band | Level (eV) | Filling | Atoms spanned | Largest shares |
|---|---|---|---|---|---|
| up | 561 | −0.04 | 1.00 | 17.6 | Tl125 16%, Tl121 10%, O61 6% |
| up | 562 | 1.12 | 0.00 | 3.8 | Ce105 49%, Ce95 9%, Ce107 9% |
| down | 560 | −0.07 | 1.00 | 18.7 | O25 11%, O1 11%, Tl116 9% |
| down | 561 | 0.33 | 0.00 | 9.6 | Tl125 25%, O37 11%, O54 10% |

The orbital that holds the hole, or part of it, spans 9.6 atoms and lies near the valence band's edge, so the hole has gone to the band. From this start the defect doesn't localise that carrier, so this isn't counted as a charge state of its own. The carrier is taken as free, which leaves out any weaker binding.

##### Charge −1

VASP printed this energy after each step of the relaxation, in eV, and then these last iterations.

```
   1 F= -.24682020E+04 E0= -.24682020E+04  d E =-.458944E-44  mag=     0.0000
   1 F= -.24688277E+04 E0= -.24688277E+04  d E =-.246883E+04  mag=    -0.0000
   2 F= -.24691751E+04 E0= -.24691751E+04  d E =-.246918E+04  mag=     0.0000
   3 F= -.24692240E+04 E0= -.24692240E+04  d E =-.246922E+04  mag=    -0.0000
   4 F= -.24692538E+04 E0= -.24692538E+04  d E =-.246925E+04  mag=     0.0000
   5 F= -.24692707E+04 E0= -.24692707E+04  d E =-.246927E+04  mag=    -0.0000
   6 F= -.24692863E+04 E0= -.24692863E+04  d E =-.246929E+04  mag=     0.0000
   7 F= -.24692766E+04 E0= -.24692766E+04  d E =-.246928E+04  mag=    -0.0000
   8 F= -.24693019E+04 E0= -.24693019E+04  d E =-.246930E+04  mag=    -0.0000
   9 F= -.24693052E+04 E0= -.24693052E+04  d E =-.246931E+04  mag=    -0.0000
  10 F= -.24693084E+04 E0= -.24693084E+04  d E =-.246931E+04  mag=    -0.0000
  11 F= -.24686586E+04 E0= -.24686586E+04  d E =-.246866E+04  mag=     0.0000
  12 F= -.24693050E+04 E0= -.24693050E+04  d E =-.246930E+04  mag=     0.0000
  13 F= -.24692227E+04 E0= -.24692227E+04  d E =-.246922E+04  mag=     0.0000
  14 F= -.24693052E+04 E0= -.24693052E+04  d E =-.246931E+04  mag=    -0.0000
  15 F= -.24692914E+04 E0= -.24692914E+04  d E =-.246929E+04  mag=    -0.0000
  16 F= -.24693118E+04 E0= -.24693118E+04  d E =-.246931E+04  mag=    -0.0000
  17 F= -.24693165E+04 E0= -.24693165E+04  d E =-.246932E+04  mag=    -0.0000
  18 F= -.24693173E+04 E0= -.24693173E+04  d E =-.246932E+04  mag=    -0.0000
  19 F= -.24693212E+04 E0= -.24693212E+04  d E =-.246932E+04  mag=     0.0000
  20 F= -.24693189E+04 E0= -.24693189E+04  d E =-.246932E+04  mag=     0.0000
  21 F= -.24693223E+04 E0= -.24693223E+04  d E =-.246932E+04  mag=    -0.0000
  22 F= -.24693192E+04 E0= -.24693192E+04  d E =-.246932E+04  mag=    -0.0000
  23 F= -.24693239E+04 E0= -.24693239E+04  d E =-.246932E+04  mag=     0.0000
  24 F= -.24693215E+04 E0= -.24693215E+04  d E =-.246932E+04  mag=     0.0000
  25 F= -.24693251E+04 E0= -.24693251E+04  d E =-.246933E+04  mag=    -0.0000
  26 F= -.24693163E+04 E0= -.24693163E+04  d E =-.246932E+04  mag=    -0.0000
   1 F= -.24693167E+04 E0= -.24693167E+04  d E =-.180092E-22  mag=    -0.0000

       N       E                     dE             d eps       ncg     rms          rms(c)
DAV:   1    -0.246931671717E+04   -0.24693E+04   -0.62867E-05  1248   0.166E-02    0.289E-02
DAV:   2    -0.246931671942E+04   -0.22422E-05   -0.29972E-05  1248   0.157E-02    0.119E-02
DAV:   3    -0.246931672110E+04   -0.16860E-05   -0.15807E-05  1200   0.805E-03
   1 F= -.24693167E+04 E0= -.24693167E+04  d E =-.180092E-22  mag=    -0.0000

  free  energy   TOTEN  =     -2469.31672110 eV
  energy  without entropy=    -2469.31672110  energy(sigma->0) =    -2469.31672110
```

It has 2 holes more than the nominal charges would give. It started from the perfect crystal's positions, with the bonds round one or two ions bent to hold the extra charge, slightly shaken. In 28 steps F fell by 1.11 eV, E0 ended at −2469.3167 eV, and the largest force ended at 0.098 eV/Å. The cell's moment is 0.00 μB.

Its atoms are O 1 to 72, Zn 73 to 88, Ce 89 to 111 and Tl 112 to 128. These are the relaxed atoms nearest to the defect, and any others that moved far or hold much spin, with the moments that VASP found in their spheres.

| Atom | From the defect (Å) | Offset x, y, z (Å) | Moved (Å) | Moment (μB) |
|---|---|---|---|---|
| Tl112 (the defect's) | 0.00 | 0.00 0.00 0.00 | 0.08 | 0.00 |
| O26 | 2.21 | −1.82 0.24 1.23 | 0.06 | 0.00 |
| O71 | 2.22 | 1.90 0.03 1.15 | 0.07 | 0.00 |
| O30 | 2.27 | 0.00 1.97 −1.12 | 0.02 | 0.00 |
| O65 | 2.29 | −0.01 −1.82 −1.39 | 0.07 | 0.00 |
| O56 | 2.52 | −0.11 −1.96 1.58 | 0.32 | 0.00 |
| O31 | 2.55 | −2.10 0.05 −1.45 | 0.12 | 0.00 |
| O68 | 2.58 | 2.05 0.08 −1.57 | 0.17 | 0.00 |
| Zn84 | 3.25 | −1.90 −1.48 2.18 | 0.08 | 0.00 |
| Zn75 | 3.37 | 2.03 −1.75 2.03 | 0.21 | 0.00 |
| Zn79 | 3.67 | −2.23 1.83 2.26 | 0.06 | 0.00 |
| Ce103 | 3.71 | 0.01 −3.71 0.03 | 0.06 | 0.00 |
| O19 | 3.82 | −1.06 3.22 1.75 | 0.12 | 0.00 |
| Ce106 | 3.82 | −1.99 −1.84 −2.70 | 0.05 | 0.00 |

VASP's levels round the last filled one were these, in eV. The second spin's were the same.

```
 spin component 1
 k-point     1 :       0.2300   -0.2300    0.2080
  band No.  band energies     occupation
    556       3.7978      1.00000
    557       3.8801      1.00000
    558       3.9426      1.00000
    559       4.0817      1.00000
    560       4.1937      1.00000
    561       4.2100      1.00000
    562       5.2802      0.00000
    563       5.3032      0.00000
    564       5.3104      0.00000
    565       5.3206      0.00000
    566       5.3287      0.00000
    567       5.3361      0.00000
```

The mean potential at the atoms differs from the perfect cell's so that +0.023 eV is added to each, and the perfect cell's highest filled level, 4.232 eV, is taken away. The shares are from VASP's projections on the atoms.

| Band | Level (eV) | Filling | Atoms spanned | Largest shares |
|---|---|---|---|---|
| 561 | 0.00 | 1.00 | 19.8 | Tl125 12%, O37 11%, O61 7% |
| 562 | 1.07 | 0.00 | 6.9 | Ce94 30%, Ce105 18%, Ce101 8% |

VASP's potentials at the atoms were these, in eV.

```
       1 -73.2695       2 -73.3721       3 -73.6197       4 -73.4481       5 -73.4710
       6 -73.5046       7 -73.3123       8 -73.3537       9 -73.6597      10 -73.6342
      11 -73.5754      12 -73.5853      13 -73.2614      14 -73.7447      15 -73.6603
      16 -73.6208      17 -73.4673      18 -73.3839      19 -73.2747      20 -73.2326
      21 -73.4075      22 -73.4451      23 -73.4190      24 -73.4082      25 -73.4037
      26 -73.4615      27 -73.7121      28 -73.5319      29 -73.6670      30 -73.3876
      31 -73.6062      32 -73.6053      33 -73.7054      34 -73.5199      35 -73.4868
      36 -73.2231      37 -73.2463      38 -73.3435      39 -73.6350      40 -73.4037
      41 -73.4487      42 -73.5256      43 -73.3141      44 -73.4163      45 -73.6488
      46 -73.6447      47 -73.5705      48 -73.6307      49 -73.3063      50 -73.7556
      51 -73.6635      52 -73.5950      53 -73.4759      54 -73.4407      55 -73.2608
      56 -73.1720      57 -73.4048      58 -73.4683      59 -73.4032      60 -73.4048
      61 -73.4442      62 -73.3999      63 -73.7216      64 -73.4909      65 -73.5545
      66 -73.3949      67 -73.7671      68 -73.4610      69 -73.7824      70 -73.5177
      71 -73.5218      72 -73.2302      73 -38.3150      74 -38.4348      75 -38.2772
      76 -38.2917      77 -38.5710      78 -38.4272      79 -38.0119      80 -38.3873
      81 -38.3265      82 -38.4543      83 -38.4844      84 -38.2048      85 -38.5874
      86 -38.4244      87 -38.0810      88 -38.3689      89 -85.3681      90 -85.3864
      91 -85.2273      92 -84.9755      93 -85.1220      94 -85.5109      95 -85.3967
      96 -85.3159      97 -85.1350      98 -85.2572      99 -84.8596     100 -85.3180
     101 -85.4357     102 -85.2283     103 -85.0132     104 -85.1199     105 -85.4814
     106 -85.3948     107 -85.3595     108 -85.1365     109 -85.2416     110 -85.2010
     111 -84.8728     112 -89.7379     113 -89.6669     114 -90.1619     115 -89.9930
     116 -89.7582     117 -89.5410     118 -89.5986     119 -90.1374     120 -89.9344
     121 -89.6534     122 -90.1737     123 -89.9076     124 -89.7583     125 -89.5376
     126 -89.6043     127 -90.1139     128 -89.9138
```

The point-charge model gives +0.060 eV for the images. Beyond 5.49 Å the 80 far atoms' potentials differ from the model's by +0.013 V, with a scatter of 0.026 V. So E_corr = 0.060 − (−1)(0.013) = +0.073 eV.

E_defect − E_perfect = −2469.3167 − (−2460.9688) = −8.348 eV.

With the second sampling of k the same atoms gave this.

```
   1 F= -.24692530E+04 E0= -.24692530E+04  d E =-.869405E-11  mag=     0.0000
```

There the difference is −2469.2530 − (−2460.9012) = −8.352 eV. The error bar is √(0.004² + 0.026² + 0.014²), which is rounded to 0.03 eV.

Against the pure elements, with E_F = 0, E_f = −8.348 + (0.073) + (−30.598) − (−52.815) + (−1)(4.198) = 9.74 ± 0.03 eV. It becomes 9.74 + (−8.79) − (−0.31) = 1.27 eV when O-rich and 9.74 + (−7.17) − (0.10) = 2.48 eV when O-poor.

##### Charge −2

VASP printed this energy after each step of the relaxation, in eV, and then these last iterations.

```
   1 F= -.24632055E+04 E0= -.24632029E+04  d E =-.528694E-02  mag=    -1.0000
   1 F= -.24637169E+04 E0= -.24637137E+04  d E =-.246372E+04  mag=    -1.0000
   2 F= -.24638038E+04 E0= -.24638001E+04  d E =-.246380E+04  mag=    -1.0000
   3 F= -.24638681E+04 E0= -.24638643E+04  d E =-.246387E+04  mag=    -1.0000
   4 F= -.24627880E+04 E0= -.24627857E+04  d E =-.246279E+04  mag=    -1.0000
   5 F= -.24638670E+04 E0= -.24638633E+04  d E =-.246387E+04  mag=    -1.0000
   6 F= -.24638413E+04 E0= -.24638378E+04  d E =-.246384E+04  mag=    -1.0000
   7 F= -.24638939E+04 E0= -.24638905E+04  d E =-.246389E+04  mag=    -1.0000
   8 F= -.24639182E+04 E0= -.24639150E+04  d E =-.246392E+04  mag=    -1.0000
   9 F= -.24638897E+04 E0= -.24638864E+04  d E =-.246389E+04  mag=    -1.0000
  10 F= -.24639393E+04 E0= -.24639358E+04  d E =-.246394E+04  mag=    -1.0000
  11 F= -.24639202E+04 E0= -.24639165E+04  d E =-.246392E+04  mag=    -1.0000
  12 F= -.24637063E+04 E0= -.24637031E+04  d E =-.246371E+04  mag=    -1.0000
  13 F= -.24639680E+04 E0= -.24639643E+04  d E =-.246397E+04  mag=    -1.0000
  14 F= -.24639314E+04 E0= -.24639275E+04  d E =-.246393E+04  mag=    -1.0000
  15 F= -.24639911E+04 E0= -.24639873E+04  d E =-.246399E+04  mag=    -1.0000
  16 F= -.24639790E+04 E0= -.24639751E+04  d E =-.246398E+04  mag=    -1.0000
   1 F= -.24639943E+04 E0= -.24639902E+04  d E =-.813610E-02  mag=    -1.0000

       N       E                     dE             d eps       ncg     rms          rms(c)
...
DAV:   2    -0.246399336408E+04    0.14246E-01   -0.23340E-01  1688   0.209E-01    0.238E+00
DAV:   3    -0.246399570484E+04   -0.23408E-02   -0.86408E-02  1416   0.141E-01    0.232E+00
DAV:   4    -0.246399495806E+04    0.74677E-03   -0.72008E-02  1336   0.116E-01    0.184E+00
DAV:   5    -0.246399459151E+04    0.36655E-03   -0.41956E-02  1272   0.949E-02    0.150E+00
DAV:   6    -0.246399448792E+04    0.10359E-03   -0.30408E-02  1264   0.781E-02    0.126E+00
DAV:   7    -0.246399431573E+04    0.17219E-03   -0.19558E-02  1256   0.661E-02
   1 F= -.24639943E+04 E0= -.24639902E+04  d E =-.813610E-02  mag=    -1.0000

  free  energy   TOTEN  =     -2463.99431573 eV
  energy  without entropy=    -2463.98617964  energy(sigma->0) =    -2463.99024768
```

It started from the perfect crystal's positions, with the bonds round one or two ions bent to hold the extra charge, slightly shaken. In 18 steps F fell by 0.79 eV, E0 ended at −2463.9902 eV, and the largest force ended at 0.188 eV/Å. The cell's moment is −1.00 μB.

Its atoms are O 1 to 72, Zn 73 to 88, Ce 89 to 111 and Tl 112 to 128. These are the relaxed atoms nearest to the defect, and any others that moved far or hold much spin, with the moments that VASP found in their spheres.

| Atom | From the defect (Å) | Offset x, y, z (Å) | Moved (Å) | Moment (μB) |
|---|---|---|---|---|
| Tl112 (the defect's) | 0.00 | 0.00 0.00 0.00 | 0.07 | 0.00 |
| O26 | 2.21 | −1.82 0.26 1.22 | 0.06 | 0.00 |
| O71 | 2.22 | 1.90 0.02 1.15 | 0.05 | 0.00 |
| O30 | 2.26 | 0.01 1.97 −1.10 | 0.04 | 0.00 |
| O65 | 2.28 | 0.00 −1.80 −1.41 | 0.08 | 0.00 |
| O56 | 2.51 | −0.16 −1.96 1.55 | 0.28 | 0.00 |
| O31 | 2.55 | −2.10 0.06 −1.45 | 0.12 | 0.00 |
| O68 | 2.60 | 2.07 0.09 −1.58 | 0.19 | 0.00 |
| Zn84 | 3.25 | −1.94 −1.45 2.17 | 0.06 | 0.00 |
| Zn75 | 3.41 | 2.11 −1.76 2.02 | 0.13 | 0.00 |
| Zn79 | 3.67 | −2.23 1.85 2.25 | 0.07 | 0.00 |
| Ce103 | 3.70 | 0.01 −3.70 0.01 | 0.05 | 0.00 |
| Ce106 | 3.82 | −2.00 −1.81 −2.71 | 0.05 | −0.06 |
| Ce109 | 3.84 | 3.83 0.11 −0.08 | 0.02 | −0.01 |
| Ce105 | 6.70 | 3.85 0.09 −5.49 | 0.01 | −0.33 |
| Ce94 | 6.72 | −3.88 0.10 −5.48 | 0.02 | −0.39 |

VASP's levels round the last filled one were these, in eV.

```
 spin component 1
 k-point     1 :       0.2300   -0.2300    0.2080
  band No.  band energies     occupation
    556       3.7865      1.00000
    557       3.8698      1.00000
    558       3.9346      1.00000
    559       4.0562      1.00000
    560       4.1627      1.00000
    561       4.1797      1.00000
    562       5.4581      0.00000
    563       5.4646      0.00000
    564       5.4749      0.00000
    565       5.4899      0.00000
    566       5.5089      0.00000
    567       5.5176      0.00000
 spin component 2
 k-point     1 :       0.2300   -0.2300    0.2080
  band No.  band energies     occupation
    557       3.8697      1.00000
    558       3.9345      1.00000
    559       4.0559      1.00000
    560       4.1628      1.00000
    561       4.1799      1.00000
    562       5.3279      0.79068
    563       5.3507      0.20932
    564       5.4069      0.00000
    565       5.4318      0.00000
    566       5.4470      0.00000
    567       5.4540      0.00000
    568       5.4740      0.00000
```

The mean potential at the atoms differs from the perfect cell's so that −0.014 eV is added to each, and the perfect cell's highest filled level, 4.232 eV, is taken away. The shares are from VASP's projections on the atoms.

| Spin | Band | Level (eV) | Filling | Atoms spanned | Largest shares |
|---|---|---|---|---|---|
| up | 561 | −0.07 | 1.00 | 22.3 | Tl125 11%, O37 10%, O61 6% |
| up | 562 | 1.21 | 0.00 | 8 | Ce101 24%, Ce90 17%, Ce89 11% |
| down | 562 | 1.08 | 0.79 | 4.7 | Ce94 36%, Ce105 27%, Ce107 7% |
| down | 563 | 1.11 | 0.21 | 3.9 | Ce105 35%, Ce94 35%, Ce107 10% |

The defect, or an ion beside it, has given up one or more of the electrons that its nominal charge would keep. The orbital that holds the electron, or part of it, spans 3.9 atoms and lies near the conduction band's edge, so the electron has gone to the band. From this start the defect doesn't localise that carrier, so this isn't counted as a charge state of its own. The carrier is taken as free, which leaves out any weaker binding.

##### Charge −3

VASP printed this energy after each step of the relaxation, in eV, and then these last iterations.

```
   1 F= -.24578470E+04 E0= -.24578370E+04  d E =-.201181E-01
   1 F= -.24581573E+04 E0= -.24581481E+04  d E =-.245816E+04
   2 F= -.24580050E+04 E0= -.24579958E+04  d E =-.245800E+04
   3 F= -.24582459E+04 E0= -.24582373E+04  d E =-.245825E+04
   4 F= -.24579895E+04 E0= -.24579791E+04  d E =-.245799E+04
   5 F= -.24583254E+04 E0= -.24583153E+04  d E =-.245833E+04
   6 F= -.24580961E+04 E0= -.24580857E+04  d E =-.245810E+04
   7 F= -.24583252E+04 E0= -.24583152E+04  d E =-.245833E+04
   8 F= -.24582335E+04 E0= -.24582238E+04  d E =-.245823E+04
   9 F= -.24583263E+04 E0= -.24583168E+04  d E =-.245833E+04
  10 F= -.24583027E+04 E0= -.24582927E+04  d E =-.245830E+04
  11 F= -.24583277E+04 E0= -.24583176E+04  d E =-.245833E+04
  12 F= -.24583210E+04 E0= -.24583101E+04  d E =-.245832E+04
   1 F= -.24583391E+04 E0= -.24583294E+04  d E =-.194134E-01
   1 F= -.24582409E+04 E0= -.24582311E+04  d E =-.195107E-01
   1 F= -.24582848E+04 E0= -.24582751E+04  d E =-.195453E-01
   1 F= -.24583356E+04 E0= -.24583257E+04  d E =-.196900E-01
   1 F= -.24582182E+04 E0= -.24582081E+04  d E =-.201854E-01
   1 F= -.24582323E+04 E0= -.24582227E+04  d E =-.192285E-01
   1 F= -.24582323E+04 E0= -.24582224E+04  d E =-.196981E-01
   1 F= -.24583260E+04 E0= -.24583162E+04  d E =-.245833E+04
   2 F= -.24583655E+04 E0= -.24583557E+04  d E =-.245837E+04
   3 F= -.24583643E+04 E0= -.24583538E+04  d E =-.245836E+04
   4 F= -.24583584E+04 E0= -.24583488E+04  d E =-.245836E+04
   5 F= -.24583714E+04 E0= -.24583604E+04  d E =-.245837E+04
   6 F= -.24582757E+04 E0= -.24582661E+04  d E =-.245828E+04
   7 F= -.24583829E+04 E0= -.24583732E+04  d E =-.245838E+04
   8 F= -.24583592E+04 E0= -.24583506E+04  d E =-.245836E+04
   9 F= -.24583908E+04 E0= -.24583803E+04  d E =-.245839E+04
  10 F= -.24583579E+04 E0= -.24583484E+04  d E =-.245836E+04
  11 F= -.24583842E+04 E0= -.24583741E+04  d E =-.245838E+04
  12 F= -.24583228E+04 E0= -.24583133E+04  d E =-.245832E+04
  13 F= -.24583867E+04 E0= -.24583759E+04  d E =-.245839E+04
  14 F= -.24583559E+04 E0= -.24583465E+04  d E =-.245836E+04
  15 F= -.24583768E+04 E0= -.24583656E+04  d E =-.245838E+04
  16 F= -.24583679E+04 E0= -.24583580E+04  d E =-.245837E+04
   1 F= -.24583805E+04 E0= -.24583703E+04  d E =-.203936E-01

       N       E                     dE             d eps       ncg     rms          rms(c)
DAV:   1    -0.245838895354E+04   -0.24584E+04   -0.10396E-01  1152   0.275E-01    0.192E+00
DAV:   2    -0.245838171984E+04    0.72337E-02   -0.30790E-02   632   0.136E-01    0.940E-01
DAV:   3    -0.245838053000E+04    0.11898E-02   -0.44428E-03   624   0.666E-02
   1 F= -.24583805E+04 E0= -.24583703E+04  d E =-.203936E-01

  free  energy   TOTEN  =     -2458.38053000 eV
  energy  without entropy=    -2458.36013640  energy(sigma->0) =    -2458.37033320
```

It started from the perfect crystal's positions, slightly shaken. In 37 steps F fell by 0.53 eV, E0 ended at −2458.3703 eV, and the largest force ended at 0.227 eV/Å. Its electrons are even in number, and this run had no unpaired spins.

Its atoms are O 1 to 72, Zn 73 to 88, Ce 89 to 111 and Tl 112 to 128. These are the relaxed atoms nearest to the defect, and any others that moved far.

| Atom | From the defect (Å) | Offset x, y, z (Å) | Moved (Å) |
|---|---|---|---|
| Tl112 (the defect's) | 0.00 | 0.00 0.00 0.00 | 0.06 |
| O26 | 2.21 | −1.79 0.23 1.27 | 0.08 |
| O71 | 2.23 | 1.89 0.01 1.18 | 0.04 |
| O30 | 2.26 | 0.01 1.99 −1.08 | 0.03 |
| O65 | 2.27 | 0.00 −1.83 −1.35 | 0.10 |
| O31 | 2.52 | −2.07 0.05 −1.42 | 0.11 |
| O68 | 2.57 | 2.04 0.08 −1.55 | 0.14 |
| O56 | 2.60 | −0.11 −2.00 1.66 | 0.37 |
| Zn84 | 3.28 | −1.91 −1.50 2.20 | 0.06 |
| Zn75 | 3.40 | 2.06 −1.77 2.05 | 0.20 |
| Zn79 | 3.67 | −2.22 1.83 2.29 | 0.06 |
| Ce103 | 3.72 | 0.02 −3.72 0.06 | 0.06 |
| Ce106 | 3.81 | −1.98 −1.84 −2.69 | 0.04 |
| Ce96 | 3.83 | −1.96 1.99 −2.62 | 0.02 |

VASP's levels round the last filled one were these, in eV.

```
 k-point     1 :       0.2300   -0.2300    0.2080
  band No.  band energies     occupation
    557       3.8570      2.00000
    558       3.9269      2.00000
    559       4.0336      2.00000
    560       4.1386      2.00000
    561       4.1701      2.00000
    562       5.5948      1.44853
    563       5.6129      0.49476
    564       5.6314      0.04606
    565       5.6410      0.00750
    566       5.6452      0.00300
    567       5.6575      0.00012
    568       5.6643      0.00002
```

The mean potential at the atoms differs from the perfect cell's so that −0.047 eV is added to each, and the perfect cell's highest filled level, 4.232 eV, is taken away. The shares are from VASP's projections on the atoms.

| Band | Level (eV) | Filling | Atoms spanned | Largest shares |
|---|---|---|---|---|
| 562 | 1.32 | 0.72 | 16 | Ce105 12%, Ce95 8%, Ce101 8% |
| 563 | 1.33 | 0.25 | 15.7 | Ce101 12%, Ce89 10%, Ce100 8% |

The defect, or an ion beside it, has given up one or more of the electrons that its nominal charge would keep. The orbital that holds the electron, or part of it, spans 15.7 atoms and lies near the conduction band's edge, so the electron has gone to the band. From this start the defect doesn't localise that carrier, so this isn't counted as a charge state of its own. The carrier is taken as free, which leaves out any weaker binding.

##### Its transition levels

Only charge −1 counts as a state of its own, so no level is found.

#### The Tl-on-Zn antisite, on site Zn5

##### Charge +1

VASP printed this energy after each step of the relaxation, in eV, and then these last iterations.

```
   1 F= -.25066716E+04 E0= -.25066716E+04  d E =-.378106E-32  mag=    -0.0000
   1 F= -.25084228E+04 E0= -.25084228E+04  d E =-.250842E+04  mag=     0.0000
   2 F= -.25085548E+04 E0= -.25085548E+04  d E =-.250855E+04  mag=     0.0000
   3 F= -.25086116E+04 E0= -.25086116E+04  d E =-.250861E+04  mag=    -0.0000
   4 F= -.25086302E+04 E0= -.25086302E+04  d E =-.250863E+04  mag=    -0.0000
   5 F= -.25086364E+04 E0= -.25086364E+04  d E =-.250864E+04  mag=    -0.0000
   6 F= -.25086407E+04 E0= -.25086407E+04  d E =-.250864E+04  mag=     0.0000
   7 F= -.25086374E+04 E0= -.25086374E+04  d E =-.250864E+04  mag=     0.0000
   8 F= -.25086431E+04 E0= -.25086431E+04  d E =-.250864E+04  mag=    -0.0000
   9 F= -.25086367E+04 E0= -.25086367E+04  d E =-.250864E+04  mag=    -0.0000
  10 F= -.25086435E+04 E0= -.25086435E+04  d E =-.250864E+04  mag=     0.0000
  11 F= -.25086390E+04 E0= -.25086390E+04  d E =-.250864E+04  mag=     0.0000
  12 F= -.25086445E+04 E0= -.25086445E+04  d E =-.250864E+04  mag=    -0.0000
  13 F= -.25086271E+04 E0= -.25086271E+04  d E =-.250863E+04  mag=    -0.0000
   1 F= -.25086279E+04 E0= -.25086279E+04  d E =-.220371E-11  mag=     0.0000
   1 F= -.25086456E+04 E0= -.25086456E+04  d E =-.119245E-31  mag=     0.0000

       N       E                     dE             d eps       ncg     rms          rms(c)
DAV:   1    -0.250864553070E+04   -0.25086E+04   -0.20406E-03  1248   0.126E-01    0.274E-01
DAV:   2    -0.250864560264E+04   -0.71946E-04   -0.80793E-04  1248   0.732E-02    0.749E-02
DAV:   3    -0.250864563920E+04   -0.36552E-04   -0.41334E-04  1248   0.502E-02
   1 F= -.25086456E+04 E0= -.25086456E+04  d E =-.119245E-31  mag=     0.0000

  free  energy   TOTEN  =     -2508.64563920 eV
  energy  without entropy=    -2508.64563920  energy(sigma->0) =    -2508.64563920
```

It has 2 holes more than the nominal charges would give. It started from the perfect crystal's positions, with the bonds round one or two ions bent to hold the extra charge, slightly shaken. In 16 steps F fell by 1.97 eV, E0 ended at −2508.6456 eV, and the largest force ended at 0.048 eV/Å. The cell's moment is 0.00 μB.

Its atoms are O 1 to 72, Zn 73 to 87, Ce 88 to 111 and Tl 112 to 128. These are the relaxed atoms nearest to the defect, and any others that moved far or hold much spin, with the moments that VASP found in their spheres.

| Atom | From the defect (Å) | Offset x, y, z (Å) | Moved (Å) | Moment (μB) |
|---|---|---|---|---|
| Tl112 (the defect's) | 0.00 | 0.00 0.00 0.00 | 0.37 | 0.00 |
| O41 | 2.08 | −1.47 1.45 −0.23 | 0.27 | 0.00 |
| O25 | 2.09 | 1.37 −1.56 −0.26 | 0.20 | 0.00 |
| O7 | 2.27 | 0.82 0.61 2.03 | 0.05 | 0.00 |
| O3 | 2.43 | 1.69 1.63 −0.60 | 0.06 | 0.00 |
| O18 | 3.06 | −0.22 0.35 −3.03 | 0.06 | 0.00 |
| Zn73 | 3.10 | 2.01 1.95 1.33 | 0.03 | 0.00 |
| O58 | 3.16 | −2.03 −0.03 2.43 | 0.06 | 0.00 |
| Tl126 | 3.21 | −2.13 −2.21 0.94 | 0.18 | 0.00 |
| O60 | 3.22 | −0.05 −2.08 2.46 | 0.04 | 0.00 |
| Zn81 | 3.23 | −2.27 1.72 1.52 | 0.09 | 0.00 |
| Zn77 | 3.24 | 1.69 −2.31 1.52 | 0.07 | 0.00 |
| Zn79 | 3.31 | 1.49 1.28 −2.66 | 0.04 | 0.00 |
| Tl116 | 3.53 | 3.47 −0.25 −0.56 | 0.05 | 0.00 |

VASP's levels round the last filled one were these, in eV. The second spin's were the same.

```
 spin component 1
 k-point     1 :       0.2300   -0.2300    0.2080
  band No.  band energies     occupation
    555       3.8641      1.00000
    556       3.9587      1.00000
    557       4.0220      1.00000
    558       4.1475      1.00000
    559       4.2433      1.00000
    560       4.3331      1.00000
    561       5.4229      0.00000
    562       5.4498      0.00000
    563       5.4584      0.00000
    564       5.4651      0.00000
    565       5.4761      0.00000
    566       5.4797      0.00000
```

The mean potential at the atoms differs from the perfect cell's so that −0.094 eV is added to each, and the perfect cell's highest filled level, 4.232 eV, is taken away. The shares are from VASP's projections on the atoms.

| Band | Level (eV) | Filling | Atoms spanned | Largest shares |
|---|---|---|---|---|
| 560 | 0.01 | 1.00 | 13.4 | Tl125 17%, O37 14%, O61 10% |
| 561 | 1.10 | 0.00 | 10.4 | Ce105 17%, Ce93 13%, Ce106 11% |

VASP's potentials at the atoms were these, in eV.

```
       1 -73.1924       2 -73.2355       3 -73.5906       4 -73.3244       5 -73.2730
       6 -73.3328       7 -73.2792       8 -73.2924       9 -73.5110      10 -73.4647
      11 -73.4504      12 -73.4377      13 -73.1377      14 -73.5815      15 -73.5379
      16 -73.4441      17 -73.3227      18 -73.3208      19 -73.1534      20 -73.1301
      21 -73.3091      22 -73.2999      23 -73.2941      24 -73.2682      25 -74.0271
      26 -73.2536      27 -73.5527      28 -73.3621      29 -73.5118      30 -73.2715
      31 -73.5710      32 -73.4132      33 -73.5915      34 -73.3580      35 -73.3380
      36 -73.0930      37 -73.1612      38 -73.2698      39 -73.4725      40 -73.2827
      41 -74.0621      42 -73.3779      43 -73.1374      44 -73.3224      45 -73.5269
      46 -73.4597      47 -73.4413      48 -73.4376      49 -73.1472      50 -73.6011
      51 -73.5214      52 -73.4605      53 -73.3201      54 -73.2954      55 -73.1700
      56 -73.1278      57 -73.3421      58 -73.2828      59 -73.3489      60 -73.2871
      61 -73.2413      62 -73.2673      63 -73.5805      64 -73.3798      65 -73.5216
      66 -73.2719      67 -73.5781      68 -73.4169      69 -73.6023      70 -73.3488
      71 -73.3142      72 -73.1568      73 -38.1544      74 -38.2797      75 -38.3600
      76 -38.1319      77 -38.3787      78 -37.9136      79 -38.2521      80 -38.1336
      81 -38.3841      82 -38.2849      83 -38.1251      84 -38.3777      85 -38.2658
      86 -37.9412      87 -38.2039      88 -85.2075      89 -85.2689      90 -85.0665
      91 -84.8455      92 -84.9953      93 -85.3273      94 -85.2550      95 -85.1890
      96 -84.9927      97 -85.1394      98 -85.0505      99 -84.7116     100 -85.2121
     101 -85.2558     102 -85.1224     103 -84.8529     104 -84.9888     105 -85.3391
     106 -85.2547     107 -85.2109     108 -85.0198     109 -85.1657     110 -85.0410
     111 -84.7737     112 -90.3510     113 -89.5284     114 -90.0055     115 -89.8272
     116 -89.7237     117 -89.5337     118 -89.4028     119 -89.9239     120 -89.7552
     121 -89.5232     122 -90.0688     123 -89.8256     124 -89.5538     125 -89.3861
     126 -89.5669     127 -90.0838     128 -89.8932
```

The point-charge model gives +0.060 eV for the images. Beyond 5.49 Å the 89 far atoms' potentials differ from the model's by −0.094 V, with a scatter of 0.033 V. So E_corr = 0.060 − (+1)(−0.094) = +0.154 eV.

E_defect − E_perfect = −2508.6456 − (−2460.9688) = −47.677 eV.

With the second sampling of k the same atoms gave this.

```
   1 F= -.25085934E+04 E0= -.25085934E+04  d E =-.126550E-15  mag=     0.0000
```

There the difference is −2508.5934 − (−2460.9012) = −47.692 eV. The error bar is √(0.015² + 0.033² + 0.002²), which is rounded to 0.04 eV.

Against the pure elements, with E_F = 0, E_f = −47.677 + (0.154) − (−52.815) + (−8.562) + (+1)(4.198) = 0.93 ± 0.04 eV. It becomes 0.93 − (−0.31) + (−1.98) = −0.75 eV when O-rich and 0.93 − (0.10) + (−1.17) = −0.34 eV when O-poor.

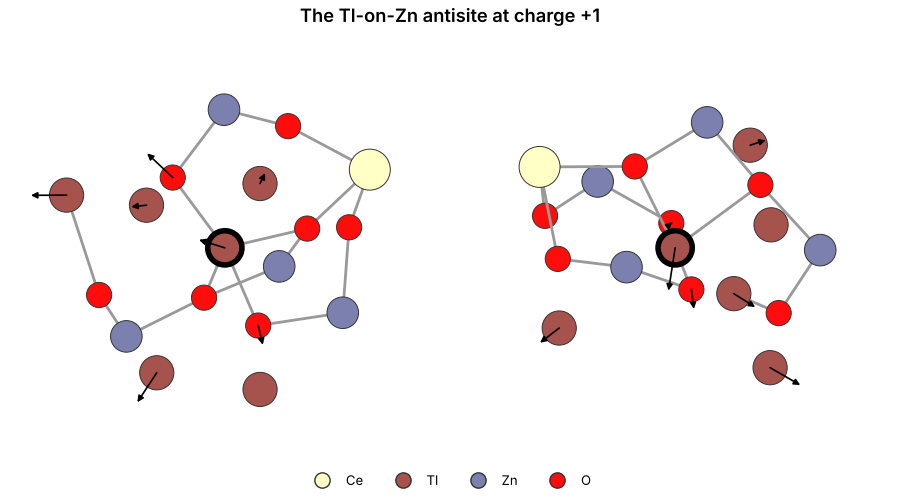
The relaxed atoms within 3.8 Å of the Tl-on-Zn antisite at charge +1, in two views. The defect's own atom has a thick black ring. An arrow starts at an atom's new place and shows the move that brought it there, 3 times enlarged, where that is over 0.1 Å.

##### Charge 0

VASP printed this energy after each step of the relaxation, in eV, and then these last iterations.

```
   1 F= -.25025036E+04 E0= -.25025024E+04  d E =-.244127E-02  mag=    -1.0000
   1 F= -.25028913E+04 E0= -.25028898E+04  d E =-.250289E+04  mag=    -1.0000
   2 F= -.25031255E+04 E0= -.25031240E+04  d E =-.250313E+04  mag=    -1.0000
   3 F= -.25031539E+04 E0= -.25031524E+04  d E =-.250315E+04  mag=    -1.0000
   4 F= -.25029309E+04 E0= -.25029288E+04  d E =-.250293E+04  mag=    -1.0000
   5 F= -.25031247E+04 E0= -.25031228E+04  d E =-.250312E+04  mag=    -1.0000
   6 F= -.25029861E+04 E0= -.25029833E+04  d E =-.250299E+04  mag=    -1.0000
   7 F= -.25031437E+04 E0= -.25031414E+04  d E =-.250314E+04  mag=    -1.0000
   8 F= -.25030999E+04 E0= -.25030970E+04  d E =-.250310E+04  mag=    -1.0000
   9 F= -.25031719E+04 E0= -.25031690E+04  d E =-.250317E+04  mag=    -1.0000
  10 F= -.25030574E+04 E0= -.25030547E+04  d E =-.250306E+04  mag=    -1.0000
  11 F= -.25031822E+04 E0= -.25031795E+04  d E =-.250318E+04  mag=    -1.0000
  12 F= -.25031609E+04 E0= -.25031587E+04  d E =-.250316E+04  mag=    -1.0000
  13 F= -.25031930E+04 E0= -.25031906E+04  d E =-.250319E+04  mag=    -1.0000
  14 F= -.25031613E+04 E0= -.25031595E+04  d E =-.250316E+04  mag=    -1.0000
  15 F= -.25031935E+04 E0= -.25031915E+04  d E =-.250319E+04  mag=    -1.0000
  16 F= -.25031890E+04 E0= -.25031871E+04  d E =-.250319E+04  mag=    -1.0000
  17 F= -.25031875E+04 E0= -.25031855E+04  d E =-.250319E+04  mag=    -1.0000
  18 F= -.25031156E+04 E0= -.25031135E+04  d E =-.250312E+04  mag=    -1.0000
  19 F= -.25031894E+04 E0= -.25031874E+04  d E =-.250319E+04  mag=    -1.0000
  20 F= -.25031856E+04 E0= -.25031837E+04  d E =-.250319E+04  mag=    -1.0000
   1 F= -.25031919E+04 E0= -.25031903E+04  d E =-.322836E-02  mag=    -1.0000

       N       E                     dE             d eps       ncg     rms          rms(c)
DAV:   1    -0.250319285670E+04   -0.25032E+04   -0.22671E-02  1624   0.167E-01    0.784E-01
DAV:   2    -0.250319212727E+04    0.72943E-03   -0.29640E-03  1248   0.115E-01    0.533E-01
DAV:   3    -0.250319191235E+04    0.21491E-03   -0.93192E-04  1248   0.507E-02
   1 F= -.25031919E+04 E0= -.25031903E+04  d E =-.322836E-02  mag=    -1.0000

  free  energy   TOTEN  =     -2503.19191235 eV
  energy  without entropy=    -2503.18868399  energy(sigma->0) =    -2503.19029817
```

It started from PET-OMat's structure, with the bonds round one or two ions bent to hold the extra charge, slightly shaken. In 22 steps F fell by 0.69 eV, E0 ended at −2503.1903 eV, and the largest force ended at 0.182 eV/Å. The cell's moment is −1.00 μB.

Its atoms are O 1 to 72, Zn 73 to 87, Ce 88 to 111 and Tl 112 to 128. These are the relaxed atoms nearest to the defect, and any others that moved far or hold much spin, with the moments that VASP found in their spheres.

| Atom | From the defect (Å) | Offset x, y, z (Å) | Moved (Å) | Moment (μB) |
|---|---|---|---|---|
| Tl112 (the defect's) | 0.00 | 0.00 0.00 0.00 | 0.40 | 0.00 |
| O41 | 2.08 | −1.44 1.48 −0.20 | 0.24 | 0.00 |
| O25 | 2.10 | 1.37 −1.57 −0.27 | 0.26 | 0.00 |
| O7 | 2.27 | 0.92 0.52 2.01 | 0.18 | 0.00 |
| O3 | 2.43 | 1.68 1.64 −0.62 | 0.10 | 0.00 |
| O18 | 3.05 | −0.23 0.38 −3.01 | 0.07 | 0.00 |
| Zn73 | 3.09 | 1.99 1.96 1.32 | 0.08 | 0.00 |
| O58 | 3.16 | −2.00 0.02 2.44 | 0.07 | 0.00 |
| Tl126 | 3.20 | −2.13 −2.19 0.96 | 0.20 | 0.00 |
| Zn77 | 3.21 | 1.68 −2.26 1.55 | 0.07 | 0.00 |
| O60 | 3.21 | −0.07 −2.06 2.47 | 0.06 | 0.00 |
| Zn81 | 3.26 | −2.27 1.77 1.54 | 0.09 | 0.00 |
| Zn79 | 3.33 | 1.48 1.30 −2.68 | 0.07 | 0.00 |
| Tl116 | 3.52 | 3.47 −0.23 −0.54 | 0.05 | 0.00 |
| Ce105 | 6.39 | 3.74 3.77 3.56 | 0.04 | −0.27 |
| Ce93 | 6.57 | 3.74 −4.01 3.62 | 0.04 | −0.13 |
| Ce106 | 6.93 | −2.10 1.85 6.34 | 0.01 | −0.13 |
| Ce94 | 8.67 | 5.64 1.85 6.33 | 0.02 | −0.11 |
| Ce101 | 8.81 | −5.91 1.84 6.26 | 0.01 | −0.11 |

VASP's levels round the last filled one were these, in eV.

```
 spin component 1
 k-point     1 :       0.2300   -0.2300    0.2080
  band No.  band energies     occupation
    555       3.8568      1.00000
    556       3.9374      1.00000
    557       4.0191      1.00000
    558       4.1304      1.00000
    559       4.2312      1.00000
    560       4.2999      1.00000
    561       5.6075      0.00000
    562       5.6248      0.00000
    563       5.6286      0.00000
    564       5.6362      0.00000
    565       5.6486      0.00000
    566       5.6525      0.00000
 spin component 2
 k-point     1 :       0.2300   -0.2300    0.2080
  band No.  band energies     occupation
    556       3.9375      1.00000
    557       4.0193      1.00000
    558       4.1305      1.00000
    559       4.2312      1.00000
    560       4.3001      1.00000
    561       5.4504      0.94335
    562       5.4952      0.05639
    563       5.5219      0.00026
    564       5.5598      0.00000
    565       5.5666      0.00000
    566       5.5814      0.00000
    567       5.5828      0.00000
```

The mean potential at the atoms differs from the perfect cell's so that −0.130 eV is added to each, and the perfect cell's highest filled level, 4.232 eV, is taken away. The shares are from VASP's projections on the atoms.

| Spin | Band | Level (eV) | Filling | Atoms spanned | Largest shares |
|---|---|---|---|---|---|
| up | 560 | −0.06 | 1.00 | 14.9 | Tl125 15%, O37 13%, O61 10% |
| up | 561 | 1.25 | 0.00 | 10.9 | Ce88 17%, Ce100 14%, Ce95 13% |
| down | 561 | 1.09 | 0.94 | 9.4 | Ce105 22%, Ce106 11%, Ce94 10% |
| down | 562 | 1.13 | 0.06 | 4.8 | Ce105 41%, Ce93 13%, Ce106 12% |

The defect, or an ion beside it, has given up one or more of the electrons that its nominal charge would keep. The orbital that holds the electron, or part of it, spans 9.4 atoms and lies near the conduction band's edge, so the electron has gone to the band. From this start the defect doesn't localise that carrier, so this isn't counted as a charge state of its own. The carrier is taken as free, which leaves out any weaker binding.

##### Charge −1

VASP printed this energy after each step of the relaxation, in eV, and then these last iterations.

```
   1 F= -.24954390E+04 E0= -.24954308E+04  d E =-.163388E-01
   1 F= -.24972871E+04 E0= -.24972784E+04  d E =-.249729E+04
   2 F= -.24973743E+04 E0= -.24973657E+04  d E =-.249737E+04
   3 F= -.24974244E+04 E0= -.24974169E+04  d E =-.249742E+04
   4 F= -.24974568E+04 E0= -.24974488E+04  d E =-.249746E+04
   1 F= -.24974672E+04 E0= -.24974595E+04  d E =-.153247E-01
   1 F= -.24974668E+04 E0= -.24974587E+04  d E =-.161289E-01
   1 F= -.24974417E+04 E0= -.24974335E+04  d E =-.249744E+04
   2 F= -.24974771E+04 E0= -.24974690E+04  d E =-.249748E+04
   3 F= -.24974821E+04 E0= -.24974745E+04  d E =-.249748E+04
   4 F= -.24974909E+04 E0= -.24974824E+04  d E =-.249749E+04
   5 F= -.24974533E+04 E0= -.24974457E+04  d E =-.249745E+04
   6 F= -.24974899E+04 E0= -.24974818E+04  d E =-.249749E+04
   7 F= -.24974428E+04 E0= -.24974351E+04  d E =-.249744E+04
   8 F= -.24974870E+04 E0= -.24974787E+04  d E =-.249749E+04
   9 F= -.24974748E+04 E0= -.24974667E+04  d E =-.249747E+04
  10 F= -.24974843E+04 E0= -.24974761E+04  d E =-.249748E+04
  11 F= -.24974871E+04 E0= -.24974793E+04  d E =-.249749E+04
  12 F= -.24974892E+04 E0= -.24974802E+04  d E =-.249749E+04
   1 F= -.24974979E+04 E0= -.24974897E+04  d E =-.165126E-01
   1 F= -.24974121E+04 E0= -.24974036E+04  d E =-.169688E-01
   1 F= -.24974990E+04 E0= -.24974911E+04  d E =-.157791E-01
   1 F= -.24974945E+04 E0= -.24974863E+04  d E =-.164859E-01
   1 F= -.24975004E+04 E0= -.24974925E+04  d E =-.157748E-01
   1 F= -.24975059E+04 E0= -.24974980E+04  d E =-.157615E-01
   1 F= -.24975039E+04 E0= -.24974959E+04  d E =-.159131E-01
   1 F= -.24975084E+04 E0= -.24975004E+04  d E =-.158658E-01
   1 F= -.24975021E+04 E0= -.24974943E+04  d E =-.157553E-01
   1 F= -.24975002E+04 E0= -.24974922E+04  d E =-.160898E-01
   1 F= -.24975066E+04 E0= -.24974988E+04  d E =-.154995E-01
   1 F= -.24975051E+04 E0= -.24974971E+04  d E =-.160247E-01
   1 F= -.24975068E+04 E0= -.24974987E+04  d E =-.163088E-01

       N       E                     dE             d eps       ncg     rms          rms(c)
DAV:   1    -0.249750838541E+04   -0.24975E+04   -0.32256E-02  1275   0.210E-01    0.727E-01
DAV:   2    -0.249750728098E+04    0.11044E-02   -0.34297E-03   675   0.131E-01    0.519E-01
DAV:   3    -0.249750681048E+04    0.47051E-03   -0.15723E-03   675   0.709E-02
   1 F= -.24975068E+04 E0= -.24974987E+04  d E =-.163088E-01

  free  energy   TOTEN  =     -2497.50681048 eV
  energy  without entropy=    -2497.49050171  energy(sigma->0) =    -2497.49865609
```

It started from the perfect crystal's positions, slightly shaken. In 32 steps F fell by 2.07 eV, E0 ended at −2497.4987 eV, and the largest force ended at 0.320 eV/Å. Its electrons are even in number, and this run had no unpaired spins.

Its atoms are O 1 to 72, Zn 73 to 87, Ce 88 to 111 and Tl 112 to 128. These are the relaxed atoms nearest to the defect, and any others that moved far.

| Atom | From the defect (Å) | Offset x, y, z (Å) | Moved (Å) |
|---|---|---|---|
| Tl112 (the defect's) | 0.00 | 0.00 0.00 0.00 | 0.39 |
| O41 | 2.08 | −1.46 1.47 −0.22 | 0.26 |
| O25 | 2.09 | 1.38 −1.55 −0.27 | 0.22 |
| O7 | 2.26 | 0.85 0.56 2.01 | 0.10 |
| O3 | 2.44 | 1.70 1.64 −0.60 | 0.07 |
| O18 | 3.05 | −0.21 0.39 −3.02 | 0.05 |
| Zn73 | 3.09 | 1.99 1.95 1.34 | 0.05 |
| O58 | 3.15 | −2.01 −0.02 2.42 | 0.07 |
| Tl126 | 3.20 | −2.13 −2.19 0.96 | 0.19 |
| O60 | 3.21 | −0.06 −2.06 2.46 | 0.06 |
| Zn77 | 3.23 | 1.69 −2.28 1.53 | 0.06 |
| Zn81 | 3.24 | −2.26 1.74 1.54 | 0.08 |
| Zn79 | 3.32 | 1.50 1.31 −2.65 | 0.04 |
| Tl116 | 3.53 | 3.48 −0.24 −0.54 | 0.05 |

VASP's levels round the last filled one were these, in eV.

```
 k-point     1 :       0.2300   -0.2300    0.2080
  band No.  band energies     occupation
    556       3.9423      2.00000
    557       4.0234      2.00000
    558       4.1265      2.00000
    559       4.2108      2.00000
    560       4.2941      2.00000
    561       5.6896      1.61313
    562       5.7148      0.35707
    563       5.7341      0.02248
    564       5.7413      0.00522
    565       5.7456      0.00195
    566       5.7564      0.00011
    567       5.7600      0.00004
```

The mean potential at the atoms differs from the perfect cell's so that −0.163 eV is added to each, and the perfect cell's highest filled level, 4.232 eV, is taken away. The shares are from VASP's projections on the atoms.

| Band | Level (eV) | Filling | Atoms spanned | Largest shares |
|---|---|---|---|---|
| 561 | 1.30 | 0.81 | 17.3 | Ce105 9%, Ce106 8%, Ce93 7% |
| 562 | 1.32 | 0.18 | 15.9 | Ce100 13%, Ce101 10%, Ce106 7% |

The defect, or an ion beside it, has given up one or more of the electrons that its nominal charge would keep. The orbital that holds the electron, or part of it, spans 15.9 atoms and lies near the conduction band's edge, so the electron has gone to the band. From this start the defect doesn't localise that carrier, so this isn't counted as a charge state of its own. The carrier is taken as free, which leaves out any weaker binding.

##### Its transition levels

Only charge +1 counts as a state of its own, so no level is found.

#### The Zn vacancy, on site Zn5

##### Charge 0, from the atoms of charge −1

VASP printed this energy after each step of the relaxation, in eV, and then these last iterations.

```
   1 F= -.24490394E+04 E0= -.24490394E+04  d E =-.260218E-11
   1 F= -.24491469E+04 E0= -.24491469E+04  d E =-.244915E+04
   2 F= -.24492006E+04 E0= -.24492006E+04  d E =-.244920E+04
   3 F= -.24492514E+04 E0= -.24492514E+04  d E =-.244925E+04
   4 F= -.24493017E+04 E0= -.24493017E+04  d E =-.244930E+04
   5 F= -.24493149E+04 E0= -.24493149E+04  d E =-.244931E+04
   6 F= -.24493741E+04 E0= -.24493741E+04  d E =-.244937E+04
   7 F= -.24493984E+04 E0= -.24493984E+04  d E =-.244940E+04
   8 F= -.24494132E+04 E0= -.24494132E+04  d E =-.244941E+04
   9 F= -.24494221E+04 E0= -.24494221E+04  d E =-.244942E+04
  10 F= -.24494302E+04 E0= -.24494302E+04  d E =-.244943E+04
  11 F= -.24494359E+04 E0= -.24494359E+04  d E =-.244944E+04
  12 F= -.24494416E+04 E0= -.24494416E+04  d E =-.244944E+04
  13 F= -.24494473E+04 E0= -.24494473E+04  d E =-.244945E+04
  14 F= -.24494508E+04 E0= -.24494508E+04  d E =-.244945E+04
  15 F= -.24494531E+04 E0= -.24494531E+04  d E =-.244945E+04
  16 F= -.24494551E+04 E0= -.24494551E+04  d E =-.244946E+04
  17 F= -.24494561E+04 E0= -.24494561E+04  d E =-.244946E+04
  18 F= -.24494567E+04 E0= -.24494567E+04  d E =-.244946E+04
   1 F= -.24494586E+04 E0= -.24494586E+04  d E =-.141754E-11

       N       E                     dE             d eps       ncg     rms          rms(c)
...
DAV:   5    -0.244946146272E+04    0.19626E-02   -0.11159E-01  1568   0.672E-01    0.634E-01
DAV:   6    -0.244945872975E+04    0.27330E-02   -0.53564E-02  1704   0.504E-01    0.354E-01
DAV:   7    -0.244945967692E+04   -0.94717E-03   -0.19170E-02  1688   0.358E-01    0.264E-01
DAV:   8    -0.244945858524E+04    0.10917E-02   -0.63847E-03  1280   0.179E-01    0.179E-01
DAV:   9    -0.244945846413E+04    0.12111E-03   -0.57647E-03  1240   0.148E-01    0.884E-02
DAV:  10    -0.244945856417E+04   -0.10005E-03   -0.22548E-03  1024   0.112E-01
   1 F= -.24494586E+04 E0= -.24494586E+04  d E =-.141754E-11

  free  energy   TOTEN  =     -2449.45856417 eV
  energy  without entropy=    -2449.45856417  energy(sigma->0) =    -2449.45856417
```

It has 2 holes more than the nominal charges would give. It started from an earlier relaxed structure of charge −1, whose atoms had ended in other places. In 20 steps F fell by 0.42 eV, E0 ended at −2449.4586 eV, and the largest force ended at 0.057 eV/Å. Its electrons are even in number, and this run had no unpaired spins.

Its atoms are O 1 to 72, Zn 73 to 87, Ce 88 to 111 and Tl 112 to 127. These are the relaxed atoms nearest to the defect, and any others that moved far.

| Atom | From the defect (Å) | Offset x, y, z (Å) | Moved (Å) |
|---|---|---|---|
| Tl125 | 1.39 | −1.11 −0.82 −0.12 | 2.02 |
| O3 | 2.21 | 1.53 1.35 −0.84 | 0.16 |
| O7 | 2.41 | 1.31 −0.20 2.01 | 0.99 |
| O41 | 2.46 | −1.92 1.45 −0.48 | 0.53 |
| Zn73 | 2.47 | 1.58 1.52 1.14 | 0.34 |
| O25 | 2.97 | 1.65 −2.39 −0.63 | 1.08 |
| Zn77 | 3.02 | 1.47 −2.27 1.35 | 0.18 |
| O58 | 3.06 | −2.10 −0.05 2.22 | 0.27 |
| Zn79 | 3.13 | 1.24 0.82 −2.75 | 0.30 |
| O18 | 3.23 | −0.27 −0.46 −3.18 | 0.71 |
| O60 | 3.26 | −0.34 −2.35 2.23 | 0.14 |
| Tl126 | 3.30 | −0.40 3.18 −0.80 | 0.10 |
| Tl115 | 3.33 | 3.23 −0.46 −0.64 | 0.11 |
| Zn81 | 3.34 | −2.62 1.63 1.28 | 0.20 |
| Tl116 | 3.67 | 0.99 −2.24 −2.74 | 0.39 |
| O40 | 3.71 | 0.82 3.24 1.61 | 0.70 |
| Tl127 | 4.06 | −2.66 1.20 −2.81 | 0.30 |
| O1 | 4.17 | 2.56 −0.68 −3.22 | 0.34 |
| Tl118 | 4.34 | −0.95 −4.23 −0.27 | 0.80 |
| O72 | 4.59 | 1.65 2.58 −3.41 | 0.37 |
| O42 | 5.01 | −4.45 1.23 1.94 | 0.37 |
| Tl113 | 5.43 | 3.10 −4.34 −1.00 | 0.44 |
| O36 | 5.61 | 1.71 −4.33 −3.13 | 0.57 |
| O37 | 5.99 | −5.11 0.23 −3.10 | 0.59 |

VASP's levels round the last filled one were these, in eV.

```
 k-point     1 :       0.2300   -0.2300    0.2080
  band No.  band energies     occupation
    549       3.7386      2.00000
    550       3.7642      2.00000
    551       3.8615      2.00000
    552       3.9761      2.00000
    553       4.0496      2.00000
    554       4.2160      2.00000
    555       5.2181      0.00000
    556       5.2594      0.00000
    557       5.2721      0.00000
    558       5.2891      0.00000
    559       5.3018      0.00000
    560       5.3142      0.00000
```

The mean potential at the atoms differs from the perfect cell's so that +0.067 eV is added to each, and the perfect cell's highest filled level, 4.232 eV, is taken away. The shares are from VASP's projections on the atoms.

| Band | Level (eV) | Filling | Atoms spanned | Largest shares |
|---|---|---|---|---|
| 554 | 0.05 | 1.00 | 16.5 | O41 14%, Tl126 12%, O3 10% |
| 555 | 1.05 | 0.00 | 11.8 | Tl116 23%, O18 11%, O36 10% |

E_defect − E_perfect = −2449.4586 − (−2460.9688) = 11.510 eV.

With the second sampling of k the same atoms gave this.

```
   1 F= -.24493960E+04 E0= -.24493960E+04  d E =-.308528E-12
```

There the difference is −2449.3960 − (−2460.9012) = 11.505 eV. The error bar is √(0.005² + 0.002²), which is rounded to 0.01 eV.

Against the pure elements, with E_F = 0, E_f = 11.510 + (−8.562) = 2.95 ± 0.01 eV. It becomes 2.95 + (−1.98) = 0.97 eV when O-rich and 2.95 + (−1.17) = 1.77 eV when O-poor.

##### Charge 0, another start

VASP printed this energy after each step of the relaxation, in eV, and then these last iterations.

```
   1 F= -.24483073E+04 E0= -.24483073E+04  d E =-.708752E-12  mag=    -0.0000
   1 F= -.24487086E+04 E0= -.24487086E+04  d E =-.244871E+04  mag=    -0.0000
   2 F= -.24488263E+04 E0= -.24488263E+04  d E =-.244883E+04  mag=     0.0000
   3 F= -.24488890E+04 E0= -.24488890E+04  d E =-.244889E+04  mag=     0.0000
   4 F= -.24489174E+04 E0= -.24489174E+04  d E =-.244892E+04  mag=    -0.0000
   5 F= -.24489446E+04 E0= -.24489446E+04  d E =-.244894E+04  mag=    -0.0000
   6 F= -.24489705E+04 E0= -.24489705E+04  d E =-.244897E+04  mag=    -0.0000
   7 F= -.24489943E+04 E0= -.24489943E+04  d E =-.244899E+04  mag=    -0.0000
   8 F= -.24490091E+04 E0= -.24490091E+04  d E =-.244901E+04  mag=     0.0000
   9 F= -.24490212E+04 E0= -.24490212E+04  d E =-.244902E+04  mag=     0.0000
  10 F= -.24490314E+04 E0= -.24490314E+04  d E =-.244903E+04  mag=     0.0000
  11 F= -.24490406E+04 E0= -.24490406E+04  d E =-.244904E+04  mag=     0.0000
  12 F= -.24490453E+04 E0= -.24490453E+04  d E =-.244905E+04  mag=    -0.0000
  13 F= -.24490504E+04 E0= -.24490504E+04  d E =-.244905E+04  mag=     0.0000
  14 F= -.24490333E+04 E0= -.24490333E+04  d E =-.244903E+04  mag=    -0.0000
  15 F= -.24490566E+04 E0= -.24490566E+04  d E =-.244906E+04  mag=     0.0000
  16 F= -.24490545E+04 E0= -.24490545E+04  d E =-.244905E+04  mag=     0.0000
  17 F= -.24490607E+04 E0= -.24490607E+04  d E =-.244906E+04  mag=     0.0000
  18 F= -.24490596E+04 E0= -.24490596E+04  d E =-.244906E+04  mag=     0.0000
  19 F= -.24490596E+04 E0= -.24490596E+04  d E =-.244906E+04  mag=     0.0000
  20 F= -.24490605E+04 E0= -.24490605E+04  d E =-.244906E+04  mag=     0.0000
  21 F= -.24479676E+04 E0= -.24479676E+04  d E =-.244797E+04  mag=    -0.0000
  22 F= -.24490114E+04 E0= -.24490114E+04  d E =-.244901E+04  mag=     0.0000
   1 F= -.24490633E+04 E0= -.24490633E+04  d E =-.152561E-14  mag=     0.0000

       N       E                     dE             d eps       ncg     rms          rms(c)
DAV:   1    -0.244906321385E+04   -0.24491E+04   -0.10703E-03  1232   0.833E-02    0.132E-01
DAV:   2    -0.244906325867E+04   -0.44818E-04   -0.39268E-04  1232   0.611E-02    0.417E-02
DAV:   3    -0.244906327853E+04   -0.19866E-04   -0.19218E-04  1232   0.349E-02
   1 F= -.24490633E+04 E0= -.24490633E+04  d E =-.152561E-14  mag=     0.0000

  free  energy   TOTEN  =     -2449.06327853 eV
  energy  without entropy=    -2449.06327853  energy(sigma->0) =    -2449.06327853
```

It has 2 holes more than the nominal charges would give. It started from PET-OMat's structure, with the bonds round one or two ions bent to hold the extra charge, slightly shaken. In 24 steps F fell by 0.76 eV, E0 ended at −2449.0633 eV, and the largest force ended at 0.069 eV/Å. The cell's moment is 0.00 μB.

Its atoms are O 1 to 72, Zn 73 to 87, Ce 88 to 111 and Tl 112 to 127. These are the relaxed atoms nearest to the defect, and any others that moved far or hold much spin, with the moments that VASP found in their spheres.

| Atom | From the defect (Å) | Offset x, y, z (Å) | Moved (Å) | Moment (μB) |
|---|---|---|---|---|
| O3 | 2.34 | 1.58 1.51 −0.82 | 0.11 | 0.08 |
| O41 | 2.50 | −1.90 1.54 −0.51 | 0.61 | 0.24 |
| O7 | 2.52 | 1.42 −0.19 2.08 | 1.05 | 0.00 |
| Zn73 | 2.54 | 1.69 1.50 1.16 | 0.29 | 0.00 |
| O25 | 2.88 | 1.66 −2.28 −0.61 | 0.97 | −0.14 |
| Zn77 | 3.03 | 1.50 −2.26 1.34 | 0.21 | −0.01 |
| O58 | 3.10 | −2.14 −0.15 2.24 | 0.18 | 0.00 |
| Tl125 | 3.11 | −2.17 −2.14 0.64 | 0.17 | 0.00 |
| Tl126 | 3.15 | −0.32 3.07 −0.61 | 0.23 | 0.15 |
| Zn79 | 3.20 | 1.22 1.03 −2.77 | 0.07 | 0.00 |
| O60 | 3.24 | −0.31 −2.32 2.23 | 0.10 | 0.00 |
| Zn81 | 3.26 | −2.59 1.52 1.26 | 0.15 | 0.00 |
| O18 | 3.28 | −0.43 0.05 −3.25 | 0.15 | −0.17 |
| Tl115 | 3.32 | 3.20 −0.44 −0.73 | 0.02 | 0.01 |
| Tl116 | 3.36 | 0.67 −1.98 −2.64 | 0.21 | −0.18 |
| O40 | 3.68 | 0.85 3.23 1.55 | 0.71 | 0.05 |
| O43 | 7.12 | 0.12 −6.86 1.92 | 0.68 | 0.00 |

VASP's levels round the last filled one were these, in eV.

```
 spin component 1
 k-point     1 :       0.2300   -0.2300    0.2080
  band No.  band energies     occupation
    549       3.6888      1.00000
    550       3.7869      1.00000
    551       3.8965      1.00000
    552       4.0153      1.00000
    553       4.0891      1.00000
    554       4.1782      1.00000
    555       4.7162      0.00000
    556       5.2489      0.00000
    557       5.2656      0.00000
    558       5.2799      0.00000
    559       5.2942      0.00000
    560       5.3036      0.00000
 spin component 2
 k-point     1 :       0.2300   -0.2300    0.2080
  band No.  band energies     occupation
    549       3.6984      1.00000
    550       3.7879      1.00000
    551       3.8913      1.00000
    552       4.0317      1.00000
    553       4.1284      1.00000
    554       4.2074      1.00000
    555       4.6206      0.00000
    556       5.2489      0.00000
    557       5.2656      0.00000
    558       5.2798      0.00000
    559       5.2941      0.00000
    560       5.3040      0.00000
```

The mean potential at the atoms differs from the perfect cell's so that +0.074 eV is added to each, and the perfect cell's highest filled level, 4.232 eV, is taken away. The shares are from VASP's projections on the atoms.

| Spin | Band | Level (eV) | Filling | Atoms spanned | Largest shares |
|---|---|---|---|---|---|
| up | 554 | 0.02 | 1.00 | 24.9 | Tl126 9%, O41 7%, O37 7% |
| up | 555 | 0.56 | 0.00 | 8.3 | Tl116 25%, O18 16%, O25 14% |
| down | 554 | 0.05 | 1.00 | 12.4 | Tl116 20%, O18 11%, O25 11% |
| down | 555 | 0.46 | 0.00 | 8.8 | O41 22%, Tl126 22%, O3 8% |

E_defect − E_perfect = −2449.0633 − (−2460.9688) = 11.906 eV.

With the second sampling of k the same atoms gave this.

```
   1 F= -.24489727E+04 E0= -.24489727E+04  d E =-.655311E-23  mag=     0.0000
```

There the difference is −2448.9727 − (−2460.9012) = 11.929 eV. The error bar is √(0.023² + 0.004²), which is rounded to 0.03 eV.

Against the pure elements, with E_F = 0, E_f = 11.906 + (−8.562) = 3.34 ± 0.03 eV. It becomes 3.34 + (−1.98) = 1.36 eV when O-rich and 3.34 + (−1.17) = 2.17 eV when O-poor. The first start shown for this charge has a formation energy lower by 0.395 eV, and that one counts.

##### Charge 0, another start, started with one Tl oxidised by two

VASP printed this energy after each step of the relaxation, in eV, and then these last iterations.

```
   1 F= -.24379697E+04 E0= -.24379697E+04  d E =-.533678E-11
   1 F= -.24437178E+04 E0= -.24437174E+04  d E =-.803875E-03
   1 F= -.24461517E+04 E0= -.24461517E+04  d E =-.892728E-06
   1 F= -.24474380E+04 E0= -.24474380E+04  d E =-.328542E-32
   1 F= -.24478766E+04 E0= -.24478766E+04  d E =-.216802E-11
   1 F= -.24481121E+04 E0= -.24481121E+04  d E =-.324499E-33
   1 F= -.24482350E+04 E0= -.24482350E+04  d E =-.128696E-19
   1 F= -.24483966E+04 E0= -.24483966E+04  d E =-.290038E-30
   1 F= -.24485646E+04 E0= -.24485646E+04  d E =-.290826E-45
   1 F= -.24485642E+04 E0= -.24485642E+04  d E =-.206164E-43
   1 F= -.24486647E+04 E0= -.24486647E+04  d E =-.244866E+04
   2 F= -.24487351E+04 E0= -.24487351E+04  d E =-.244874E+04
   3 F= -.24487740E+04 E0= -.24487740E+04  d E =-.244877E+04
   4 F= -.24487957E+04 E0= -.24487957E+04  d E =-.244880E+04
   5 F= -.24488091E+04 E0= -.24488091E+04  d E =-.244881E+04
   6 F= -.24488195E+04 E0= -.24488195E+04  d E =-.244882E+04
   7 F= -.24488241E+04 E0= -.24488241E+04  d E =-.244882E+04
   8 F= -.24488364E+04 E0= -.24488364E+04  d E =-.244884E+04
   9 F= -.24488421E+04 E0= -.24488421E+04  d E =-.244884E+04
  10 F= -.24488514E+04 E0= -.24488514E+04  d E =-.244885E+04
  11 F= -.24488455E+04 E0= -.24488455E+04  d E =-.244885E+04
  12 F= -.24488572E+04 E0= -.24488572E+04  d E =-.244886E+04
  13 F= -.24488434E+04 E0= -.24488434E+04  d E =-.244884E+04
  14 F= -.24488631E+04 E0= -.24488631E+04  d E =-.244886E+04
  15 F= -.24488611E+04 E0= -.24488611E+04  d E =-.244886E+04
  16 F= -.24488650E+04 E0= -.24488650E+04  d E =-.244886E+04
  17 F= -.24488653E+04 E0= -.24488653E+04  d E =-.244887E+04
  18 F= -.24488681E+04 E0= -.24488681E+04  d E =-.244887E+04
  19 F= -.24488641E+04 E0= -.24488641E+04  d E =-.244886E+04
  20 F= -.24488689E+04 E0= -.24488689E+04  d E =-.244887E+04
  21 F= -.24488372E+04 E0= -.24488372E+04  d E =-.244884E+04
   1 F= -.24488698E+04 E0= -.24488698E+04  d E =-.714319E-11
   1 F= -.24487874E+04 E0= -.24487874E+04  d E =-.770649E-18
   1 F= -.24488686E+04 E0= -.24488686E+04  d E =-.606873E-13

       N       E                     dE             d eps       ncg     rms          rms(c)
DAV:   1    -0.244886854326E+04   -0.24489E+04   -0.62153E-04   616   0.597E-02    0.774E-02
DAV:   2    -0.244886856372E+04   -0.20462E-04   -0.22063E-04   616   0.483E-02    0.204E-02
DAV:   3    -0.244886857618E+04   -0.12451E-04   -0.12907E-04   616   0.273E-02
   1 F= -.24488686E+04 E0= -.24488686E+04  d E =-.606873E-13

  free  energy   TOTEN  =     -2448.86857618 eV
  energy  without entropy=    -2448.86857618  energy(sigma->0) =    -2448.86857618
```

It has 2 holes more than the nominal charges would give. It started from the atoms of charge −1, with that cation's neighbours drawn in. In 34 steps F fell by 10.90 eV, E0 ended at −2448.8686 eV, and the largest force ended at 0.103 eV/Å. Its electrons are even in number, and this run had no unpaired spins.

Its atoms are O 1 to 72, Zn 73 to 87, Ce 88 to 111 and Tl 112 to 127. These are the relaxed atoms nearest to the defect, and any others that moved far.

| Atom | From the defect (Å) | Offset x, y, z (Å) | Moved (Å) |
|---|---|---|---|
| Tl125 | 1.55 | −1.26 −0.90 −0.09 | 1.90 |
| O3 | 2.30 | 1.64 1.42 −0.76 | 0.17 |
| O41 | 2.38 | −1.83 1.47 −0.41 | 0.48 |
| O7 | 2.51 | 1.33 −0.18 2.12 | 0.98 |
| Zn73 | 2.51 | 1.60 1.52 1.20 | 0.29 |
| O25 | 2.80 | 1.37 −2.32 −0.73 | 0.90 |
| Zn77 | 3.00 | 1.42 −2.29 1.32 | 0.18 |
| O18 | 3.06 | −0.41 0.02 −3.03 | 0.28 |
| O58 | 3.11 | −2.10 −0.03 2.29 | 0.31 |
| Zn79 | 3.11 | 1.23 0.99 −2.68 | 0.14 |
| Tl115 | 3.23 | 3.10 −0.55 −0.68 | 0.11 |
| O60 | 3.26 | −0.35 −2.32 2.26 | 0.10 |
| Tl126 | 3.30 | −0.32 3.20 −0.72 | 0.08 |
| Zn81 | 3.35 | −2.62 1.65 1.30 | 0.23 |
| O40 | 3.79 | 0.90 3.26 1.70 | 0.58 |
| O1 | 4.09 | 2.40 −0.64 −3.24 | 0.31 |
| Tl118 | 4.43 | −0.91 −4.32 −0.42 | 0.66 |
| Tl113 | 5.25 | 2.93 −4.22 −1.08 | 0.41 |
| O13 | 5.28 | −0.62 −2.18 −4.77 | 1.22 |
| Tl120 | 5.52 | −0.50 3.46 −4.27 | 0.35 |
| O36 | 5.62 | 1.57 −4.38 −3.15 | 0.57 |
| O37 | 5.97 | −5.11 0.14 −3.08 | 0.54 |
| Tl112 | 6.46 | −1.03 −4.66 −4.36 | 0.32 |
| Tl124 | 6.67 | 1.03 6.00 −2.73 | 0.37 |

VASP's levels round the last filled one were these, in eV.

```
 k-point     1 :       0.2300   -0.2300    0.2080
  band No.  band energies     occupation
    549       3.7708      2.00000
    550       3.8215      2.00000
    551       3.9751      2.00000
    552       4.0675      2.00000
    553       4.1903      2.00000
    554       4.3038      2.00000
    555       5.2239      0.00000
    556       5.2275      0.00000
    557       5.2449      0.00000
    558       5.2549      0.00000
    559       5.2676      0.00000
    560       5.2808      0.00000
```

The mean potential at the atoms differs from the perfect cell's so that +0.075 eV is added to each, and the perfect cell's highest filled level, 4.232 eV, is taken away. The shares are from VASP's projections on the atoms.

| Band | Level (eV) | Filling | Atoms spanned | Largest shares |
|---|---|---|---|---|
| 554 | 0.15 | 1.00 | 22.3 | O41 11%, Tl126 9%, Tl115 7% |
| 555 | 1.07 | 0.00 | 9.1 | Ce106 23%, Ce89 14%, Ce98 12% |

E_defect − E_perfect = −2448.8686 − (−2460.9688) = 12.100 eV.

With the second sampling of k the same atoms gave this.

```
   1 F= -.24488203E+04 E0= -.24488203E+04  d E =-.642272E-15
```

There the difference is −2448.8203 − (−2460.9012) = 12.081 eV. The error bar is √(0.019² + 0.005²), which is rounded to 0.02 eV.

Against the pure elements, with E_F = 0, E_f = 12.100 + (−8.562) = 3.54 ± 0.02 eV. It becomes 3.54 + (−1.98) = 1.56 eV when O-rich and 3.54 + (−1.17) = 2.36 eV when O-poor. The first start shown for this charge has a formation energy lower by 0.590 eV, and that one counts.

##### Charge −1

VASP printed this energy after each step of the relaxation, in eV, and then these last iterations.

```
   1 F= -.24419438E+04 E0= -.24419438E+04  d E =-.235571E-05  mag=     1.0000
   1 F= -.24432822E+04 E0= -.24432822E+04  d E =-.244328E+04  mag=     1.0000
   2 F= -.24436496E+04 E0= -.24436496E+04  d E =-.244365E+04  mag=     1.0000
   3 F= -.24438751E+04 E0= -.24438751E+04  d E =-.244388E+04  mag=     1.0000
   4 F= -.24439532E+04 E0= -.24439532E+04  d E =-.244395E+04  mag=     1.0000
   5 F= -.24440232E+04 E0= -.24440232E+04  d E =-.244402E+04  mag=     1.0000
   6 F= -.24440915E+04 E0= -.24440915E+04  d E =-.244409E+04  mag=     1.0000
   7 F= -.24441691E+04 E0= -.24441691E+04  d E =-.244417E+04  mag=     1.0000
   8 F= -.24442549E+04 E0= -.24442549E+04  d E =-.244425E+04  mag=     1.0000
   9 F= -.24443322E+04 E0= -.24443322E+04  d E =-.244433E+04  mag=     1.0000
  10 F= -.24443782E+04 E0= -.24443782E+04  d E =-.244438E+04  mag=     1.0000
  11 F= -.24444388E+04 E0= -.24444388E+04  d E =-.244444E+04  mag=     1.0000
  12 F= -.24444739E+04 E0= -.24444739E+04  d E =-.244447E+04  mag=     1.0000
  13 F= -.24445182E+04 E0= -.24445182E+04  d E =-.244452E+04  mag=     1.0000
  14 F= -.24445355E+04 E0= -.24445355E+04  d E =-.244454E+04  mag=     1.0000
  15 F= -.24445760E+04 E0= -.24445760E+04  d E =-.244458E+04  mag=     1.0000
  16 F= -.24446108E+04 E0= -.24446108E+04  d E =-.244461E+04  mag=     1.0000
  17 F= -.24446458E+04 E0= -.24446458E+04  d E =-.244465E+04  mag=     1.0000
  18 F= -.24446834E+04 E0= -.24446834E+04  d E =-.244468E+04  mag=     1.0000
  19 F= -.24447127E+04 E0= -.24447127E+04  d E =-.244471E+04  mag=     1.0000
  20 F= -.24447277E+04 E0= -.24447277E+04  d E =-.244473E+04  mag=     1.0000
  21 F= -.24447347E+04 E0= -.24447347E+04  d E =-.244473E+04  mag=     1.0000
  22 F= -.24447365E+04 E0= -.24447365E+04  d E =-.244474E+04  mag=     1.0000
  23 F= -.24447468E+04 E0= -.24447468E+04  d E =-.244475E+04  mag=     1.0000
  24 F= -.24447514E+04 E0= -.24447514E+04  d E =-.244475E+04  mag=     1.0000
  25 F= -.24447541E+04 E0= -.24447541E+04  d E =-.244475E+04  mag=     1.0000
  26 F= -.24447547E+04 E0= -.24447547E+04  d E =-.244475E+04  mag=     1.0000
  27 F= -.24447581E+04 E0= -.24447581E+04  d E =-.244476E+04  mag=     1.0000
  28 F= -.24447477E+04 E0= -.24447477E+04  d E =-.244475E+04  mag=     1.0000
  29 F= -.24447601E+04 E0= -.24447601E+04  d E =-.244476E+04  mag=     1.0000
  30 F= -.24447563E+04 E0= -.24447563E+04  d E =-.244476E+04  mag=     1.0000
  31 F= -.24447601E+04 E0= -.24447601E+04  d E =-.244476E+04  mag=     1.0000
  32 F= -.24447471E+04 E0= -.24447471E+04  d E =-.244475E+04  mag=     1.0000
   1 F= -.24447478E+04 E0= -.24447478E+04  d E =-.102480E-11  mag=     1.0000

       N       E                     dE             d eps       ncg     rms          rms(c)
DAV:   1    -0.244474780846E+04   -0.24447E+04   -0.12489E-04  1232   0.253E-02    0.406E-02
DAV:   2    -0.244474781315E+04   -0.46814E-05   -0.50241E-05  1232   0.198E-02    0.145E-02
DAV:   3    -0.244474781597E+04   -0.28290E-05   -0.25886E-05  1184   0.110E-02
   1 F= -.24447478E+04 E0= -.24447478E+04  d E =-.102480E-11  mag=     1.0000

  free  energy   TOTEN  =     -2444.74781597 eV
  energy  without entropy=    -2444.74781597  energy(sigma->0) =    -2444.74781597
```

It has 1 hole more than the nominal charges would give. It started from the perfect crystal's positions, with the bonds round one or two ions bent to hold the extra charge, slightly shaken. In 34 steps F fell by 2.80 eV, E0 ended at −2444.7478 eV, and the largest force ended at 0.181 eV/Å. The cell's moment is 1.00 μB.

Its atoms are O 1 to 72, Zn 73 to 87, Ce 88 to 111 and Tl 112 to 127. These are the relaxed atoms nearest to the defect, and any others that moved far or hold much spin, with the moments that VASP found in their spheres.

| Atom | From the defect (Å) | Offset x, y, z (Å) | Moved (Å) | Moment (μB) |
|---|---|---|---|---|
| Tl125 | 1.72 | −1.34 −1.08 −0.02 | 1.67 | 0.00 |
| O41 | 2.26 | −1.78 1.33 −0.41 | 0.33 | 0.01 |
| O3 | 2.32 | 1.62 1.44 −0.83 | 0.16 | 0.02 |
| O7 | 2.47 | 1.34 −0.16 2.07 | 0.99 | 0.00 |
| Zn73 | 2.51 | 1.64 1.52 1.14 | 0.29 | 0.00 |
| O25 | 2.90 | 1.66 −2.30 −0.61 | 1.01 | 0.14 |
| Zn77 | 3.05 | 1.49 −2.29 1.34 | 0.18 | 0.01 |
| O58 | 3.07 | −2.11 −0.12 2.22 | 0.23 | 0.00 |
| Zn79 | 3.15 | 1.19 0.97 −2.75 | 0.15 | 0.00 |
| O60 | 3.24 | −0.30 −2.33 2.24 | 0.09 | 0.00 |
| O18 | 3.25 | −0.46 0.01 −3.22 | 0.20 | 0.15 |
| Tl126 | 3.26 | −0.37 3.15 −0.74 | 0.10 | 0.00 |
| Zn81 | 3.30 | −2.59 1.60 1.28 | 0.16 | 0.00 |
| Tl115 | 3.33 | 3.21 −0.46 −0.75 | 0.05 | 0.02 |
| Tl116 | 3.53 | 0.76 −2.10 −2.73 | 0.16 | 0.17 |
| O40 | 3.72 | 0.85 3.24 1.62 | 0.67 | 0.00 |
| Tl118 | 4.45 | −0.69 −4.38 −0.38 | 0.51 | 0.00 |
| O43 | 7.25 | 0.18 −7.00 1.89 | 0.52 | 0.00 |

VASP's levels round the last filled one were these, in eV.

```
 spin component 1
 k-point     1 :       0.2300   -0.2300    0.2080
  band No.  band energies     occupation
    550       3.7815      1.00000
    551       3.8464      1.00000
    552       3.9931      1.00000
    553       4.1240      1.00000
    554       4.1876      1.00000
    555       4.3541      1.00000
    556       5.2194      0.00000
    557       5.2370      0.00000
    558       5.2499      0.00000
    559       5.2673      0.00000
    560       5.2801      0.00000
    561       5.2845      0.00000
 spin component 2
 k-point     1 :       0.2300   -0.2300    0.2080
  band No.  band energies     occupation
    549       3.7628      1.00000
    550       3.8309      1.00000
    551       3.9006      1.00000
    552       4.0517      1.00000
    553       4.1774      1.00000
    554       4.2811      1.00000
    555       4.7238      0.00000
    556       5.2195      0.00000
    557       5.2371      0.00000
    558       5.2502      0.00000
    559       5.2674      0.00000
    560       5.2802      0.00000
```

The mean potential at the atoms differs from the perfect cell's so that +0.062 eV is added to each, and the perfect cell's highest filled level, 4.232 eV, is taken away. The shares are from VASP's projections on the atoms.

| Spin | Band | Level (eV) | Filling | Atoms spanned | Largest shares |
|---|---|---|---|---|---|
| up | 555 | 0.18 | 1.00 | 21.4 | Tl116 10%, O25 8%, O41 7% |
| up | 556 | 1.05 | 0.00 | 8 | Ce106 22%, Ce89 17%, Ce101 15% |
| down | 554 | 0.11 | 1.00 | 19.3 | O41 13%, Tl126 10%, Tl115 8% |
| down | 555 | 0.55 | 0.00 | 10 | Tl116 22%, O18 13%, O25 12% |

VASP's potentials at the atoms were these, in eV.

```
       1 -73.6426       2 -73.4677       3 -73.4290       4 -73.4125       5 -73.3585
       6 -73.3988       7 -73.3361       8 -73.5457       9 -73.7247      10 -73.7559
      11 -73.6383      12 -73.6786      13 -73.3736      14 -73.8656      15 -73.6678
      16 -73.6933      17 -73.5359      18 -73.6390      19 -73.3660      20 -73.3094
      21 -73.5415      22 -73.4521      23 -73.3486      24 -73.5253      25 -73.4470
      26 -73.4598      27 -73.6822      28 -73.6185      29 -73.7079      30 -73.4599
      31 -73.7835      32 -73.6391      33 -73.8009      34 -73.4921      35 -73.5787
      36 -73.3629      37 -73.2472      38 -73.4783      39 -73.4360      40 -73.4454
      41 -72.9902      42 -73.5923      43 -73.3422      44 -73.5500      45 -73.6117
      46 -73.5873      47 -73.7044      48 -73.6639      49 -73.3373      50 -73.7827
      51 -73.6770      52 -73.6431      53 -73.5647      54 -73.4490      55 -73.3929
      56 -73.3539      57 -73.3078      58 -73.4125      59 -73.2986      60 -73.2720
      61 -73.3855      62 -73.5187      63 -73.7448      64 -73.5790      65 -73.7604
      66 -73.5595      67 -73.8086      68 -73.6887      69 -73.7641      70 -73.6439
      71 -73.5396      72 -73.2290      73 -38.2506      74 -38.3248      75 -38.5118
      76 -38.4472      77 -38.2817      78 -38.1652      79 -38.4444      80 -38.3668
      81 -38.3414      82 -38.5583      83 -38.3481      84 -38.4677      85 -38.5039
      86 -38.2165      87 -38.3609      88 -85.3890      89 -85.5061      90 -85.2232
      91 -85.0622      92 -85.1895      93 -85.3493      94 -85.4482      95 -85.4114
      96 -85.1877      97 -85.3795      98 -85.3035      99 -84.9452     100 -85.4699
     101 -85.4784     102 -85.3706     103 -85.0708     104 -85.2228     105 -85.4236
     106 -85.5067     107 -85.4077     108 -85.0823     109 -85.4044     110 -85.2843
     111 -84.9945     112 -89.8318     113 -89.7801     114 -90.0537     115 -89.6871
     116 -89.9458     117 -89.5537     118 -90.0793     119 -89.9003     120 -89.6940
     121 -89.9901     122 -90.0928     123 -89.7422     124 -89.6303     125 -89.7023
     126 -89.6334     127 -89.8329
```

The point-charge model gives +0.060 eV for the images. Beyond 5.49 Å the 87 far atoms' potentials differ from the model's by +0.052 V, with a scatter of 0.059 V. So E_corr = 0.060 − (−1)(0.052) = +0.112 eV.

E_defect − E_perfect = −2444.7478 − (−2460.9688) = 16.221 eV.

With the second sampling of k the same atoms gave this.

```
   1 F= -.24446982E+04 E0= -.24446982E+04  d E =-.606119E-14  mag=     1.0000
```

There the difference is −2444.6982 − (−2460.9012) = 16.203 eV. The error bar is √(0.018² + 0.059² + 0.018²), which is rounded to 0.07 eV.

Against the pure elements, with E_F = 0, E_f = 16.221 + (0.112) + (−8.562) + (−1)(4.198) = 3.57 ± 0.07 eV. It becomes 3.57 + (−1.98) = 1.59 eV when O-rich and 3.57 + (−1.17) = 2.40 eV when O-poor.

##### Charge −1, another start, from the atoms of charge 0

VASP printed this energy after each step of the relaxation, in eV, and then these last iterations.

```
   1 F= -.24443760E+04 E0= -.24443760E+04  d E =-.387666E-08  mag=    -1.0000
   1 F= -.24445133E+04 E0= -.24445133E+04  d E =-.244451E+04  mag=    -1.0000
   2 F= -.24445248E+04 E0= -.24445248E+04  d E =-.244452E+04  mag=    -1.0000
   3 F= -.24445603E+04 E0= -.24445603E+04  d E =-.244456E+04  mag=    -1.0000
   4 F= -.24445678E+04 E0= -.24445678E+04  d E =-.244457E+04  mag=    -1.0000
   5 F= -.24445711E+04 E0= -.24445711E+04  d E =-.244457E+04  mag=    -1.0000
   6 F= -.24445806E+04 E0= -.24445806E+04  d E =-.244458E+04  mag=    -1.0000
   7 F= -.24445721E+04 E0= -.24445721E+04  d E =-.244457E+04  mag=    -1.0000
   8 F= -.24445857E+04 E0= -.24445857E+04  d E =-.244459E+04  mag=    -1.0000
   9 F= -.24445854E+04 E0= -.24445854E+04  d E =-.244459E+04  mag=    -1.0000
  10 F= -.24445888E+04 E0= -.24445888E+04  d E =-.244459E+04  mag=    -1.0000
  11 F= -.24445852E+04 E0= -.24445852E+04  d E =-.244459E+04  mag=    -1.0000
  12 F= -.24445727E+04 E0= -.24445727E+04  d E =-.244457E+04  mag=    -1.0000
  13 F= -.24445871E+04 E0= -.24445871E+04  d E =-.244459E+04  mag=    -1.0000
  14 F= -.24445301E+04 E0= -.24445301E+04  d E =-.244453E+04  mag=    -1.0000
  15 F= -.24445889E+04 E0= -.24445889E+04  d E =-.244459E+04  mag=    -1.0000
   1 F= -.24445911E+04 E0= -.24445911E+04  d E =-.308565E-29  mag=    -1.0000

       N       E                     dE             d eps       ncg     rms          rms(c)
DAV:   1    -0.244459096478E+04   -0.24446E+04   -0.57287E-03  1520   0.142E-01    0.174E-01
DAV:   2    -0.244459106431E+04   -0.99526E-04   -0.99429E-04  1232   0.933E-02    0.869E-02
DAV:   3    -0.244459111887E+04   -0.54561E-04   -0.58067E-04  1208   0.569E-02
   1 F= -.24445911E+04 E0= -.24445911E+04  d E =-.308565E-29  mag=    -1.0000

  free  energy   TOTEN  =     -2444.59111887 eV
  energy  without entropy=    -2444.59111887  energy(sigma->0) =    -2444.59111887
```

It has 1 hole more than the nominal charges would give. It started from an earlier relaxed structure of charge 0, whose atoms had ended in other places. In 17 steps F fell by 0.22 eV, E0 ended at −2444.5911 eV, and the largest force ended at 0.156 eV/Å. The cell's moment is −1.00 μB.

Its atoms are O 1 to 72, Zn 73 to 87, Ce 88 to 111 and Tl 112 to 127. These are the relaxed atoms nearest to the defect, and any others that moved far or hold much spin, with the moments that VASP found in their spheres.

| Atom | From the defect (Å) | Offset x, y, z (Å) | Moved (Å) | Moment (μB) |
|---|---|---|---|---|
| O41 | 2.33 | −1.81 1.40 −0.46 | 0.43 | −0.02 |
| O3 | 2.37 | 1.70 1.44 −0.82 | 0.21 | −0.02 |
| Zn73 | 2.51 | 1.67 1.49 1.14 | 0.31 | 0.00 |
| O7 | 2.52 | 1.40 −0.19 2.09 | 1.04 | 0.00 |
| O25 | 2.87 | 1.65 −2.28 −0.61 | 0.96 | −0.14 |
| Zn77 | 3.02 | 1.49 −2.27 1.33 | 0.19 | −0.01 |
| Tl125 | 3.08 | −2.15 −2.12 0.62 | 0.20 | 0.00 |
| O58 | 3.13 | −2.16 −0.18 2.26 | 0.14 | 0.00 |
| Zn79 | 3.17 | 1.22 1.00 −2.75 | 0.12 | 0.00 |
| Zn81 | 3.22 | −2.57 1.50 1.24 | 0.13 | 0.00 |
| Tl126 | 3.23 | −0.35 3.13 −0.70 | 0.13 | −0.01 |
| O60 | 3.24 | −0.31 −2.33 2.23 | 0.11 | 0.00 |
| O18 | 3.28 | −0.43 0.05 −3.25 | 0.15 | −0.17 |
| Tl115 | 3.36 | 3.24 −0.48 −0.75 | 0.07 | −0.02 |
| Tl116 | 3.40 | 0.68 −2.00 −2.67 | 0.18 | −0.17 |
| O40 | 3.77 | 0.96 3.23 1.69 | 0.56 | 0.00 |
| O43 | 7.14 | 0.12 −6.87 1.92 | 0.66 | 0.00 |

VASP's levels round the last filled one were these, in eV.

```
 spin component 1
 k-point     1 :       0.2300   -0.2300    0.2080
  band No.  band energies     occupation
    549       3.7738      1.00000
    550       3.8573      1.00000
    551       3.9164      1.00000
    552       4.1191      1.00000
    553       4.2579      1.00000
    554       4.3656      1.00000
    555       4.7415      0.00000
    556       5.2262      0.00000
    557       5.2424      0.00000
    558       5.2559      0.00000
    559       5.2742      0.00000
    560       5.2846      0.00000
 spin component 2
 k-point     1 :       0.2300   -0.2300    0.2080
  band No.  band energies     occupation
    550       3.8033      1.00000
    551       3.8642      1.00000
    552       4.0783      1.00000
    553       4.1801      1.00000
    554       4.2171      1.00000
    555       4.3937      1.00000
    556       5.2262      0.00000
    557       5.2423      0.00000
    558       5.2556      0.00000
    559       5.2741      0.00000
    560       5.2845      0.00000
    561       5.2900      0.00000
```

The mean potential at the atoms differs from the perfect cell's so that +0.066 eV is added to each, and the perfect cell's highest filled level, 4.232 eV, is taken away. The shares are from VASP's projections on the atoms.

| Spin | Band | Level (eV) | Filling | Atoms spanned | Largest shares |
|---|---|---|---|---|---|
| up | 554 | 0.20 | 1.00 | 12.1 | O41 21%, Tl126 14%, O3 6% |
| up | 555 | 0.58 | 0.00 | 9.4 | Tl116 23%, O18 15%, O25 13% |
| down | 555 | 0.23 | 1.00 | 15.4 | O41 17%, Tl126 12%, O3 6% |
| down | 556 | 1.06 | 0.00 | 8.2 | Ce106 22%, Ce101 16%, Ce89 14% |

VASP's potentials at the atoms were these, in eV.

```
       1 -73.5802       2 -73.4788       3 -73.4226       4 -73.4085       5 -73.3717
       6 -73.3695       7 -73.3821       8 -73.5598       9 -73.6962      10 -73.7483
      11 -73.6359      12 -73.6904      13 -73.3650      14 -73.8422      15 -73.6898
      16 -73.6955      17 -73.5607      18 -73.7168      19 -73.3949      20 -73.3440
      21 -73.4570      22 -73.4046      23 -73.3225      24 -73.5312      25 -73.4369
      26 -73.4670      27 -73.6841      28 -73.6070      29 -73.7345      30 -73.4816
      31 -73.7922      32 -73.6254      33 -73.7866      34 -73.4745      35 -73.5591
      36 -73.3050      37 -73.2971      38 -73.4994      39 -73.6028      40 -73.4696
      41 -72.6883      42 -73.5738      43 -73.3685      44 -73.5545      45 -73.6236
      46 -73.6230      47 -73.7145      48 -73.6700      49 -73.3897      50 -73.7833
      51 -73.6753      52 -73.6588      53 -73.5752      54 -73.4199      55 -73.3856
      56 -73.3970      57 -73.3866      58 -73.5424      59 -73.4098      60 -73.4388
      61 -73.3860      62 -73.5083      63 -73.7622      64 -73.5610      65 -73.7790
      66 -73.5285      67 -73.8102      68 -73.6737      69 -73.7649      70 -73.6375
      71 -73.5477      72 -73.2086      73 -38.3027      74 -38.3285      75 -38.5284
      76 -38.4495      77 -38.2441      78 -38.1767      79 -38.4571      80 -38.4301
      81 -38.2574      82 -38.5646      83 -38.3682      84 -38.5782      85 -38.5618
      86 -38.2047      87 -38.4345      88 -85.3776      89 -85.4778      90 -85.2109
      91 -85.0769      92 -85.1963      93 -85.3557      94 -85.4461      95 -85.4071
      96 -85.1786      97 -85.3813      98 -85.2979      99 -84.9660     100 -85.4669
     101 -85.4717     102 -85.3294     103 -85.0781     104 -85.2233     105 -85.4087
     106 -85.5054     107 -85.4231     108 -85.1802     109 -85.3975     110 -85.2892
     111 -85.0855     112 -89.8113     113 -89.8086     114 -90.0691     115 -89.6715
     116 -89.9284     117 -89.5787     118 -90.0836     119 -89.9403     120 -89.6959
     121 -89.9738     122 -90.1140     123 -89.7311     124 -89.6194     125 -89.6353
     126 -89.5772     127 -89.6537
```

The point-charge model gives +0.060 eV for the images. Beyond 5.49 Å the 87 far atoms' potentials differ from the model's by +0.062 V, with a scatter of 0.049 V. So E_corr = 0.060 − (−1)(0.062) = +0.121 eV.

E_defect − E_perfect = −2444.5911 − (−2460.9688) = 16.378 eV.

With the second sampling of k the same atoms gave this.

```
   1 F= -.24445156E+04 E0= -.24445156E+04  d E =-.124372E-30  mag=    -1.0000
```

There the difference is −2444.5156 − (−2460.9012) = 16.386 eV. The error bar is √(0.008² + 0.049² + 0.006²), which is rounded to 0.05 eV.

Against the pure elements, with E_F = 0, E_f = 16.378 + (0.121) + (−8.562) + (−1)(4.198) = 3.74 ± 0.05 eV. It becomes 3.74 + (−1.98) = 1.76 eV when O-rich and 3.74 + (−1.17) = 2.57 eV when O-poor. The first start shown for this charge has a formation energy lower by 0.166 eV, and that one counts.

##### Charge −2

VASP printed this energy after each step of the relaxation, in eV, and then these last iterations.

```
   1 F= -.24374453E+04 E0= -.24374453E+04  d E =-.363383E-21
   1 F= -.24389209E+04 E0= -.24389209E+04  d E =-.243892E+04
   2 F= -.24392295E+04 E0= -.24392295E+04  d E =-.243923E+04
   3 F= -.24393957E+04 E0= -.24393957E+04  d E =-.243940E+04
   4 F= -.24394950E+04 E0= -.24394950E+04  d E =-.243950E+04
   5 F= -.24395822E+04 E0= -.24395822E+04  d E =-.243958E+04
   6 F= -.24396671E+04 E0= -.24396671E+04  d E =-.243967E+04
   7 F= -.24397706E+04 E0= -.24397706E+04  d E =-.243977E+04
   8 F= -.24398818E+04 E0= -.24398818E+04  d E =-.243988E+04
   9 F= -.24399249E+04 E0= -.24399249E+04  d E =-.243992E+04
  10 F= -.24400112E+04 E0= -.24400112E+04  d E =-.244001E+04
  11 F= -.24400527E+04 E0= -.24400527E+04  d E =-.244005E+04
  12 F= -.24400798E+04 E0= -.24400798E+04  d E =-.244008E+04
  13 F= -.24401251E+04 E0= -.24401251E+04  d E =-.244013E+04
  14 F= -.24401411E+04 E0= -.24401411E+04  d E =-.244014E+04
  15 F= -.24401625E+04 E0= -.24401625E+04  d E =-.244016E+04
  16 F= -.24401776E+04 E0= -.24401776E+04  d E =-.244018E+04
  17 F= -.24401925E+04 E0= -.24401925E+04  d E =-.244019E+04
  18 F= -.24402054E+04 E0= -.24402054E+04  d E =-.244021E+04
  19 F= -.24402110E+04 E0= -.24402110E+04  d E =-.244021E+04
  20 F= -.24402199E+04 E0= -.24402199E+04  d E =-.244022E+04
  21 F= -.24402237E+04 E0= -.24402237E+04  d E =-.244022E+04
  22 F= -.24402291E+04 E0= -.24402291E+04  d E =-.244023E+04
  23 F= -.24401985E+04 E0= -.24401985E+04  d E =-.244020E+04
  24 F= -.24402315E+04 E0= -.24402315E+04  d E =-.244023E+04
  25 F= -.24402287E+04 E0= -.24402287E+04  d E =-.244023E+04
  26 F= -.24402348E+04 E0= -.24402348E+04  d E =-.244023E+04
  27 F= -.24402355E+04 E0= -.24402355E+04  d E =-.244024E+04
  28 F= -.24402324E+04 E0= -.24402324E+04  d E =-.244023E+04
  29 F= -.24402322E+04 E0= -.24402322E+04  d E =-.244023E+04
  30 F= -.24402349E+04 E0= -.24402349E+04  d E =-.244023E+04
  31 F= -.24401979E+04 E0= -.24401979E+04  d E =-.244020E+04
   1 F= -.24402360E+04 E0= -.24402360E+04  d E =-.462009E-13

       N       E                     dE             d eps       ncg     rms          rms(c)
DAV:   1    -0.244023591930E+04   -0.24402E+04   -0.74988E-04   616   0.675E-02    0.108E-01
DAV:   2    -0.244023594168E+04   -0.22374E-04   -0.24033E-04   616   0.479E-02    0.297E-02
DAV:   3    -0.244023595408E+04   -0.12408E-04   -0.12511E-04   616   0.283E-02
   1 F= -.24402360E+04 E0= -.24402360E+04  d E =-.462009E-13

  free  energy   TOTEN  =     -2440.23595408 eV
  energy  without entropy=    -2440.23595408  energy(sigma->0) =    -2440.23595408
```

At this charge every ion could keep its nominal one. It started from the perfect crystal's positions, slightly shaken. In 33 steps F fell by 2.79 eV, E0 ended at −2440.2359 eV, and the largest force ended at 0.048 eV/Å. Its electrons are even in number, and this run had no unpaired spins.

Its atoms are O 1 to 72, Zn 73 to 87, Ce 88 to 111 and Tl 112 to 127. These are the relaxed atoms nearest to the defect, and any others that moved far.

| Atom | From the defect (Å) | Offset x, y, z (Å) | Moved (Å) |
|---|---|---|---|
| Tl125 | 1.67 | −1.30 −1.04 −0.04 | 1.73 |
| O41 | 2.24 | −1.77 1.31 −0.41 | 0.32 |
| O3 | 2.34 | 1.61 1.49 −0.81 | 0.15 |
| O7 | 2.50 | 1.38 −0.16 2.08 | 1.02 |
| Zn73 | 2.51 | 1.64 1.52 1.14 | 0.28 |
| O25 | 2.86 | 1.58 −2.31 −0.57 | 0.95 |
| O58 | 3.07 | −2.10 −0.11 2.23 | 0.25 |
| Zn77 | 3.08 | 1.52 −2.30 1.36 | 0.19 |
| Zn79 | 3.19 | 1.22 1.04 −2.75 | 0.07 |
| Tl126 | 3.24 | −0.36 3.13 −0.76 | 0.11 |
| O60 | 3.25 | −0.28 −2.32 2.26 | 0.07 |
| Tl115 | 3.27 | 3.15 −0.51 −0.73 | 0.06 |
| Zn81 | 3.30 | −2.59 1.60 1.26 | 0.17 |
| O18 | 3.34 | −0.50 0.31 −3.29 | 0.12 |
| O40 | 3.73 | 0.86 3.24 1.65 | 0.64 |
| Tl118 | 4.42 | −0.66 −4.35 −0.41 | 0.49 |
| O43 | 7.29 | 0.22 −7.03 1.90 | 0.46 |

VASP's levels round the last filled one were these, in eV.

```
 k-point     1 :       0.2300   -0.2300    0.2080
  band No.  band energies     occupation
    550       3.8497      2.00000
    551       3.9482      2.00000
    552       4.0865      2.00000
    553       4.1864      2.00000
    554       4.3010      2.00000
    555       4.4296      2.00000
    556       5.2031      0.00000
    557       5.2223      0.00000
    558       5.2343      0.00000
    559       5.2518      0.00000
    560       5.2651      0.00000
    561       5.2677      0.00000
```

The mean potential at the atoms differs from the perfect cell's so that +0.051 eV is added to each, and the perfect cell's highest filled level, 4.232 eV, is taken away. The shares are from VASP's projections on the atoms.

| Band | Level (eV) | Filling | Atoms spanned | Largest shares |
|---|---|---|---|---|
| 554 | 0.12 | 1.00 | 23.1 | O25 12%, O37 6%, O41 6% |
| 555 | 0.25 | 1.00 | 20.3 | O25 12%, Tl116 8%, Tl115 7% |
| 556 | 1.02 | 0.00 | 7.8 | Ce106 23%, Ce101 15%, Ce89 14% |

VASP's potentials at the atoms were these, in eV.

```
       1 -73.2941       2 -73.4583       3 -73.3760       4 -73.4294       5 -73.2928
       6 -73.4345       7 -73.3680       8 -73.5947       9 -73.7219      10 -73.7741
      11 -73.6592      12 -73.7021      13 -73.3688      14 -73.8635      15 -73.6987
      16 -73.6974      17 -73.5841      18 -73.1030      19 -73.3918      20 -73.3629
      21 -73.5288      22 -73.4449      23 -73.3741      24 -73.5465      25 -72.9429
      26 -73.4884      27 -73.7096      28 -73.6396      29 -73.7494      30 -73.5153
      31 -73.8171      32 -73.6587      33 -73.8258      34 -73.4997      35 -73.5765
      36 -73.1193      37 -73.2290      38 -73.5098      39 -73.4071      40 -73.4742
      41 -73.0242      42 -73.6112      43 -73.3245      44 -73.5618      45 -73.6257
      46 -73.6128      47 -73.7320      48 -73.7050      49 -73.4115      50 -73.8434
      51 -73.7009      52 -73.6659      53 -73.6016      54 -73.3798      55 -73.4017
      56 -73.4055      57 -73.3188      58 -73.4406      59 -73.3338      60 -73.2983
      61 -73.3787      62 -73.5212      63 -73.7779      64 -73.5840      65 -73.8059
      66 -73.5584      67 -73.8398      68 -73.6992      69 -73.7877      70 -73.6708
      71 -73.5902      72 -73.1299      73 -38.2873      74 -38.3374      75 -38.5015
      76 -38.4030      77 -38.1490      78 -38.1898      79 -38.2156      80 -38.3902
      81 -38.3771      82 -38.5667      83 -38.4055      84 -38.4528      85 -38.5375
      86 -38.1944      87 -38.2483      88 -85.3854      89 -85.5029      90 -85.2284
      91 -85.1085      92 -85.2325      93 -85.3350      94 -85.4714      95 -85.4311
      96 -85.1824      97 -85.3859      98 -85.3027      99 -84.9431     100 -85.4890
     101 -85.4969     102 -85.3927     103 -85.0910     104 -85.2580     105 -85.4370
     106 -85.5308     107 -85.4305     108 -85.0931     109 -85.4201     110 -85.2879
     111 -85.0100     112 -89.7425     113 -89.6970     114 -90.1193     115 -89.5814
     116 -89.5255     117 -89.5622     118 -90.0841     119 -89.8394     120 -89.7255
     121 -89.9846     122 -90.0997     123 -89.7542     124 -89.5827     125 -89.6847
     126 -89.6285     127 -89.7015
```

The point-charge model gives +0.239 eV for the images. Beyond 5.49 Å the 87 far atoms' potentials differ from the model's by +0.034 V, with a scatter of 0.063 V. So E_corr = 0.239 − (−2)(0.034) = +0.307 eV.

E_defect − E_perfect = −2440.2359 − (−2460.9688) = 20.733 eV.

With the second sampling of k the same atoms gave this.

```
   1 F= -.24402050E+04 E0= -.24402050E+04  d E =-.110969E-17
```

There the difference is −2440.2050 − (−2460.9012) = 20.696 eV. The error bar is √(0.037² + 0.125² + 0.006²), which is rounded to 0.13 eV.

Against the pure elements, with E_F = 0, E_f = 20.733 + (0.307) + (−8.562) + (−2)(4.198) = 4.08 ± 0.13 eV. It becomes 4.08 + (−1.98) = 2.10 eV when O-rich and 4.08 + (−1.17) = 2.91 eV when O-poor.

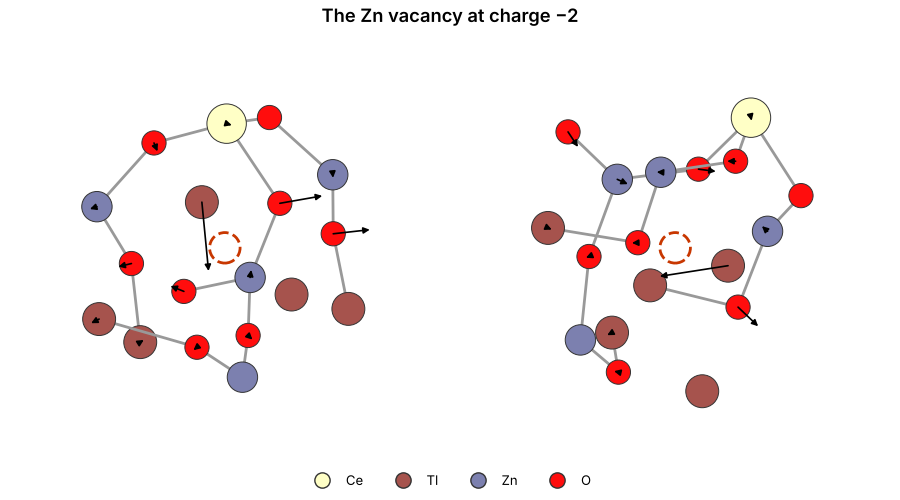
The relaxed atoms within 4.0 Å of the Zn vacancy at charge −2, in two views. The dashed ring is the site that was emptied. An arrow starts at an atom's new place and shows the move that brought it there, at true scale, where that is over 0.1 Å.

##### Its transition levels

Its lowest states cross where E_F = (4.08 − (2.95))/2 = 0.57 eV, from 0 to −2.

#### The Zn interstitial, from void 1

##### Charge +2

VASP printed this energy after each step of the relaxation, in eV, and then these last iterations.

```
   1 F= -.24797883E+04 E0= -.24797883E+04  d E =-.629702E-33
   1 F= -.24800102E+04 E0= -.24800102E+04  d E =-.248001E+04
   2 F= -.24800739E+04 E0= -.24800739E+04  d E =-.248007E+04
   3 F= -.24801095E+04 E0= -.24801095E+04  d E =-.248011E+04
   4 F= -.24801302E+04 E0= -.24801302E+04  d E =-.248013E+04
   5 F= -.24801391E+04 E0= -.24801391E+04  d E =-.248014E+04
   6 F= -.24801539E+04 E0= -.24801539E+04  d E =-.248015E+04
   7 F= -.24801641E+04 E0= -.24801641E+04  d E =-.248016E+04
   8 F= -.24801769E+04 E0= -.24801769E+04  d E =-.248018E+04
   9 F= -.24801567E+04 E0= -.24801567E+04  d E =-.248016E+04
  10 F= -.24801901E+04 E0= -.24801901E+04  d E =-.248019E+04
  11 F= -.24802068E+04 E0= -.24802068E+04  d E =-.248021E+04
  12 F= -.24802286E+04 E0= -.24802286E+04  d E =-.248023E+04
  13 F= -.24802331E+04 E0= -.24802331E+04  d E =-.248023E+04
  14 F= -.24802536E+04 E0= -.24802536E+04  d E =-.248025E+04
  15 F= -.24802677E+04 E0= -.24802677E+04  d E =-.248027E+04
  16 F= -.24802908E+04 E0= -.24802908E+04  d E =-.248029E+04
  17 F= -.24803127E+04 E0= -.24803127E+04  d E =-.248031E+04
  18 F= -.24803284E+04 E0= -.24803284E+04  d E =-.248033E+04
  19 F= -.24803419E+04 E0= -.24803419E+04  d E =-.248034E+04
  20 F= -.24803519E+04 E0= -.24803519E+04  d E =-.248035E+04
  21 F= -.24803534E+04 E0= -.24803534E+04  d E =-.248035E+04
  22 F= -.24803638E+04 E0= -.24803638E+04  d E =-.248036E+04
  23 F= -.24803691E+04 E0= -.24803691E+04  d E =-.248037E+04
  24 F= -.24803733E+04 E0= -.24803733E+04  d E =-.248037E+04
  25 F= -.24803744E+04 E0= -.24803744E+04  d E =-.248037E+04
  26 F= -.24803798E+04 E0= -.24803798E+04  d E =-.248038E+04
  27 F= -.24803795E+04 E0= -.24803795E+04  d E =-.248038E+04
  28 F= -.24803780E+04 E0= -.24803780E+04  d E =-.248038E+04
  29 F= -.24803741E+04 E0= -.24803741E+04  d E =-.248037E+04
  30 F= -.24803827E+04 E0= -.24803827E+04  d E =-.248038E+04
  31 F= -.24802772E+04 E0= -.24802772E+04  d E =-.248028E+04
  32 F= -.24803852E+04 E0= -.24803852E+04  d E =-.248039E+04
  33 F= -.24802908E+04 E0= -.24802908E+04  d E =-.248029E+04
   1 F= -.24803868E+04 E0= -.24803868E+04  d E =-.124987E-39

       N       E                     dE             d eps       ncg     rms          rms(c)
DAV:   1    -0.248038671332E+04   -0.24804E+04   -0.83504E-04   640   0.758E-02    0.116E-01
DAV:   2    -0.248038674801E+04   -0.34697E-04   -0.39490E-04   640   0.579E-02    0.369E-02
DAV:   3    -0.248038677087E+04   -0.22854E-04   -0.24068E-04   616   0.334E-02
   1 F= -.24803868E+04 E0= -.24803868E+04  d E =-.124987E-39

  free  energy   TOTEN  =     -2480.38677087 eV
  energy  without entropy=    -2480.38677087  energy(sigma->0) =    -2480.38677087
```

At this charge every ion could keep its nominal one. It started from PET-OMat's structure, slightly shaken. In 35 steps F fell by 0.60 eV, E0 ended at −2480.3868 eV, and the largest force ended at 0.068 eV/Å. Its electrons are even in number, and this run had no unpaired spins.

Its atoms are O 1 to 72, Zn 73 to 89, Ce 90 to 113 and Tl 114 to 129. These are the relaxed atoms nearest to the defect, and any others that moved far.

| Atom | From the defect (Å) | Offset x, y, z (Å) | Moved (Å) |
|---|---|---|---|
| Zn89 (the defect's) | 0.00 | 0.00 0.00 0.00 |  |
| O54 | 1.86 | 1.38 −0.50 −1.15 | 0.25 |
| O5 | 1.87 | 0.21 0.34 1.83 | 0.20 |
| Tl121 | 2.57 | −1.95 0.98 −1.36 | 1.45 |
| Zn85 | 2.94 | 1.82 −0.72 2.20 | 0.25 |
| Zn88 | 3.23 | 3.13 0.41 −0.69 | 0.30 |
| Tl120 | 3.23 | 1.33 2.63 1.33 | 0.12 |
| Zn83 | 3.34 | 1.04 −0.93 −3.03 | 0.16 |
| Tl116 | 3.38 | −1.37 −2.58 −1.71 | 0.17 |
| Tl117 | 3.42 | −2.97 −1.02 1.33 | 0.07 |
| O39 | 3.49 | 3.13 0.78 1.33 | 0.06 |
| Zn74 | 3.60 | −0.87 0.82 3.39 | 0.03 |
| Tl114 | 3.68 | 0.99 2.71 −2.28 | 0.22 |
| Tl126 | 3.81 | 2.54 −2.73 −0.78 | 0.23 |
| Tl123 | 4.45 | −3.18 2.92 1.10 | 0.47 |
| O72 | 4.63 | −3.91 2.22 −1.10 | 0.51 |
| O62 | 4.65 | −2.78 1.24 −3.51 | 0.61 |
| O43 | 4.77 | 2.53 −0.41 4.03 | 0.41 |
| O19 | 5.73 | −1.89 −4.21 −3.41 | 0.62 |
| O55 | 6.29 | −2.75 4.49 −3.44 | 0.65 |

These pairs are much closer than any of their kind in the perfect crystal: Tl–Zn at 2.57 Å.

VASP's levels round the last filled one were these, in eV.

```
 k-point     1 :       0.2300   -0.2300    0.2080
  band No.  band energies     occupation
    560       3.7938      2.00000
    561       3.8827      2.00000
    562       3.9646      2.00000
    563       4.1122      2.00000
    564       4.1488      2.00000
    565       4.2714      2.00000
    566       5.3900      0.00000
    567       5.4125      0.00000
    568       5.4266      0.00000
    569       5.4361      0.00000
    570       5.4443      0.00000
    571       5.4507      0.00000
```

The mean potential at the atoms differs from the perfect cell's so that −0.042 eV is added to each, and the perfect cell's highest filled level, 4.232 eV, is taken away. The shares are from VASP's projections on the atoms.

| Band | Level (eV) | Filling | Atoms spanned | Largest shares |
|---|---|---|---|---|
| 565 | 0.00 | 1.00 | 15.8 | O37 14%, Tl126 13%, Tl122 9% |
| 566 | 1.12 | 0.00 | 8.3 | Ce96 25%, Ce107 15%, Ce91 11% |

VASP's potentials at the atoms were these, in eV.

```
       1 -73.3427       2 -73.2763       3 -73.5063       4 -73.3099       5 -74.0882
       6 -73.3648       7 -73.1855       8 -73.6186       9 -73.5109      10 -73.4561
      11 -73.5519      12 -73.5036      13 -73.1656      14 -73.6404      15 -73.5110
      16 -73.4347      17 -73.3356      18 -73.3800      19 -73.2358      20 -73.3409
      21 -73.2455      22 -73.3709      23 -73.2930      24 -73.2291      25 -73.3727
      26 -73.2764      27 -73.5805      28 -73.3663      29 -73.5824      30 -73.4034
      31 -73.6517      32 -73.5078      33 -73.5758      34 -73.4191      35 -73.4761
      36 -73.1619      37 -73.2312      38 -73.4089      39 -73.5506      40 -73.3036
      41 -73.2573      42 -73.3730      43 -73.2456      44 -73.4135      45 -73.5237
      46 -73.5632      47 -73.4355      48 -73.4747      49 -73.2001      50 -73.7042
      51 -73.5064      52 -73.5025      53 -73.4249      54 -73.9140      55 -73.2544
      56 -73.2001      57 -73.3202      58 -73.2710      59 -73.2539      60 -73.3304
      61 -73.3097      62 -73.6247      63 -73.5010      64 -73.4141      65 -73.4847
      66 -73.3106      67 -73.5771      68 -73.5671      69 -73.6411      70 -73.3306
      71 -73.3844      72 -73.5452      73 -38.2088      74 -38.4573      75 -38.2786
      76 -38.5341      77 -38.3961      78 -38.2918      79 -38.0017      80 -38.5440
      81 -38.2002      82 -38.2007      83 -38.4677      84 -38.0756      85 -38.5928
      86 -38.2218      87 -38.1725      88 -38.2846      89 -39.7190      90 -85.2620
      91 -85.2952      92 -85.0997      93 -84.9032      94 -85.0567      95 -85.3320
      96 -85.3429      97 -85.2069      98 -84.9725      99 -85.2260     100 -85.0377
     101 -84.7678     102 -85.2048     103 -85.2803     104 -85.0761     105 -84.9854
     106 -85.0994     107 -85.3532     108 -85.2511     109 -85.2589     110 -85.0382
     111 -85.1565     112 -85.1896     113 -84.7112     114 -89.4601     115 -90.0829
     116 -89.9607     117 -89.7046     118 -89.5653     119 -89.3752     120 -90.1385
     121 -90.2762     122 -89.5071     123 -90.2572     124 -89.9880     125 -89.6658
     126 -89.4837     127 -89.4098     128 -89.9598     129 -89.7240
```

The point-charge model gives +0.239 eV for the images. Beyond 5.49 Å the 90 far atoms' potentials differ from the model's by −0.021 V, with a scatter of 0.071 V. So E_corr = 0.239 − (+2)(−0.021) = +0.282 eV.

E_defect − E_perfect = −2480.3868 − (−2460.9688) = −19.418 eV.

With the second sampling of k the same atoms gave this.

```
   1 F= -.24803442E+04 E0= -.24803442E+04  d E =-.268305E-11
```

There the difference is −2480.3442 − (−2460.9012) = −19.443 eV. The error bar is √(0.025² + 0.141² + 0.003²), which is rounded to 0.15 eV.

Against the pure elements, with E_F = 0, E_f = −19.418 + (0.282) − (−8.562) + (+2)(4.198) = −2.18 ± 0.15 eV. It becomes −2.18 − (−1.98) = −0.20 eV when O-rich and −2.18 − (−1.17) = −1.00 eV when O-poor.

##### Charge +1

VASP printed this energy after each step of the relaxation, in eV, and then these last iterations.

```
   1 F= -.24739596E+04 E0= -.24739557E+04  d E =-.773251E-02  mag=     1.0000
   1 F= -.24743350E+04 E0= -.24743337E+04  d E =-.247433E+04  mag=     1.0000
   2 F= -.24737095E+04 E0= -.24737094E+04  d E =-.247371E+04  mag=     1.0000
   3 F= -.24746149E+04 E0= -.24746143E+04  d E =-.247461E+04  mag=     1.0000
   4 F= -.24745760E+04 E0= -.24745752E+04  d E =-.247458E+04  mag=     1.0000
   5 F= -.24746632E+04 E0= -.24746624E+04  d E =-.247466E+04  mag=     1.0000
   6 F= -.24746796E+04 E0= -.24746786E+04  d E =-.247468E+04  mag=     1.0000
   7 F= -.24746998E+04 E0= -.24746986E+04  d E =-.247470E+04  mag=     1.0000
   8 F= -.24746444E+04 E0= -.24746434E+04  d E =-.247464E+04  mag=     1.0000
   9 F= -.24747216E+04 E0= -.24747205E+04  d E =-.247472E+04  mag=     1.0000
  10 F= -.24746905E+04 E0= -.24746899E+04  d E =-.247469E+04  mag=     1.0000
  11 F= -.24747480E+04 E0= -.24747471E+04  d E =-.247475E+04  mag=     1.0000
  12 F= -.24747575E+04 E0= -.24747568E+04  d E =-.247476E+04  mag=     1.0000
  13 F= -.24747711E+04 E0= -.24747703E+04  d E =-.247477E+04  mag=     1.0000
  14 F= -.24747767E+04 E0= -.24747759E+04  d E =-.247478E+04  mag=     1.0000
  15 F= -.24747326E+04 E0= -.24747322E+04  d E =-.247473E+04  mag=     1.0000
  16 F= -.24747987E+04 E0= -.24747983E+04  d E =-.247480E+04  mag=     1.0000
  17 F= -.24748138E+04 E0= -.24748133E+04  d E =-.247481E+04  mag=     1.0000
  18 F= -.24748354E+04 E0= -.24748349E+04  d E =-.247484E+04  mag=     1.0000
  19 F= -.24748535E+04 E0= -.24748529E+04  d E =-.247485E+04  mag=     1.0000
  20 F= -.24747446E+04 E0= -.24747439E+04  d E =-.247474E+04  mag=     1.0000
  21 F= -.24748763E+04 E0= -.24748757E+04  d E =-.247488E+04  mag=     1.0000
  22 F= -.24748633E+04 E0= -.24748628E+04  d E =-.247486E+04  mag=     1.0000
  23 F= -.24748971E+04 E0= -.24748965E+04  d E =-.247490E+04  mag=     1.0000
  24 F= -.24749158E+04 E0= -.24749152E+04  d E =-.247492E+04  mag=     1.0000
   1 F= -.24749190E+04 E0= -.24749184E+04  d E =-.116734E-02  mag=     1.0000
   1 F= -.24749183E+04 E0= -.24749176E+04  d E =-.141124E-02  mag=     1.0000
   1 F= -.24749095E+04 E0= -.24749089E+04  d E =-.247491E+04  mag=     1.0000
   2 F= -.24749238E+04 E0= -.24749232E+04  d E =-.247492E+04  mag=     1.0000
   3 F= -.24749229E+04 E0= -.24749220E+04  d E =-.247492E+04  mag=     1.0000
   4 F= -.24749323E+04 E0= -.24749316E+04  d E =-.247493E+04  mag=     1.0000
   5 F= -.24749187E+04 E0= -.24749178E+04  d E =-.247492E+04  mag=     1.0000
   6 F= -.24749053E+04 E0= -.24749041E+04  d E =-.247491E+04  mag=     1.0000
   7 F= -.24749314E+04 E0= -.24749300E+04  d E =-.247493E+04  mag=     1.0000
   8 F= -.24749272E+04 E0= -.24749261E+04  d E =-.247493E+04  mag=     1.0000
   9 F= -.24749159E+04 E0= -.24749149E+04  d E =-.247492E+04  mag=     1.0000
  10 F= -.24749169E+04 E0= -.24749158E+04  d E =-.247492E+04  mag=     1.0000
  11 F= -.24749403E+04 E0= -.24749394E+04  d E =-.247494E+04  mag=     1.0000
  12 F= -.24749346E+04 E0= -.24749335E+04  d E =-.247493E+04  mag=     1.0000
  13 F= -.24749532E+04 E0= -.24749520E+04  d E =-.247495E+04  mag=     1.0000
  14 F= -.24749134E+04 E0= -.24749120E+04  d E =-.247491E+04  mag=     1.0000
  15 F= -.24749527E+04 E0= -.24749514E+04  d E =-.247495E+04  mag=     1.0000
  16 F= -.24749466E+04 E0= -.24749456E+04  d E =-.247495E+04  mag=     1.0000
  17 F= -.24749474E+04 E0= -.24749466E+04  d E =-.247495E+04  mag=     1.0000
  18 F= -.24749183E+04 E0= -.24749177E+04  d E =-.247492E+04  mag=     1.0000
  19 F= -.24749578E+04 E0= -.24749571E+04  d E =-.247496E+04  mag=     1.0000
  20 F= -.24749019E+04 E0= -.24749012E+04  d E =-.247490E+04  mag=     1.0000
   1 F= -.24749629E+04 E0= -.24749625E+04  d E =-.751593E-03  mag=     1.0000
   1 F= -.24749620E+04 E0= -.24749615E+04  d E =-.103146E-02  mag=    -1.0000
   1 F= -.24749483E+04 E0= -.24749478E+04  d E =-.247495E+04  mag=    -1.0000
   2 F= -.24741499E+04 E0= -.24741495E+04  d E =-.247415E+04  mag=    -1.0000
   3 F= -.24749506E+04 E0= -.24749502E+04  d E =-.247495E+04  mag=    -1.0000
   4 F= -.24749082E+04 E0= -.24749077E+04  d E =-.247491E+04  mag=    -1.0000
   5 F= -.24749558E+04 E0= -.24749554E+04  d E =-.247496E+04  mag=    -1.0000
   6 F= -.24749212E+04 E0= -.24749206E+04  d E =-.247492E+04  mag=    -1.0000
   7 F= -.24749603E+04 E0= -.24749596E+04  d E =-.247496E+04  mag=    -1.0000
   8 F= -.24749417E+04 E0= -.24749408E+04  d E =-.247494E+04  mag=    -1.0000
   9 F= -.24749626E+04 E0= -.24749618E+04  d E =-.247496E+04  mag=    -1.0000
  10 F= -.24749650E+04 E0= -.24749641E+04  d E =-.247497E+04  mag=    -1.0000
  11 F= -.24749661E+04 E0= -.24749651E+04  d E =-.247497E+04  mag=    -1.0000
  12 F= -.24749097E+04 E0= -.24749086E+04  d E =-.247491E+04  mag=    -1.0000
   1 F= -.24749717E+04 E0= -.24749704E+04  d E =-.257721E-02  mag=    -1.0000
   1 F= -.24749636E+04 E0= -.24749629E+04  d E =-.142831E-02  mag=    -1.0000
   1 F= -.24749775E+04 E0= -.24749770E+04  d E =-.111919E-02  mag=    -1.0000
   1 F= -.24749642E+04 E0= -.24749634E+04  d E =-.169428E-02  mag=    -1.0000
   1 F= -.24749618E+04 E0= -.24749611E+04  d E =-.139005E-02  mag=    -1.0000
   1 F= -.24748845E+04 E0= -.24748837E+04  d E =-.170699E-02  mag=    -1.0000
   1 F= -.24749715E+04 E0= -.24749707E+04  d E =-.161953E-02  mag=    -1.0000
   1 F= -.24749179E+04 E0= -.24749168E+04  d E =-.222446E-02  mag=    -1.0000
   1 F= -.24749778E+04 E0= -.24749773E+04  d E =-.103545E-02  mag=    -1.0000

       N       E                     dE             d eps       ncg     rms          rms(c)
DAV:   1    -0.247498082442E+04   -0.24750E+04   -0.40309E-02  2340   0.205E-01    0.161E+00
DAV:   2    -0.247497789493E+04    0.29295E-02   -0.11893E-02  1350   0.120E-01    0.682E-01
DAV:   3    -0.247497781270E+04    0.82238E-04   -0.13777E-03  1350   0.601E-02
   1 F= -.24749778E+04 E0= -.24749773E+04  d E =-.103545E-02  mag=    -1.0000

  free  energy   TOTEN  =     -2474.97781270 eV
  energy  without entropy=    -2474.97677725  energy(sigma->0) =    -2474.97729497
```

It started from PET-OMat's structure, with the bonds round one or two ions bent to hold the extra charge, slightly shaken. In 70 steps F fell by 1.02 eV, E0 ended at −2474.9773 eV, and the largest force ended at 0.169 eV/Å. The relaxation hadn't ended, with about 0.06 eV still to gain, so the energy is an upper bound. The cell's moment is −1.00 μB.

Its atoms are O 1 to 72, Zn 73 to 89, Ce 90 to 113 and Tl 114 to 129. These are the relaxed atoms nearest to the defect, and any others that moved far or hold much spin, with the moments that VASP found in their spheres.

| Atom | From the defect (Å) | Offset x, y, z (Å) | Moved (Å) | Moment (μB) |
|---|---|---|---|---|
| Zn89 (the defect's) | 0.00 | 0.00 0.00 0.00 |  | 0.00 |
| O54 | 1.86 | 1.44 −0.45 −1.10 | 0.27 | 0.00 |
| O5 | 1.87 | 0.20 0.37 1.82 | 0.17 | 0.00 |
| Tl121 | 2.56 | −1.94 1.03 −1.32 | 1.47 | 0.00 |
| Zn85 | 2.94 | 1.81 −0.67 2.22 | 0.21 | 0.00 |
| Zn88 | 3.26 | 3.16 0.49 −0.63 | 0.30 | 0.00 |
| Tl116 | 3.28 | −1.31 −2.51 −1.66 | 0.20 | 0.00 |
| Tl120 | 3.28 | 1.34 2.67 1.35 | 0.09 | 0.00 |
| Zn83 | 3.30 | 1.09 −0.89 −2.99 | 0.18 | 0.00 |
| Tl117 | 3.41 | −2.95 −1.02 1.36 | 0.05 | 0.00 |
| O39 | 3.55 | 3.15 0.85 1.38 | 0.04 | 0.00 |
| Zn74 | 3.63 | −0.80 0.86 3.43 | 0.04 | 0.00 |
| Tl114 | 3.69 | 0.99 2.75 −2.24 | 0.19 | 0.00 |
| Tl126 | 3.80 | 2.59 −2.68 −0.72 | 0.24 | 0.00 |
| Tl123 | 4.46 | −3.15 2.93 1.17 | 0.48 | 0.00 |
| O72 | 4.61 | −3.89 2.25 −1.05 | 0.50 | 0.00 |
| O62 | 4.62 | −2.77 1.28 −3.47 | 0.60 | 0.00 |
| O19 | 5.60 | −1.91 −4.09 −3.32 | 0.53 | 0.00 |
| O55 | 6.23 | −2.67 4.50 −3.38 | 0.59 | 0.00 |
| Ce107 | 6.76 | −2.57 2.95 5.52 | 0.03 | −0.33 |
| Ce96 | 8.38 | −0.71 1.02 8.29 | 0.03 | −0.26 |

These pairs are much closer than any of their kind in the perfect crystal: Tl–Zn at 2.56 Å.

VASP's levels round the last filled one were these, in eV.

```
 spin component 1
 k-point     1 :       0.2300   -0.2300    0.2080
  band No.  band energies     occupation
    560       3.7899      1.00000
    561       3.8682      1.00000
    562       3.9804      1.00000
    563       4.1135      1.00000
    564       4.1509      1.00000
    565       4.2297      1.00000
    566       5.5525      0.00000
    567       5.5580      0.00000
    568       5.5615      0.00000
    569       5.5771      0.00000
    570       5.5864      0.00000
    571       5.5975      0.00000
 spin component 2
 k-point     1 :       0.2300   -0.2300    0.2080
  band No.  band energies     occupation
    561       3.8685      1.00000
    562       3.9805      1.00000
    563       4.1134      1.00000
    564       4.1509      1.00000
    565       4.2298      1.00000
    566       5.3941      0.98568
    567       5.4562      0.01401
    568       5.4736      0.00030
    569       5.5152      0.00000
    570       5.5211      0.00000
    571       5.5275      0.00000
    572       5.5393      0.00000
```

The mean potential at the atoms differs from the perfect cell's so that −0.076 eV is added to each, and the perfect cell's highest filled level, 4.232 eV, is taken away. The shares are from VASP's projections on the atoms.

| Spin | Band | Level (eV) | Filling | Atoms spanned | Largest shares |
|---|---|---|---|---|---|
| up | 565 | −0.08 | 1.00 | 18 | O37 13%, Tl126 12%, O61 9% |
| up | 566 | 1.24 | 0.00 | 5.8 | Ce95 36%, Ce90 12%, Ce97 11% |
| down | 566 | 1.09 | 0.99 | 6 | Ce107 30%, Ce96 23%, Ce103 8% |
| down | 567 | 1.15 | 0.01 | 6.1 | Ce107 28%, Ce95 24%, Ce108 13% |

The orbital that holds the electron, or part of it, spans 6 atoms and lies near the conduction band's edge, so the electron has gone to the band. From this start the defect doesn't localise that carrier, so this isn't counted as a charge state of its own. The carrier is taken as free, which leaves out any weaker binding.

##### Charge 0

VASP printed this energy after each step of the relaxation, in eV, and then these last iterations.

```
   1 F= -.24678730E+04 E0= -.24678678E+04  d E =-.102514E-01  mag=     2.0000
   1 F= -.24678807E+04 E0= -.24678755E+04  d E =-.105960E-01  mag=     2.0000
   1 F= -.24688089E+04 E0= -.24688037E+04  d E =-.246881E+04  mag=     2.0000
   2 F= -.24689859E+04 E0= -.24689806E+04  d E =-.246899E+04  mag=     2.0000
   3 F= -.24691440E+04 E0= -.24691389E+04  d E =-.246914E+04  mag=     2.0000
   4 F= -.24691573E+04 E0= -.24691528E+04  d E =-.246916E+04  mag=     2.0000
   5 F= -.24691552E+04 E0= -.24691502E+04  d E =-.246916E+04  mag=     2.0000
   6 F= -.24683868E+04 E0= -.24683829E+04  d E =-.246839E+04  mag=     2.0000
   7 F= -.24691662E+04 E0= -.24691617E+04  d E =-.246917E+04  mag=     2.0000
   8 F= -.24690791E+04 E0= -.24690746E+04  d E =-.246908E+04  mag=     2.0000
   9 F= -.24692025E+04 E0= -.24691980E+04  d E =-.246920E+04  mag=     2.0000
  10 F= -.24691811E+04 E0= -.24691757E+04  d E =-.246918E+04  mag=     2.0000
  11 F= -.24692296E+04 E0= -.24692244E+04  d E =-.246923E+04  mag=     2.0000
  12 F= -.24692326E+04 E0= -.24692270E+04  d E =-.246923E+04  mag=     2.0000
  13 F= -.24692269E+04 E0= -.24692214E+04  d E =-.246923E+04  mag=     2.0000
  14 F= -.24686643E+04 E0= -.24686604E+04  d E =-.246866E+04  mag=     2.0000
  15 F= -.24692347E+04 E0= -.24692299E+04  d E =-.246923E+04  mag=     2.0000
  16 F= -.24691377E+04 E0= -.24691329E+04  d E =-.246914E+04  mag=     2.0000
  17 F= -.24692296E+04 E0= -.24692254E+04  d E =-.246923E+04  mag=     2.0000
  18 F= -.24692325E+04 E0= -.24692282E+04  d E =-.246923E+04  mag=     2.0000
   1 F= -.24692450E+04 E0= -.24692410E+04  d E =-.804085E-02  mag=     2.0000
   1 F= -.24687082E+04 E0= -.24687029E+04  d E =-.106120E-01  mag=     2.0000
   1 F= -.24693291E+04 E0= -.24693239E+04  d E =-.102945E-01  mag=     2.0000
   1 F= -.24693197E+04 E0= -.24693141E+04  d E =-.111135E-01  mag=     2.0000

       N       E                     dE             d eps       ncg     rms          rms(c)
DAV:   1    -0.246932293612E+04   -0.24693E+04   -0.41846E-02  2775   0.268E-01    0.202E+00
DAV:   2    -0.246931926101E+04    0.36751E-02   -0.18324E-02  1455   0.154E-01    0.495E-01
DAV:   3    -0.246931968057E+04   -0.41955E-03   -0.17952E-03  1350   0.866E-02
   1 F= -.24693197E+04 E0= -.24693141E+04  d E =-.111135E-01  mag=     2.0000

  free  energy   TOTEN  =     -2469.31968057 eV
  energy  without entropy=    -2469.30856705  energy(sigma->0) =    -2469.31412381
```

It started from PET-OMat's structure, with the bonds round one or two ions bent to hold the extra charge, slightly shaken. In 24 steps F fell by 1.45 eV, E0 ended at −2469.3141 eV, and the largest force ended at 0.220 eV/Å. The cell's moment is 2.00 μB.

Its atoms are O 1 to 72, Zn 73 to 89, Ce 90 to 113 and Tl 114 to 129. These are the relaxed atoms nearest to the defect, and any others that moved far or hold much spin, with the moments that VASP found in their spheres.

| Atom | From the defect (Å) | Offset x, y, z (Å) | Moved (Å) | Moment (μB) |
|---|---|---|---|---|
| Zn89 (the defect's) | 0.00 | 0.00 0.00 0.00 |  | 0.00 |
| O54 | 1.88 | 1.49 −0.13 −1.14 | 0.22 | 0.00 |
| O5 | 1.89 | 0.32 0.64 1.75 | 0.27 | 0.00 |
| Tl121 | 2.68 | −1.72 1.41 −1.48 | 1.49 | 0.00 |
| Tl116 | 2.89 | −1.21 −2.07 −1.62 | 0.17 | 0.00 |
| Zn85 | 2.95 | 1.96 −0.31 2.18 | 0.24 | 0.00 |
| Tl117 | 3.18 | −2.81 −0.62 1.34 | 0.04 | 0.00 |
| Zn83 | 3.30 | 1.16 −0.49 −3.06 | 0.10 | 0.00 |
| Zn88 | 3.35 | 3.16 0.85 −0.67 | 0.17 | 0.00 |
| Tl120 | 3.42 | 1.31 2.92 1.22 | 0.17 | 0.00 |
| Zn74 | 3.65 | −0.65 1.19 3.39 | 0.10 | 0.00 |
| O1 | 3.67 | −3.43 −0.44 −1.24 | 0.17 | 0.00 |
| Tl126 | 3.68 | 2.76 −2.30 −0.81 | 0.27 | 0.00 |
| O39 | 3.71 | 3.23 1.24 1.34 | 0.05 | 0.00 |
| Tl123 | 4.56 | −2.99 3.28 1.06 | 0.40 | 0.00 |
| O72 | 4.70 | −3.75 2.61 −1.12 | 0.50 | 0.00 |
| O62 | 4.86 | −2.78 1.61 −3.65 | 0.38 | 0.00 |
| Ce107 | 6.83 | −2.42 3.34 5.45 | 0.04 | 0.42 |
| Ce95 | 7.47 | −2.45 −4.45 5.47 | 0.02 | 0.32 |
| Ce111 | 7.50 | −5.15 1.42 −5.26 | 0.09 | 0.14 |
| Ce103 | 7.99 | 0.74 −0.58 −7.94 | 0.02 | 0.12 |
| Ce96 | 8.38 | −0.56 1.42 8.24 | 0.03 | 0.18 |
| Ce97 | 8.70 | −0.55 −2.51 8.31 | 0.01 | 0.14 |
| Ce109 | 9.02 | −3.16 3.29 −7.78 | 0.01 | 0.16 |
| Ce108 | 9.12 | 4.55 −0.57 −7.88 | 0.02 | 0.15 |
| Ce91 | 9.31 | −4.38 1.40 8.09 | 0.05 | 0.27 |

VASP's levels round the last filled one were these, in eV.

```
 spin component 1
 k-point     1 :       0.2300   -0.2300    0.2080
  band No.  band energies     occupation
    562       3.9521      1.00000
    563       4.0975      1.00000
    564       4.1396      1.00000
    565       4.2123      1.00000
    566       5.4732      1.00000
    567       5.5338      0.63738
    568       5.5444      0.34566
    569       5.5688      0.01695
    570       5.6018      0.00000
    571       5.6059      0.00000
    572       5.6335      0.00000
    573       5.6407      0.00000
 spin component 2
 k-point     1 :       0.2300   -0.2300    0.2080
  band No.  band energies     occupation
    560       3.8019      1.00000
    561       3.8697      1.00000
    562       3.9517      1.00000
    563       4.0976      1.00000
    564       4.1396      1.00000
    565       4.2125      1.00000
    566       5.6745      0.00000
    567       5.6826      0.00000
    568       5.6908      0.00000
    569       5.7118      0.00000
    570       5.7159      0.00000
    571       5.7231      0.00000
```

The mean potential at the atoms differs from the perfect cell's so that −0.112 eV is added to each, and the perfect cell's highest filled level, 4.232 eV, is taken away. The shares are from VASP's projections on the atoms.

| Spin | Band | Level (eV) | Filling | Atoms spanned | Largest shares |
|---|---|---|---|---|---|
| up | 567 | 1.19 | 0.64 | 5.6 | Ce107 33%, Ce95 21%, Ce109 10% |
| up | 568 | 1.20 | 0.35 | 8.7 | Ce95 23%, Ce91 14%, Ce107 12% |
| down | 565 | −0.13 | 1.00 | 18.4 | O37 14%, Tl126 12%, O61 8% |
| down | 566 | 1.33 | 0.00 | 5.3 | Ce112 29%, Ce99 27%, Ce90 17% |

The orbital that holds the electron, or part of it, spans 8.7 atoms and lies near the conduction band's edge, so the electron has gone to the band. From this start the defect doesn't localise that carrier, so this isn't counted as a charge state of its own. The carrier is taken as free, which leaves out any weaker binding.

##### Its transition levels

Only charge +2 counts as a state of its own, so no level is found.

#### The Zn-on-Ce antisite, on site Ce11

##### Charge 0, started with one Tl oxidised by two

VASP printed this energy after each step of the relaxation, in eV, and then these last iterations.

```
   1 F= -.24214882E+04 E0= -.24214882E+04  d E =-.118016E-04
   1 F= -.24268772E+04 E0= -.24268772E+04  d E =-.242688E+04
   2 F= -.24286754E+04 E0= -.24286754E+04  d E =-.242868E+04
   3 F= -.24293310E+04 E0= -.24293310E+04  d E =-.242933E+04
   4 F= -.24295718E+04 E0= -.24295718E+04  d E =-.242957E+04
   5 F= -.24296882E+04 E0= -.24296882E+04  d E =-.242969E+04
   6 F= -.24297414E+04 E0= -.24297414E+04  d E =-.242974E+04
   7 F= -.24298188E+04 E0= -.24298188E+04  d E =-.242982E+04
   8 F= -.24298750E+04 E0= -.24298750E+04  d E =-.242987E+04
   9 F= -.24299637E+04 E0= -.24299637E+04  d E =-.242996E+04
  10 F= -.24300525E+04 E0= -.24300525E+04  d E =-.243005E+04
  11 F= -.24301257E+04 E0= -.24301257E+04  d E =-.243013E+04
  12 F= -.24302096E+04 E0= -.24302096E+04  d E =-.243021E+04
  13 F= -.24302655E+04 E0= -.24302655E+04  d E =-.243027E+04
  14 F= -.24302978E+04 E0= -.24302978E+04  d E =-.243030E+04
  15 F= -.24303187E+04 E0= -.24303187E+04  d E =-.243032E+04
  16 F= -.24303390E+04 E0= -.24303390E+04  d E =-.243034E+04
  17 F= -.24303542E+04 E0= -.24303542E+04  d E =-.243035E+04
  18 F= -.24303596E+04 E0= -.24303596E+04  d E =-.243036E+04
  19 F= -.24303703E+04 E0= -.24303703E+04  d E =-.243037E+04
  20 F= -.24303743E+04 E0= -.24303743E+04  d E =-.243037E+04
  21 F= -.24303626E+04 E0= -.24303626E+04  d E =-.243036E+04
  22 F= -.24303775E+04 E0= -.24303775E+04  d E =-.243038E+04
  23 F= -.24303730E+04 E0= -.24303730E+04  d E =-.243037E+04
  24 F= -.24303756E+04 E0= -.24303756E+04  d E =-.243038E+04
  25 F= -.24303718E+04 E0= -.24303718E+04  d E =-.243037E+04
  26 F= -.24303792E+04 E0= -.24303792E+04  d E =-.243038E+04
  27 F= -.24303788E+04 E0= -.24303788E+04  d E =-.243038E+04
   1 F= -.24303820E+04 E0= -.24303820E+04  d E =-.171006E-12
   1 F= -.24303721E+04 E0= -.24303721E+04  d E =-.760041E-44

       N       E                     dE             d eps       ncg     rms          rms(c)
DAV:   1    -0.243037196990E+04   -0.24304E+04   -0.20543E-03   608   0.109E-01    0.209E-01
DAV:   2    -0.243037203567E+04   -0.65779E-04   -0.75239E-04   608   0.777E-02    0.450E-02
DAV:   3    -0.243037207364E+04   -0.37964E-04   -0.40415E-04   608   0.451E-02
   1 F= -.24303721E+04 E0= -.24303721E+04  d E =-.760041E-44

  free  energy   TOTEN  =     -2430.37207364 eV
  energy  without entropy=    -2430.37207364  energy(sigma->0) =    -2430.37207364
```

It has 2 holes more than the nominal charges would give. It started from the atoms of charge −1, with that cation's neighbours drawn in. In 30 steps F fell by 8.88 eV, E0 ended at −2430.3721 eV, and the largest force ended at 0.120 eV/Å. Its electrons are even in number, and this run had no unpaired spins.

Its atoms are O 1 to 72, Zn 73 to 89, Ce 90 to 112 and Tl 113 to 128. These are the relaxed atoms nearest to the defect, and any others that moved far.

| Atom | From the defect (Å) | Offset x, y, z (Å) | Moved (Å) |
|---|---|---|---|
| Zn81 (the defect's) | 0.00 | 0.00 0.00 0.00 | 0.24 |
| O26 | 2.01 | −1.49 −0.03 1.35 | 0.41 |
| O71 | 2.01 | 1.71 0.04 1.05 | 0.49 |
| O65 | 2.06 | 0.13 −1.79 −1.02 | 0.21 |
| O30 | 2.08 | 0.16 1.86 −0.92 | 0.13 |
| O31 | 2.34 | −1.99 0.03 −1.23 | 0.15 |
| O68 | 2.77 | 2.35 0.01 −1.45 | 0.42 |
| O56 | 3.22 | 0.26 −2.32 2.23 | 0.86 |
| Zn85 | 3.35 | −1.63 −1.67 2.40 | 0.29 |
| Zn75 | 3.37 | 1.99 −1.48 2.29 | 0.49 |
| Zn79 | 3.41 | −1.77 1.51 2.49 | 0.52 |
| O19 | 3.45 | −0.10 2.55 2.32 | 1.01 |
| Ce97 | 3.54 | −1.80 1.94 −2.36 | 0.09 |
| Tl121 | 3.55 | 1.84 1.65 2.55 | 0.68 |
| O2 | 4.22 | −3.37 2.08 1.46 | 0.45 |
| O8 | 4.54 | 3.78 −1.96 1.56 | 0.43 |
| O18 | 4.57 | 2.46 −0.13 3.84 | 1.28 |
| O55 | 4.91 | −1.56 −4.34 1.67 | 0.83 |
| O13 | 4.92 | 1.92 −4.33 1.32 | 0.76 |
| Tl123 | 5.52 | −0.23 −3.94 3.86 | 0.46 |
| O20 | 5.73 | −0.59 5.48 1.58 | 0.56 |
| Zn76 | 6.25 | 5.55 −1.56 2.43 | 0.30 |
| Tl113 | 6.31 | −5.19 1.83 3.08 | 0.31 |
| Zn80 | 6.33 | 4.29 −0.05 4.66 | 0.41 |

VASP's levels round the last filled one were these, in eV.

```
 k-point     1 :       0.2300   -0.2300    0.2080
  band No.  band energies     occupation
    555       3.6939      2.00000
    556       3.7219      2.00000
    557       3.8151      2.00000
    558       3.9314      2.00000
    559       3.9807      2.00000
    560       4.1461      2.00000
    561       5.1422      0.00000
    562       5.1897      0.00000
    563       5.1952      0.00000
    564       5.2235      0.00000
    565       5.2312      0.00000
    566       5.2386      0.00000
```

The mean potential at the atoms differs from the perfect cell's so that +0.139 eV is added to each, and the perfect cell's highest filled level, 4.232 eV, is taken away. The shares are from VASP's projections on the atoms.

| Band | Level (eV) | Filling | Atoms spanned | Largest shares |
|---|---|---|---|---|
| 560 | 0.05 | 1.00 | 23.5 | Tl124 9%, O37 9%, O61 8% |
| 561 | 1.05 | 0.00 | 2 | Ce111 69%, Ce102 12%, Ce96 7% |

E_defect − E_perfect = −2430.3721 − (−2460.9688) = 30.597 eV.

With the second sampling of k the same atoms gave this.

```
   1 F= -.24303152E+04 E0= -.24303152E+04  d E =-.157252E-16
```

There the difference is −2430.3152 − (−2460.9012) = 30.586 eV. The error bar is √(0.011² + 0.016²), which is rounded to 0.02 eV.

Against the pure elements, with E_F = 0, E_f = 30.597 + (−30.598) − (−8.562) = 8.56 ± 0.02 eV. It becomes 8.56 + (−8.79) − (−1.98) = 1.76 eV when O-rich and 8.56 + (−7.17) − (−1.17) = 2.57 eV when O-poor.

##### Charge 0, another start, from the atoms of charge −1

VASP printed this energy after each step of the relaxation, in eV, and then these last iterations.

```
   1 F= -.24299695E+04 E0= -.24299695E+04  d E =-.985537E-05
   1 F= -.24300932E+04 E0= -.24300932E+04  d E =-.243009E+04
   2 F= -.24301345E+04 E0= -.24301345E+04  d E =-.243013E+04
   3 F= -.24301857E+04 E0= -.24301857E+04  d E =-.243019E+04
   4 F= -.24302050E+04 E0= -.24302050E+04  d E =-.243020E+04
   5 F= -.24302167E+04 E0= -.24302167E+04  d E =-.243022E+04
   6 F= -.24302219E+04 E0= -.24302219E+04  d E =-.243022E+04
   7 F= -.24302200E+04 E0= -.24302200E+04  d E =-.243022E+04
   8 F= -.24302303E+04 E0= -.24302303E+04  d E =-.243023E+04
   9 F= -.24302331E+04 E0= -.24302331E+04  d E =-.243023E+04
  10 F= -.24302346E+04 E0= -.24302346E+04  d E =-.243023E+04
  11 F= -.24302337E+04 E0= -.24302337E+04  d E =-.243023E+04
  12 F= -.24302374E+04 E0= -.24302374E+04  d E =-.243024E+04
  13 F= -.24302376E+04 E0= -.24302376E+04  d E =-.243024E+04
  14 F= -.24302411E+04 E0= -.24302411E+04  d E =-.243024E+04
  15 F= -.24302367E+04 E0= -.24302367E+04  d E =-.243024E+04
  16 F= -.24302423E+04 E0= -.24302423E+04  d E =-.243024E+04
  17 F= -.24302139E+04 E0= -.24302139E+04  d E =-.243021E+04
  18 F= -.24302445E+04 E0= -.24302445E+04  d E =-.243024E+04
  19 F= -.24302419E+04 E0= -.24302419E+04  d E =-.243024E+04
  20 F= -.24302479E+04 E0= -.24302479E+04  d E =-.243025E+04
  21 F= -.24302440E+04 E0= -.24302440E+04  d E =-.243024E+04
  22 F= -.24302516E+04 E0= -.24302516E+04  d E =-.243025E+04
  23 F= -.24302516E+04 E0= -.24302516E+04  d E =-.243025E+04
  24 F= -.24302485E+04 E0= -.24302485E+04  d E =-.243025E+04
  25 F= -.24302488E+04 E0= -.24302488E+04  d E =-.243025E+04
  26 F= -.24302395E+04 E0= -.24302395E+04  d E =-.243024E+04
  27 F= -.24302535E+04 E0= -.24302535E+04  d E =-.243025E+04
   1 F= -.24302541E+04 E0= -.24302541E+04  d E =-.339353E-27
   1 F= -.24300982E+04 E0= -.24300982E+04  d E =-.415608E-30
   1 F= -.24302106E+04 E0= -.24302106E+04  d E =-.569588E-30
   1 F= -.24302346E+04 E0= -.24302346E+04  d E =-.238385E-31
   1 F= -.24302232E+04 E0= -.24302232E+04  d E =-.243022E+04
   2 F= -.24302428E+04 E0= -.24302428E+04  d E =-.243024E+04
   3 F= -.24302458E+04 E0= -.24302458E+04  d E =-.243025E+04
   4 F= -.24302481E+04 E0= -.24302481E+04  d E =-.243025E+04
   5 F= -.24302493E+04 E0= -.24302493E+04  d E =-.243025E+04
   6 F= -.24302517E+04 E0= -.24302517E+04  d E =-.243025E+04
   7 F= -.24302510E+04 E0= -.24302510E+04  d E =-.243025E+04
   8 F= -.24302551E+04 E0= -.24302551E+04  d E =-.243026E+04
   9 F= -.24302563E+04 E0= -.24302563E+04  d E =-.243026E+04
  10 F= -.24302572E+04 E0= -.24302572E+04  d E =-.243026E+04
   1 F= -.24302572E+04 E0= -.24302572E+04  d E =-.828508E-29

       N       E                     dE             d eps       ncg     rms          rms(c)
...
DAV:   6    -0.243025849404E+04    0.52232E-02   -0.12285E-01  1576   0.665E-01    0.550E-01
DAV:   7    -0.243025872435E+04   -0.23032E-03   -0.35385E-02  1800   0.557E-01    0.367E-01
DAV:   8    -0.243025736730E+04    0.13571E-02   -0.12928E-02  1368   0.261E-01    0.244E-01
DAV:   9    -0.243025724849E+04    0.11882E-03   -0.13105E-02  1440   0.225E-01    0.164E-01
DAV:  10    -0.243025727969E+04   -0.31200E-04   -0.60032E-03  1272   0.156E-01    0.114E-01
DAV:  11    -0.243025720533E+04    0.74361E-04   -0.14400E-03   992   0.102E-01
   1 F= -.24302572E+04 E0= -.24302572E+04  d E =-.828508E-29

  free  energy   TOTEN  =     -2430.25720533 eV
  energy  without entropy=    -2430.25720533  energy(sigma->0) =    -2430.25720533
```

It has 2 holes more than the nominal charges would give. It started from an earlier relaxed structure of charge −1, whose atoms had ended in other places. In 43 steps F fell by 0.29 eV, E0 ended at −2430.2572 eV, and the largest force ended at 0.043 eV/Å. Its electrons are even in number, and this run had no unpaired spins.

Its atoms are O 1 to 72, Zn 73 to 89, Ce 90 to 112 and Tl 113 to 128. These are the relaxed atoms nearest to the defect, and any others that moved far.

| Atom | From the defect (Å) | Offset x, y, z (Å) | Moved (Å) |
|---|---|---|---|
| Zn81 (the defect's) | 0.00 | 0.00 0.00 0.00 | 0.16 |
| O26 | 2.01 | −1.61 −0.15 1.19 | 0.48 |
| O71 | 2.06 | 1.62 0.23 1.25 | 0.43 |
| O65 | 2.08 | 0.01 −1.79 −1.07 | 0.26 |
| O30 | 2.09 | 0.00 1.83 −1.02 | 0.11 |
| O68 | 2.55 | 2.13 0.00 −1.40 | 0.24 |
| O31 | 2.58 | −2.18 0.00 −1.38 | 0.23 |
| O56 | 3.14 | 0.18 −2.29 2.13 | 0.85 |
| Zn79 | 3.30 | −1.88 1.42 2.31 | 0.57 |
| Zn75 | 3.30 | 1.91 −1.43 2.28 | 0.53 |
| O19 | 3.36 | −0.39 2.61 2.08 | 0.78 |
| Zn85 | 3.39 | −1.77 −1.82 2.24 | 0.35 |
| Ce97 | 3.66 | −1.93 1.91 −2.45 | 0.07 |
| Ce107 | 3.71 | −1.95 −1.92 −2.51 | 0.09 |
| Tl121 | 3.79 | 1.81 2.02 2.65 | 0.48 |
| O2 | 4.27 | −3.52 2.01 1.34 | 0.41 |
| O8 | 4.42 | 3.71 −1.92 1.45 | 0.41 |
| O55 | 4.87 | −1.60 −4.29 1.64 | 0.79 |
| O13 | 4.87 | 1.82 −4.34 1.26 | 0.73 |
| O18 | 4.92 | 2.48 −0.97 4.14 | 0.41 |
| O36 | 4.94 | −2.84 0.95 3.93 | 0.47 |
| O37 | 5.32 | −2.38 −2.40 4.11 | 0.48 |
| Tl123 | 5.44 | −0.14 −3.96 3.73 | 0.38 |
| O20 | 5.77 | −0.64 5.56 1.42 | 0.45 |

VASP's levels round the last filled one were these, in eV.

```
 k-point     1 :       0.2300   -0.2300    0.2080
  band No.  band energies     occupation
    555       3.6864      2.00000
    556       3.7215      2.00000
    557       3.7598      2.00000
    558       3.8645      2.00000
    559       3.9606      2.00000
    560       4.1032      2.00000
    561       4.7375      0.00000
    562       5.2227      0.00000
    563       5.2388      0.00000
    564       5.2559      0.00000
    565       5.2630      0.00000
    566       5.2734      0.00000
```

The mean potential at the atoms differs from the perfect cell's so that +0.140 eV is added to each, and the perfect cell's highest filled level, 4.232 eV, is taken away. The shares are from VASP's projections on the atoms.

| Band | Level (eV) | Filling | Atoms spanned | Largest shares |
|---|---|---|---|---|
| 560 | 0.01 | 1.00 | 26.4 | Tl113 12%, O25 7%, Tl116 6% |
| 561 | 0.65 | 0.00 | 12.1 | Tl125 18%, Tl121 17%, O37 6% |

E_defect − E_perfect = −2430.2572 − (−2460.9688) = 30.712 eV.

With the second sampling of k the same atoms gave this.

```
   1 F= -.24302092E+04 E0= -.24302092E+04  d E =-.697709E-39
```

There the difference is −2430.2092 − (−2460.9012) = 30.692 eV. The error bar is √(0.020² + 0.001²), which is rounded to 0.02 eV.

Against the pure elements, with E_F = 0, E_f = 30.712 + (−30.598) − (−8.562) = 8.68 ± 0.02 eV. It becomes 8.68 + (−8.79) − (−1.98) = 1.87 eV when O-rich and 8.68 + (−7.17) − (−1.17) = 2.68 eV when O-poor. The first start shown for this charge has a formation energy lower by 0.115 eV, and that one counts.

##### Charge 0, another start

VASP printed this energy after each step of the relaxation, in eV, and then these last iterations.

```
   1 F= -.24282209E+04 E0= -.24282182E+04  d E =-.538012E-02  mag=     2.0000
   1 F= -.24285361E+04 E0= -.24285361E+04  d E =-.242854E+04  mag=     2.0000
   2 F= -.24293793E+04 E0= -.24293793E+04  d E =-.242938E+04  mag=     2.0000
   3 F= -.24294800E+04 E0= -.24294800E+04  d E =-.242948E+04  mag=     2.0000
   4 F= -.24295448E+04 E0= -.24295448E+04  d E =-.242954E+04  mag=     2.0000
   5 F= -.24295792E+04 E0= -.24295792E+04  d E =-.242958E+04  mag=     2.0000
   6 F= -.24295958E+04 E0= -.24295958E+04  d E =-.242960E+04  mag=     2.0000
   7 F= -.24296108E+04 E0= -.24296108E+04  d E =-.242961E+04  mag=     2.0000
   8 F= -.24296267E+04 E0= -.24296267E+04  d E =-.242963E+04  mag=     2.0000
   9 F= -.24296401E+04 E0= -.24296401E+04  d E =-.242964E+04  mag=     2.0000
  10 F= -.24296585E+04 E0= -.24296585E+04  d E =-.242966E+04  mag=     2.0000
  11 F= -.24296915E+04 E0= -.24296915E+04  d E =-.242969E+04  mag=     2.0000
  12 F= -.24297120E+04 E0= -.24297120E+04  d E =-.242971E+04  mag=     2.0000
  13 F= -.24297387E+04 E0= -.24297387E+04  d E =-.242974E+04  mag=     2.0000
  14 F= -.24297717E+04 E0= -.24297717E+04  d E =-.242977E+04  mag=     2.0000
  15 F= -.24298091E+04 E0= -.24298091E+04  d E =-.242981E+04  mag=     2.0000
  16 F= -.24298410E+04 E0= -.24298410E+04  d E =-.242984E+04  mag=     2.0000
  17 F= -.24298197E+04 E0= -.24298197E+04  d E =-.242982E+04  mag=     2.0000
  18 F= -.24298758E+04 E0= -.24298758E+04  d E =-.242988E+04  mag=     2.0000
  19 F= -.24299017E+04 E0= -.24299017E+04  d E =-.242990E+04  mag=     2.0000
  20 F= -.24299190E+04 E0= -.24299190E+04  d E =-.242992E+04  mag=     2.0000
  21 F= -.24299339E+04 E0= -.24299339E+04  d E =-.242993E+04  mag=     2.0000
  22 F= -.24299417E+04 E0= -.24299417E+04  d E =-.242994E+04  mag=     2.0000
  23 F= -.24299495E+04 E0= -.24299495E+04  d E =-.242995E+04  mag=     2.0000
  24 F= -.24299539E+04 E0= -.24299539E+04  d E =-.242995E+04  mag=     2.0000
  25 F= -.24299534E+04 E0= -.24299534E+04  d E =-.242995E+04  mag=     2.0000
  26 F= -.24299581E+04 E0= -.24299581E+04  d E =-.242996E+04  mag=     2.0000
  27 F= -.24299613E+04 E0= -.24299613E+04  d E =-.242996E+04  mag=     2.0000
  28 F= -.24299629E+04 E0= -.24299629E+04  d E =-.242996E+04  mag=     2.0000
  29 F= -.24298901E+04 E0= -.24298901E+04  d E =-.242989E+04  mag=     2.0000
  30 F= -.24299640E+04 E0= -.24299640E+04  d E =-.242996E+04  mag=     2.0000
  31 F= -.24299608E+04 E0= -.24299608E+04  d E =-.242996E+04  mag=     2.0000
  32 F= -.24299712E+04 E0= -.24299712E+04  d E =-.242997E+04  mag=     2.0000
  33 F= -.24298930E+04 E0= -.24298930E+04  d E =-.242989E+04  mag=     2.0000
  34 F= -.24299798E+04 E0= -.24299798E+04  d E =-.242998E+04  mag=     2.0000
  35 F= -.24299441E+04 E0= -.24299441E+04  d E =-.242994E+04  mag=     2.0000
  36 F= -.24299862E+04 E0= -.24299862E+04  d E =-.242999E+04  mag=     2.0000
  37 F= -.24299770E+04 E0= -.24299770E+04  d E =-.242998E+04  mag=     2.0000
  38 F= -.24299920E+04 E0= -.24299920E+04  d E =-.242999E+04  mag=     2.0000
  39 F= -.24299959E+04 E0= -.24299959E+04  d E =-.243000E+04  mag=     2.0000
  40 F= -.24299474E+04 E0= -.24299474E+04  d E =-.242995E+04  mag=     2.0000
  41 F= -.24300023E+04 E0= -.24300023E+04  d E =-.243000E+04  mag=     2.0000
   1 F= -.24300035E+04 E0= -.24300035E+04  d E =-.542597E-11  mag=     2.0000

       N       E                     dE             d eps       ncg     rms          rms(c)
DAV:   1    -0.243000347422E+04   -0.24300E+04   -0.14569E-04  1248   0.353E-02    0.378E-02
DAV:   2    -0.243000348021E+04   -0.59941E-05   -0.77278E-05  1248   0.238E-02    0.198E-02
DAV:   3    -0.243000348323E+04   -0.30165E-05   -0.39411E-05  1248   0.145E-02
   1 F= -.24300035E+04 E0= -.24300035E+04  d E =-.542597E-11  mag=     2.0000

  free  energy   TOTEN  =     -2430.00348323 eV
  energy  without entropy=    -2430.00348323  energy(sigma->0) =    -2430.00348323
```

It started from PET-OMat's structure, with the bonds round one or two ions bent to hold the extra charge, slightly shaken. In 43 steps F fell by 1.78 eV, E0 ended at −2430.0035 eV, and the largest force ended at 0.056 eV/Å. The cell's moment is 2.00 μB.

Its atoms are O 1 to 72, Zn 73 to 89, Ce 90 to 112 and Tl 113 to 128. These are the relaxed atoms nearest to the defect, and any others that moved far or hold much spin, with the moments that VASP found in their spheres.

| Atom | From the defect (Å) | Offset x, y, z (Å) | Moved (Å) | Moment (μB) |
|---|---|---|---|---|
| Zn81 (the defect's) | 0.00 | 0.00 0.00 0.00 | 0.19 | 0.00 |
| O26 | 2.01 | −1.58 −0.02 1.24 | 0.41 | 0.00 |
| O71 | 2.04 | 1.63 0.06 1.23 | 0.34 | 0.07 |
| O65 | 2.09 | −0.01 −1.80 −1.07 | 0.22 | 0.00 |
| O30 | 2.09 | 0.01 1.85 −0.97 | 0.10 | 0.00 |
| O68 | 2.53 | 2.11 0.01 −1.40 | 0.23 | 0.00 |
| O31 | 2.53 | −2.16 0.01 −1.33 | 0.23 | 0.00 |
| O56 | 3.15 | 0.12 −2.35 2.09 | 0.78 | 0.01 |
| Zn85 | 3.31 | −1.73 −1.64 2.30 | 0.27 | 0.00 |
| Zn75 | 3.36 | 1.89 −1.58 2.29 | 0.45 | 0.00 |
| Zn79 | 3.39 | −1.89 1.54 2.35 | 0.47 | 0.01 |
| O19 | 3.46 | −0.42 2.72 2.09 | 0.67 | 0.08 |
| Ce97 | 3.63 | −1.92 1.94 −2.40 | 0.06 | 0.00 |
| Ce107 | 3.68 | −1.95 −1.92 −2.47 | 0.08 | 0.00 |
| Tl121 | 3.71 | 1.72 1.79 2.76 | 0.49 | 0.15 |
| O2 | 4.31 | −3.54 2.04 1.37 | 0.37 | 0.02 |
| O8 | 4.48 | 3.70 −2.04 1.49 | 0.43 | 0.00 |
| O13 | 4.95 | 1.76 −4.44 1.32 | 0.83 | 0.06 |
| O55 | 4.99 | −1.67 −4.40 1.65 | 0.81 | 0.00 |
| Tl123 | 5.45 | −0.31 −3.98 3.71 | 0.47 | 0.01 |
| O20 | 5.86 | −0.57 5.65 1.46 | 0.37 | 0.00 |
| Zn76 | 6.14 | 5.46 −1.59 2.30 | 0.31 | 0.00 |
| Tl113 | 6.25 | −5.23 1.79 2.93 | 0.37 | 0.18 |
| Tl117 | 6.65 | 3.43 −3.40 4.57 | 0.31 | 0.06 |

VASP's levels round the last filled one were these, in eV.

```
 spin component 1
 k-point     1 :       0.2300   -0.2300    0.2080
  band No.  band energies     occupation
    556       3.6706      1.00000
    557       3.7385      1.00000
    558       3.8175      1.00000
    559       3.9502      1.00000
    560       4.1203      1.00000
    561       4.2049      1.00000
    562       5.1895      0.00000
    563       5.2226      0.00000
    564       5.2372      0.00000
    565       5.2492      0.00000
    566       5.2562      0.00000
    567       5.2650      0.00000
 spin component 2
 k-point     1 :       0.2300   -0.2300    0.2080
  band No.  band energies     occupation
    554       3.6298      1.00000
    555       3.6713      1.00000
    556       3.7449      1.00000
    557       3.7969      1.00000
    558       3.9115      1.00000
    559       4.0476      1.00000
    560       4.4275      0.00000
    561       4.4846      0.00000
    562       5.1925      0.00000
    563       5.2237      0.00000
    564       5.2391      0.00000
    565       5.2511      0.00000
```

The mean potential at the atoms differs from the perfect cell's so that +0.143 eV is added to each, and the perfect cell's highest filled level, 4.232 eV, is taken away. The shares are from VASP's projections on the atoms.

| Spin | Band | Level (eV) | Filling | Atoms spanned | Largest shares |
|---|---|---|---|---|---|
| up | 561 | 0.12 | 1.00 | 22 | Tl121 13%, Tl125 8%, O61 6% |
| up | 562 | 1.10 | 0.00 | 2.4 | Ce111 63%, Ce102 13%, Ce96 8% |
| down | 559 | −0.04 | 1.00 | 21.5 | O37 11%, Tl124 10%, Tl126 7% |
| down | 560 | 0.34 | 0.00 | 18.9 | Tl113 17%, Tl117 6%, Tl121 5% |
| down | 561 | 0.40 | 0.00 | 21.8 | Tl121 14%, Tl125 7%, Tl113 6% |

The orbital that holds the hole, or part of it, spans 18.9 atoms and lies near the valence band's edge, so the hole has gone to the band. Another start for this charge left no carrier in a band, and that one counts as the defect's own state. Its cell's energy is 0.37 eV lower than this.

##### Charge −1, from the atoms of charge 0

VASP printed this energy after each step of the relaxation, in eV, and then these last iterations.

```
   1 F= -.24251459E+04 E0= -.24251406E+04  d E =-.106346E-01  mag=     1.0000
   1 F= -.24251758E+04 E0= -.24251708E+04  d E =-.242518E+04  mag=     1.0000
   2 F= -.24244092E+04 E0= -.24244056E+04  d E =-.242441E+04  mag=     1.0000
   3 F= -.24252332E+04 E0= -.24252298E+04  d E =-.242523E+04  mag=     1.0000
   4 F= -.24253987E+04 E0= -.24253987E+04  d E =-.242540E+04  mag=     1.0000
   5 F= -.24255497E+04 E0= -.24255497E+04  d E =-.242555E+04  mag=     1.0000
   6 F= -.24255735E+04 E0= -.24255735E+04  d E =-.242557E+04  mag=     1.0000
   7 F= -.24256255E+04 E0= -.24256255E+04  d E =-.242563E+04  mag=     1.0000
   8 F= -.24256447E+04 E0= -.24256447E+04  d E =-.242564E+04  mag=     1.0000
   9 F= -.24256659E+04 E0= -.24256659E+04  d E =-.242567E+04  mag=     1.0000
  10 F= -.24256831E+04 E0= -.24256831E+04  d E =-.242568E+04  mag=     1.0000
  11 F= -.24256965E+04 E0= -.24256965E+04  d E =-.242570E+04  mag=     1.0000
  12 F= -.24257159E+04 E0= -.24257159E+04  d E =-.242572E+04  mag=     1.0000
  13 F= -.24257415E+04 E0= -.24257415E+04  d E =-.242574E+04  mag=     1.0000
  14 F= -.24257596E+04 E0= -.24257596E+04  d E =-.242576E+04  mag=     1.0000
  15 F= -.24257748E+04 E0= -.24257748E+04  d E =-.242577E+04  mag=     1.0000
  16 F= -.24257861E+04 E0= -.24257861E+04  d E =-.242579E+04  mag=     1.0000
  17 F= -.24257907E+04 E0= -.24257907E+04  d E =-.242579E+04  mag=     1.0000
  18 F= -.24257974E+04 E0= -.24257974E+04  d E =-.242580E+04  mag=     1.0000
  19 F= -.24257990E+04 E0= -.24257990E+04  d E =-.242580E+04  mag=     1.0000
  20 F= -.24257898E+04 E0= -.24257898E+04  d E =-.242579E+04  mag=     1.0000
  21 F= -.24258004E+04 E0= -.24258004E+04  d E =-.242580E+04  mag=     1.0000
  22 F= -.24257949E+04 E0= -.24257949E+04  d E =-.242579E+04  mag=     1.0000
  23 F= -.24258009E+04 E0= -.24258009E+04  d E =-.242580E+04  mag=     1.0000
  24 F= -.24257834E+04 E0= -.24257834E+04  d E =-.242578E+04  mag=     1.0000
  25 F= -.24258021E+04 E0= -.24258021E+04  d E =-.242580E+04  mag=     1.0000
   1 F= -.24258031E+04 E0= -.24258031E+04  d E =-.769781E-19  mag=     1.0000

       N       E                     dE             d eps       ncg     rms          rms(c)
DAV:   1    -0.242580311294E+04   -0.24258E+04   -0.17414E-04  1248   0.377E-02    0.335E-02
DAV:   2    -0.242580312121E+04   -0.82722E-05   -0.89783E-05  1248   0.232E-02    0.121E-02
DAV:   3    -0.242580312382E+04   -0.26119E-05   -0.37358E-05  1200   0.143E-02
   1 F= -.24258031E+04 E0= -.24258031E+04  d E =-.769781E-19  mag=     1.0000

  free  energy   TOTEN  =     -2425.80312382 eV
  energy  without entropy=    -2425.80312382  energy(sigma->0) =    -2425.80312382
```

It has 1 hole more than the nominal charges would give. It started from an earlier relaxed structure of charge 0, whose atoms had ended in other places. In 27 steps F fell by 0.66 eV, E0 ended at −2425.8031 eV, and the largest force ended at 0.066 eV/Å. The cell's moment is 1.00 μB.

Its atoms are O 1 to 72, Zn 73 to 89, Ce 90 to 112 and Tl 113 to 128. These are the relaxed atoms nearest to the defect, and any others that moved far or hold much spin, with the moments that VASP found in their spheres.

| Atom | From the defect (Å) | Offset x, y, z (Å) | Moved (Å) | Moment (μB) |
|---|---|---|---|---|
| Zn81 (the defect's) | 0.00 | 0.00 0.00 0.00 | 0.18 | 0.00 |
| O26 | 2.00 | −1.59 −0.03 1.21 | 0.40 | 0.00 |
| O71 | 2.03 | 1.65 0.08 1.19 | 0.36 | 0.07 |
| O30 | 2.09 | 0.03 1.82 −1.01 | 0.11 | 0.00 |
| O65 | 2.09 | 0.01 −1.79 −1.07 | 0.25 | 0.00 |
| O31 | 2.55 | −2.16 −0.01 −1.35 | 0.23 | 0.00 |
| O68 | 2.59 | 2.15 −0.01 −1.43 | 0.27 | 0.00 |
| O56 | 3.12 | 0.15 −2.31 2.09 | 0.79 | 0.00 |
| Zn85 | 3.30 | −1.72 −1.64 2.29 | 0.27 | 0.00 |
| Zn75 | 3.36 | 1.94 −1.56 2.26 | 0.43 | 0.00 |
| Zn79 | 3.39 | −1.91 1.54 2.33 | 0.45 | 0.00 |
| O19 | 3.41 | −0.42 2.70 2.04 | 0.67 | 0.07 |
| Ce97 | 3.63 | −1.91 1.91 −2.43 | 0.07 | 0.00 |
| Ce107 | 3.70 | −1.95 −1.93 −2.48 | 0.09 | 0.00 |
| Tl121 | 3.71 | 1.75 1.81 2.72 | 0.47 | 0.15 |
| O2 | 4.32 | −3.58 2.00 1.35 | 0.33 | 0.00 |
| O8 | 4.49 | 3.75 −1.99 1.45 | 0.37 | 0.00 |
| O13 | 4.85 | 1.81 −4.31 1.28 | 0.69 | 0.00 |
| O55 | 4.95 | −1.63 −4.38 1.64 | 0.79 | 0.00 |
| O36 | 5.02 | −2.79 1.14 4.01 | 0.32 | 0.01 |
| Tl123 | 5.43 | −0.28 −3.93 3.74 | 0.39 | 0.00 |
| O20 | 5.82 | −0.57 5.61 1.42 | 0.38 | 0.00 |
| O72 | 6.69 | 4.94 1.46 4.26 | 0.32 | 0.02 |
| O7 | 7.27 | 0.52 −2.66 −6.75 | 0.63 | 0.00 |

VASP's levels round the last filled one were these, in eV.

```
 spin component 1
 k-point     1 :       0.2300   -0.2300    0.2080
  band No.  band energies     occupation
    556       3.6966      1.00000
    557       3.7685      1.00000
    558       3.8464      1.00000
    559       3.9558      1.00000
    560       4.0749      1.00000
    561       4.2129      1.00000
    562       5.2174      0.00000
    563       5.2336      0.00000
    564       5.2478      0.00000
    565       5.2542      0.00000
    566       5.2627      0.00000
    567       5.2687      0.00000
 spin component 2
 k-point     1 :       0.2300   -0.2300    0.2080
  band No.  band energies     occupation
    555       3.6913      1.00000
    556       3.7531      1.00000
    557       3.7962      1.00000
    558       3.8829      1.00000
    559       3.9998      1.00000
    560       4.1194      1.00000
    561       4.4722      0.00000
    562       5.2176      0.00000
    563       5.2337      0.00000
    564       5.2480      0.00000
    565       5.2544      0.00000
    566       5.2630      0.00000
```

The mean potential at the atoms differs from the perfect cell's so that +0.131 eV is added to each, and the perfect cell's highest filled level, 4.232 eV, is taken away. The shares are from VASP's projections on the atoms.

| Spin | Band | Level (eV) | Filling | Atoms spanned | Largest shares |
|---|---|---|---|---|---|
| up | 561 | 0.11 | 1.00 | 19.2 | Tl121 14%, Tl125 9%, Tl128 6% |
| up | 562 | 1.12 | 0.00 | 9.1 | Ce106 19%, Ce102 17%, Ce96 13% |
| down | 560 | 0.02 | 1.00 | 29.1 | Tl113 10%, O25 6%, O1 5% |
| down | 561 | 0.37 | 0.00 | 14.1 | Tl121 19%, Tl125 10%, O19 6% |

VASP's potentials at the atoms were these, in eV.

```
       1 -73.3721       2 -73.4416       3 -73.7277       4 -73.6240       5 -73.6218
       6 -73.6613       7 -73.4773       8 -73.6496       9 -73.6786      10 -73.6837
      11 -73.7090      12 -73.6242      13 -73.2886      14 -73.7973      15 -73.7048
      16 -73.6410      17 -73.5023      18 -73.5716      19 -73.6246      20 -73.4152
      21 -73.5105      22 -73.6654      23 -73.5417      24 -73.4605      25 -73.5499
      26 -73.0918      27 -73.8337      28 -73.6223      29 -73.8052      30 -73.3282
      31 -73.7436      32 -73.6602      33 -73.7114      34 -73.6899      35 -73.5880
      36 -73.2890      37 -73.4877      38 -73.5390      39 -73.7020      40 -73.5126
      41 -73.5854      42 -73.6825      43 -73.4475      44 -73.5288      45 -73.7514
      46 -73.8165      47 -73.5631      48 -73.6322      49 -73.3649      50 -73.8013
      51 -73.7474      52 -73.7543      53 -73.6430      54 -73.6762      55 -73.2745
      56 -73.3534      57 -73.5811      58 -73.5683      59 -73.4843      60 -73.5906
      61 -73.6586      62 -73.5764      63 -73.7060      64 -73.6242      65 -73.2932
      66 -73.4291      67 -73.8048      68 -73.6401      69 -73.8924      70 -73.5640
      71 -73.3850      72 -73.3535      73 -38.5048      74 -38.6680      75 -38.4104
      76 -38.5332      77 -38.7384      78 -38.5990      79 -38.0821      80 -38.5570
      81 -38.0656      82 -38.4695      83 -38.5031      84 -38.6209      85 -38.2874
      86 -38.8022      87 -38.4891      88 -38.2670      89 -38.5007      90 -85.4787
      91 -85.4168      92 -85.3552      93 -85.1433      94 -85.1895      95 -85.4754
      96 -85.4946      97 -85.3441      98 -85.2180      99 -85.3546     100 -85.0731
     101 -85.3412     102 -85.5136     103 -85.3107     104 -85.0859     105 -85.3200
     106 -85.5377     107 -85.3860     108 -85.4001     109 -85.3261     110 -85.3539
     111 -85.4458     112 -85.0186     113 -89.5928     114 -90.2503     115 -90.1245
     116 -89.8641     117 -89.7711     118 -89.7347     119 -90.0312     120 -90.0912
     121 -89.9222     122 -90.2428     123 -89.9702     124 -89.9299     125 -89.8655
     126 -89.7401     127 -90.2876     128 -90.1377
```

The point-charge model gives +0.060 eV for the images. Beyond 5.49 Å the 80 far atoms' potentials differ from the model's by +0.137 V, with a scatter of 0.071 V. So E_corr = 0.060 − (−1)(0.137) = +0.197 eV.

E_defect − E_perfect = −2425.8031 − (−2460.9688) = 35.166 eV.

With the second sampling of k the same atoms gave this.

```
   1 F= -.24257561E+04 E0= -.24257561E+04  d E =-.948722E-12  mag=     1.0000
```

There the difference is −2425.7561 − (−2460.9012) = 35.145 eV. The error bar is √(0.021² + 0.071² + 0.006²), which is rounded to 0.08 eV.

Against the pure elements, with E_F = 0, E_f = 35.166 + (0.197) + (−30.598) − (−8.562) + (−1)(4.198) = 9.13 ± 0.08 eV. It becomes 9.13 + (−8.79) − (−1.98) = 2.33 eV when O-rich and 9.13 + (−7.17) − (−1.17) = 3.13 eV when O-poor.

Another start ended at nearly the same energy.

```
1 F= -.24258045E+04 E0= -.24258045E+04  d E =-.153100E-11  mag=     1.0000
```

##### Charge −2

VASP printed this energy after each step of the relaxation, in eV, and then these last iterations.

```
   1 F= -.24199803E+04 E0= -.24199803E+04  d E =-.608216E-28
   1 F= -.24202990E+04 E0= -.24202990E+04  d E =-.242030E+04
   2 F= -.24208009E+04 E0= -.24208009E+04  d E =-.242080E+04
   3 F= -.24208721E+04 E0= -.24208721E+04  d E =-.242087E+04
   4 F= -.24209628E+04 E0= -.24209628E+04  d E =-.242096E+04
   5 F= -.24210797E+04 E0= -.24210797E+04  d E =-.242108E+04
   6 F= -.24211380E+04 E0= -.24211380E+04  d E =-.242114E+04
   7 F= -.24211881E+04 E0= -.24211881E+04  d E =-.242119E+04
   8 F= -.24212134E+04 E0= -.24212134E+04  d E =-.242121E+04
   9 F= -.24212433E+04 E0= -.24212433E+04  d E =-.242124E+04
  10 F= -.24212591E+04 E0= -.24212591E+04  d E =-.242126E+04
  11 F= -.24212795E+04 E0= -.24212795E+04  d E =-.242128E+04
  12 F= -.24212690E+04 E0= -.24212690E+04  d E =-.242127E+04
  13 F= -.24213102E+04 E0= -.24213102E+04  d E =-.242131E+04
  14 F= -.24213184E+04 E0= -.24213184E+04  d E =-.242132E+04
  15 F= -.24213276E+04 E0= -.24213276E+04  d E =-.242133E+04
  16 F= -.24212376E+04 E0= -.24212376E+04  d E =-.242124E+04
  17 F= -.24213360E+04 E0= -.24213360E+04  d E =-.242134E+04
  18 F= -.24213351E+04 E0= -.24213351E+04  d E =-.242134E+04
  19 F= -.24213471E+04 E0= -.24213471E+04  d E =-.242135E+04
  20 F= -.24213521E+04 E0= -.24213521E+04  d E =-.242135E+04
  21 F= -.24213607E+04 E0= -.24213607E+04  d E =-.242136E+04
  22 F= -.24212905E+04 E0= -.24212905E+04  d E =-.242129E+04
  23 F= -.24213679E+04 E0= -.24213679E+04  d E =-.242137E+04
  24 F= -.24213721E+04 E0= -.24213721E+04  d E =-.242137E+04
  25 F= -.24213862E+04 E0= -.24213862E+04  d E =-.242139E+04
  26 F= -.24213930E+04 E0= -.24213930E+04  d E =-.242139E+04
  27 F= -.24213994E+04 E0= -.24213994E+04  d E =-.242140E+04
  28 F= -.24213440E+04 E0= -.24213440E+04  d E =-.242134E+04
  29 F= -.24214056E+04 E0= -.24214056E+04  d E =-.242141E+04
  30 F= -.24213675E+04 E0= -.24213675E+04  d E =-.242137E+04
  31 F= -.24214094E+04 E0= -.24214094E+04  d E =-.242141E+04
  32 F= -.24214082E+04 E0= -.24214082E+04  d E =-.242141E+04
  33 F= -.24214156E+04 E0= -.24214156E+04  d E =-.242142E+04
  34 F= -.24214018E+04 E0= -.24214018E+04  d E =-.242140E+04
  35 F= -.24214179E+04 E0= -.24214179E+04  d E =-.242142E+04
  36 F= -.24214131E+04 E0= -.24214131E+04  d E =-.242141E+04
  37 F= -.24214224E+04 E0= -.24214224E+04  d E =-.242142E+04
  38 F= -.24214121E+04 E0= -.24214121E+04  d E =-.242141E+04
  39 F= -.24214232E+04 E0= -.24214232E+04  d E =-.242142E+04
  40 F= -.24213617E+04 E0= -.24213617E+04  d E =-.242136E+04
  41 F= -.24214239E+04 E0= -.24214239E+04  d E =-.242142E+04
  42 F= -.24213917E+04 E0= -.24213917E+04  d E =-.242139E+04
   1 F= -.24214259E+04 E0= -.24214259E+04  d E =-.716864E-27
   1 F= -.24214198E+04 E0= -.24214198E+04  d E =-.122601E-22

       N       E                     dE             d eps       ncg     rms          rms(c)
DAV:   1    -0.242141977359E+04   -0.24214E+04   -0.81509E-04   648   0.622E-02    0.115E-01
DAV:   2    -0.242141980294E+04   -0.29349E-04   -0.29540E-04   624   0.495E-02    0.260E-02
DAV:   3    -0.242141982124E+04   -0.18305E-04   -0.18439E-04   600   0.310E-02
   1 F= -.24214198E+04 E0= -.24214198E+04  d E =-.122601E-22

  free  energy   TOTEN  =     -2421.41982124 eV
  energy  without entropy=    -2421.41982124  energy(sigma->0) =    -2421.41982124
```

At this charge every ion could keep its nominal one. It started from the perfect crystal's positions, slightly shaken. In 45 steps F fell by 1.44 eV, E0 ended at −2421.4198 eV, and the largest force ended at 0.135 eV/Å. Its electrons are even in number, and this run had no unpaired spins.

Its atoms are O 1 to 72, Zn 73 to 89, Ce 90 to 112 and Tl 113 to 128. These are the relaxed atoms nearest to the defect, and any others that moved far.

| Atom | From the defect (Å) | Offset x, y, z (Å) | Moved (Å) |
|---|---|---|---|
| Zn81 (the defect's) | 0.00 | 0.00 0.00 0.00 | 0.18 |
| O26 | 2.01 | −1.60 0.03 1.22 | 0.35 |
| O71 | 2.02 | 1.69 −0.11 1.11 | 0.33 |
| O30 | 2.08 | 0.04 1.82 −1.00 | 0.11 |
| O65 | 2.10 | 0.00 −1.78 −1.11 | 0.22 |
| O31 | 2.55 | −2.15 0.00 −1.36 | 0.24 |
| O68 | 2.66 | 2.17 0.01 −1.52 | 0.33 |
| O56 | 3.10 | 0.03 −2.31 2.08 | 0.72 |
| Zn85 | 3.31 | −1.77 −1.55 2.32 | 0.19 |
| Zn75 | 3.41 | 1.93 −1.76 2.19 | 0.35 |
| Zn79 | 3.45 | −1.99 1.59 2.34 | 0.35 |
| O19 | 3.49 | −0.58 2.82 1.98 | 0.46 |
| Ce97 | 3.65 | −1.93 1.92 −2.43 | 0.04 |
| Tl121 | 3.70 | 1.75 1.66 2.81 | 0.47 |
| O13 | 4.68 | 1.82 −4.09 1.36 | 0.45 |
| O55 | 4.96 | −1.75 −4.36 1.59 | 0.92 |
| Tl123 | 5.39 | −0.41 −3.88 3.72 | 0.45 |

VASP's levels round the last filled one were these, in eV.

```
 k-point     1 :       0.2300   -0.2300    0.2080
  band No.  band energies     occupation
    556       3.7442      2.00000
    557       3.7787      2.00000
    558       3.8689      2.00000
    559       3.9813      2.00000
    560       4.1090      2.00000
    561       4.1383      2.00000
    562       5.1979      0.00000
    563       5.2233      0.00000
    564       5.2437      0.00000
    565       5.2476      0.00000
    566       5.2530      0.00000
    567       5.2699      0.00000
```

The mean potential at the atoms differs from the perfect cell's so that +0.113 eV is added to each, and the perfect cell's highest filled level, 4.232 eV, is taken away. The shares are from VASP's projections on the atoms.

| Band | Level (eV) | Filling | Atoms spanned | Largest shares |
|---|---|---|---|---|
| 561 | 0.02 | 1.00 | 28 | Tl113 9%, Tl117 7%, O1 6% |
| 562 | 1.08 | 0.00 | 3.2 | Ce106 54%, Ce96 10%, Ce95 9% |

VASP's potentials at the atoms were these, in eV.

```
       1 -73.3712       2 -73.4747       3 -73.6967       4 -73.5535       5 -73.6057
       6 -73.6717       7 -73.4560       8 -73.5615       9 -73.7670      10 -73.7288
      11 -73.6844      12 -73.6412      13 -73.3534      14 -73.8505      15 -73.7282
      16 -73.6937      17 -73.4865      18 -73.5107      19 -73.4067      20 -73.3585
      21 -73.5272      22 -73.5808      23 -73.5323      24 -73.5142      25 -73.5134
      26 -73.1326      27 -73.8139      28 -73.5865      29 -73.7552      30 -73.2404
      31 -73.7042      32 -73.6355      33 -73.7306      34 -73.5620      35 -73.5629
      36 -73.2872      37 -73.2979      38 -73.4332      39 -73.7803      40 -73.4817
      41 -73.5840      42 -73.6719      43 -73.4306      44 -73.5158      45 -73.6817
      46 -73.7559      47 -73.5916      48 -73.6247      49 -73.3201      50 -73.7506
      51 -73.7438      52 -73.6975      53 -73.6531      54 -73.5202      55 -73.2909
      56 -73.3512      57 -73.5542      58 -73.6271      59 -73.5406      60 -73.5531
      61 -73.5651      62 -73.5218      63 -73.7428      64 -73.5908      65 -73.3766
      66 -73.4395      67 -73.7791      68 -73.6403      69 -73.9059      70 -73.6385
      71 -73.2096      72 -73.2777      73 -38.4539      74 -38.5924      75 -38.3848
      76 -38.4774      77 -38.7060      78 -38.5627      79 -38.0649      80 -38.5150
      81 -38.1006      82 -38.4716      83 -38.6317      84 -38.5805      85 -38.2499
      86 -38.7577      87 -38.5627      88 -38.2910      89 -38.4701      90 -85.4310
      91 -85.4525      92 -85.3315      93 -85.0701      94 -85.1728      95 -85.5887
      96 -85.4724      97 -85.3419      98 -85.2090      99 -85.3232     100 -84.9767
     101 -85.3524     102 -85.5050     103 -85.3580     104 -85.1766     105 -85.3363
     106 -85.5710     107 -85.4081     108 -85.4089     109 -85.2499     110 -85.2499
     111 -85.3319     112 -84.9983     113 -89.7040     114 -90.2674     115 -90.0764
     116 -89.8856     117 -89.7328     118 -89.7429     119 -90.3363     120 -90.0816
     121 -89.6468     122 -90.2597     123 -90.0195     124 -89.9382     125 -89.6864
     126 -89.8091     127 -90.1577     128 -90.0383
```

The point-charge model gives +0.239 eV for the images. Beyond 5.49 Å the 81 far atoms' potentials differ from the model's by +0.103 V, with a scatter of 0.048 V. So E_corr = 0.239 − (−2)(0.103) = +0.445 eV.

E_defect − E_perfect = −2421.4198 − (−2460.9688) = 39.549 eV.

With the second sampling of k the same atoms gave this.

```
   1 F= -.24213660E+04 E0= -.24213660E+04  d E =-.395250E-21
```

There the difference is −2421.3660 − (−2460.9012) = 39.535 eV. The error bar is √(0.014² + 0.095² + 0.012²), which is rounded to 0.10 eV.

Against the pure elements, with E_F = 0, E_f = 39.549 + (0.445) + (−30.598) − (−8.562) + (−2)(4.198) = 9.56 ± 0.10 eV. It becomes 9.56 + (−8.79) − (−1.98) = 2.76 eV when O-rich and 9.56 + (−7.17) − (−1.17) = 3.57 eV when O-poor.

##### Its transition levels

Its lowest states cross where E_F = (9.56 − (8.56))/2 = 0.50 eV, from 0 to −2.

#### The Zn-on-Tl antisite, on site Tl5

##### Charge +1

VASP printed this energy after each step of the relaxation, in eV, and then these last iterations.

```
   1 F= -.24195726E+04 E0= -.24195726E+04  d E =-.158273E-19
   1 F= -.24208652E+04 E0= -.24208652E+04  d E =-.242087E+04
   2 F= -.24217136E+04 E0= -.24217136E+04  d E =-.242171E+04
   3 F= -.24218505E+04 E0= -.24218505E+04  d E =-.242185E+04
   4 F= -.24219150E+04 E0= -.24219150E+04  d E =-.242192E+04
   5 F= -.24219383E+04 E0= -.24219383E+04  d E =-.242194E+04
   6 F= -.24219472E+04 E0= -.24219472E+04  d E =-.242195E+04
   7 F= -.24219557E+04 E0= -.24219557E+04  d E =-.242196E+04
   8 F= -.24219663E+04 E0= -.24219663E+04  d E =-.242197E+04
   9 F= -.24219754E+04 E0= -.24219754E+04  d E =-.242198E+04
  10 F= -.24219873E+04 E0= -.24219873E+04  d E =-.242199E+04
  11 F= -.24219976E+04 E0= -.24219976E+04  d E =-.242200E+04
  12 F= -.24220073E+04 E0= -.24220073E+04  d E =-.242201E+04
  13 F= -.24220173E+04 E0= -.24220173E+04  d E =-.242202E+04
  14 F= -.24220232E+04 E0= -.24220232E+04  d E =-.242202E+04
  15 F= -.24220378E+04 E0= -.24220378E+04  d E =-.242204E+04
  16 F= -.24220501E+04 E0= -.24220501E+04  d E =-.242205E+04
  17 F= -.24220601E+04 E0= -.24220601E+04  d E =-.242206E+04
  18 F= -.24220731E+04 E0= -.24220731E+04  d E =-.242207E+04
  19 F= -.24220779E+04 E0= -.24220779E+04  d E =-.242208E+04
  20 F= -.24220896E+04 E0= -.24220896E+04  d E =-.242209E+04
  21 F= -.24220926E+04 E0= -.24220926E+04  d E =-.242209E+04
  22 F= -.24220959E+04 E0= -.24220959E+04  d E =-.242210E+04
  23 F= -.24220965E+04 E0= -.24220965E+04  d E =-.242210E+04
   1 F= -.24220983E+04 E0= -.24220983E+04  d E =-.101398E-37

       N       E                     dE             d eps       ncg     rms          rms(c)
...
DAV:   5    -0.242210026367E+04    0.95454E-02   -0.11928E-01  1656   0.767E-01    0.557E-01
DAV:   6    -0.242209917226E+04    0.10914E-02   -0.50753E-02  1600   0.564E-01    0.403E-01
DAV:   7    -0.242209892793E+04    0.24433E-03   -0.19453E-02  1632   0.322E-01    0.197E-01
DAV:   8    -0.242209853732E+04    0.39061E-03   -0.54933E-03  1312   0.201E-01    0.189E-01
DAV:   9    -0.242209838781E+04    0.14951E-03   -0.26710E-03  1104   0.127E-01    0.963E-02
DAV:  10    -0.242209829450E+04    0.93313E-04   -0.13679E-03   968   0.145E-01
   1 F= -.24220983E+04 E0= -.24220983E+04  d E =-.101398E-37

  free  energy   TOTEN  =     -2422.09829450 eV
  energy  without entropy=    -2422.09829450  energy(sigma->0) =    -2422.09829450
```

At this charge every ion could keep its nominal one. It started from the perfect crystal's positions, slightly shaken. In 25 steps F fell by 2.53 eV, E0 ended at −2422.0983 eV, and the largest force ended at 0.049 eV/Å. Its electrons are even in number, and this run had no unpaired spins.

Its atoms are O 1 to 72, Zn 73 to 89, Ce 90 to 113 and Tl 114 to 128. These are the relaxed atoms nearest to the defect, and any others that moved far.

| Atom | From the defect (Å) | Offset x, y, z (Å) | Moved (Å) |
|---|---|---|---|
| Zn81 (the defect's) | 0.00 | 0.00 0.00 0.00 | 0.63 |
| O25 | 1.90 | 0.01 −0.23 1.89 | 0.29 |
| O1 | 1.96 | 1.55 0.93 −0.74 | 0.26 |
| O18 | 1.97 | −1.22 1.35 −0.74 | 0.43 |
| Zn80 | 2.63 | 0.36 2.57 −0.38 | 0.08 |
| Zn77 | 2.98 | −0.87 1.46 2.45 | 0.10 |
| Tl117 | 3.19 | 2.39 1.12 1.79 | 0.16 |
| O36 | 3.28 | 0.76 −3.10 −0.75 | 0.28 |
| Zn75 | 3.30 | −1.53 1.17 −2.68 | 0.15 |
| O3 | 3.35 | 0.58 2.86 1.65 | 0.15 |
| Zn76 | 3.53 | 1.91 1.43 −2.60 | 0.13 |
| Tl119 | 3.59 | −1.41 −2.91 1.55 | 0.18 |
| Tl115 | 3.68 | 2.10 −2.80 1.14 | 0.16 |
| O8 | 3.75 | 0.28 1.04 −3.59 | 0.10 |
| O7 | 4.52 | 0.07 1.52 4.26 | 0.61 |
| O40 | 6.35 | −0.01 4.90 4.03 | 0.60 |
| O43 | 6.90 | −0.83 −5.28 4.36 | 0.71 |

VASP's levels round the last filled one were these, in eV.

```
 k-point     1 :       0.2300   -0.2300    0.2080
  band No.  band energies     occupation
    554       3.6091      2.00000
    555       3.6772      2.00000
    556       3.7851      2.00000
    557       3.8881      2.00000
    558       3.9528      2.00000
    559       4.1060      2.00000
    560       5.2347      0.00000
    561       5.2508      0.00000
    562       5.2690      0.00000
    563       5.2786      0.00000
    564       5.2861      0.00000
    565       5.2964      0.00000
```

The mean potential at the atoms differs from the perfect cell's so that +0.104 eV is added to each, and the perfect cell's highest filled level, 4.232 eV, is taken away. The shares are from VASP's projections on the atoms.

| Band | Level (eV) | Filling | Atoms spanned | Largest shares |
|---|---|---|---|---|
| 559 | −0.02 | 1.00 | 17.4 | O37 13%, O61 10%, Tl124 10% |
| 560 | 1.11 | 0.00 | 9.9 | Ce91 17%, Ce108 16%, Ce96 13% |

VASP's potentials at the atoms were these, in eV.

```
       1 -73.7931       2 -73.4663       3 -73.6791       4 -73.4638       5 -73.4018
       6 -73.5246       7 -73.5045       8 -73.5470       9 -73.7311      10 -73.7225
      11 -73.6104      12 -73.6534      13 -73.3876      14 -73.8263      15 -73.6893
      16 -73.7074      17 -73.5421      18 -73.9951      19 -73.3530      20 -73.2981
      21 -73.5205      22 -73.4492      23 -73.3656      24 -73.5489      25 -73.9672
      26 -73.4390      27 -73.6895      28 -73.6024      29 -73.6697      30 -73.4309
      31 -73.7565      32 -73.5885      33 -73.7748      34 -73.4853      35 -73.4994
      36 -73.4868      37 -73.2420      38 -73.4626      39 -73.6788      40 -73.5820
      41 -73.5397      42 -73.5560      43 -73.3687      44 -73.5003      45 -73.6525
      46 -73.6334      47 -73.6728      48 -73.6420      49 -73.3347      50 -73.7341
      51 -73.6476      52 -73.6156      53 -73.5406      54 -73.4833      55 -73.3799
      56 -73.3446      57 -73.4843      58 -73.6018      59 -73.4572      60 -73.4044
      61 -73.4766      62 -73.4450      63 -73.7417      64 -73.5743      65 -73.7269
      66 -73.4987      67 -73.7816      68 -73.6358      69 -73.7469      70 -73.6266
      71 -73.5165      72 -73.4374      73 -38.4511      74 -38.3573      75 -38.5354
      76 -38.4579      77 -38.8069      78 -38.5053      79 -38.1356      80 -38.8230
      81 -39.4763      82 -38.3756      83 -38.5436      84 -38.4861      85 -38.2910
      86 -38.6241      87 -38.5072      88 -38.1638      89 -38.5049      90 -85.3914
      91 -85.4872      92 -85.2073      93 -85.0603      94 -85.1391      95 -85.4757
      96 -85.4320      97 -85.3946      98 -85.2727      99 -85.3550     100 -85.3146
     101 -84.9747     102 -85.4507     103 -85.4450     104 -85.2904     105 -85.0362
     106 -85.1919     107 -85.4242     108 -85.4730     109 -85.3852     110 -85.2208
     111 -85.3731     112 -85.2817     113 -85.0566     114 -89.7168     115 -90.2404
     116 -90.0098     117 -90.0729     118 -89.6024     119 -90.1279     120 -89.9779
     121 -89.6684     122 -90.2645     123 -90.0772     124 -89.7407     125 -89.6096
     126 -89.5882     127 -89.9162     128 -90.0750
```

The point-charge model gives +0.060 eV for the images. Beyond 5.49 Å the 88 far atoms' potentials differ from the model's by +0.114 V, with a scatter of 0.059 V. So E_corr = 0.060 − (+1)(0.114) = −0.054 eV.

E_defect − E_perfect = −2422.0983 − (−2460.9688) = 38.871 eV.

With the second sampling of k the same atoms gave this.

```
   1 F= -.24219932E+04 E0= -.24219932E+04  d E =-.142165E-11
```

There the difference is −2421.9932 − (−2460.9012) = 38.908 eV. The error bar is √(0.037² + 0.059² + 0.002²), which is rounded to 0.07 eV.

Against the pure elements, with E_F = 0, E_f = 38.871 + (−0.054) + (−52.815) − (−8.562) + (+1)(4.198) = −1.24 ± 0.07 eV. It becomes −1.24 + (−0.31) − (−1.98) = 0.43 eV when O-rich and −1.24 + (0.10) − (−1.17) = 0.03 eV when O-poor.

##### Charge 0

VASP printed this energy after each step of the relaxation, in eV, and then these last iterations.

```
   1 F= -.24159326E+04 E0= -.24159290E+04  d E =-.723088E-02  mag=     1.0000
   1 F= -.24144228E+04 E0= -.24144187E+04  d E =-.241442E+04  mag=     1.0000
   2 F= -.24163132E+04 E0= -.24163125E+04  d E =-.241631E+04  mag=     1.0000
   3 F= -.24164698E+04 E0= -.24164697E+04  d E =-.241647E+04  mag=     1.0000
   4 F= -.24166065E+04 E0= -.24166061E+04  d E =-.241661E+04  mag=     1.0000
   5 F= -.24166365E+04 E0= -.24166360E+04  d E =-.241664E+04  mag=     1.0000
   6 F= -.24166635E+04 E0= -.24166629E+04  d E =-.241666E+04  mag=     1.0000
   7 F= -.24166756E+04 E0= -.24166747E+04  d E =-.241668E+04  mag=     1.0000
   8 F= -.24166735E+04 E0= -.24166725E+04  d E =-.241667E+04  mag=     1.0000
   9 F= -.24166454E+04 E0= -.24166438E+04  d E =-.241665E+04  mag=     1.0000
  10 F= -.24165843E+04 E0= -.24165818E+04  d E =-.241658E+04  mag=     1.0000
  11 F= -.24166994E+04 E0= -.24166975E+04  d E =-.241670E+04  mag=     1.0000
  12 F= -.24166815E+04 E0= -.24166796E+04  d E =-.241668E+04  mag=     1.0000
  13 F= -.24166730E+04 E0= -.24166712E+04  d E =-.241667E+04  mag=     1.0000
  14 F= -.24167204E+04 E0= -.24167182E+04  d E =-.241672E+04  mag=     1.0000
  15 F= -.24167075E+04 E0= -.24167054E+04  d E =-.241671E+04  mag=     1.0000
  16 F= -.24161599E+04 E0= -.24161596E+04  d E =-.241616E+04  mag=     1.0000
  17 F= -.24166989E+04 E0= -.24166979E+04  d E =-.241670E+04  mag=     1.0000
  18 F= -.24166995E+04 E0= -.24166985E+04  d E =-.241670E+04  mag=     1.0000
  19 F= -.24167339E+04 E0= -.24167322E+04  d E =-.241673E+04  mag=     1.0000
  20 F= -.24164700E+04 E0= -.24164682E+04  d E =-.241647E+04  mag=     1.0000
  21 F= -.24167517E+04 E0= -.24167504E+04  d E =-.241675E+04  mag=     1.0000
  22 F= -.24166817E+04 E0= -.24166800E+04  d E =-.241668E+04  mag=     1.0000
  23 F= -.24167800E+04 E0= -.24167787E+04  d E =-.241678E+04  mag=     1.0000
  24 F= -.24167439E+04 E0= -.24167423E+04  d E =-.241674E+04  mag=     1.0000
  25 F= -.24167983E+04 E0= -.24167969E+04  d E =-.241680E+04  mag=     1.0000
   1 F= -.24168025E+04 E0= -.24168009E+04  d E =-.325074E-02  mag=     1.0000

       N       E                     dE             d eps       ncg     rms          rms(c)
DAV:   1    -0.241680242237E+04   -0.24168E+04   -0.53509E-03  1264   0.227E-01    0.283E-01
DAV:   2    -0.241680248033E+04   -0.57966E-04   -0.15313E-03  1264   0.825E-02    0.234E-01
DAV:   3    -0.241680249825E+04   -0.17912E-04   -0.54213E-04  1248   0.602E-02
   1 F= -.24168025E+04 E0= -.24168009E+04  d E =-.325074E-02  mag=     1.0000

  free  energy   TOTEN  =     -2416.80249825 eV
  energy  without entropy=    -2416.79924750  energy(sigma->0) =    -2416.80087287
```

It started from PET-OMat's structure, with the bonds round one or two ions bent to hold the extra charge, slightly shaken. In 27 steps F fell by 0.87 eV, E0 ended at −2416.8009 eV, and the largest force ended at 0.153 eV/Å. The cell's moment is 1.00 μB.

Its atoms are O 1 to 72, Zn 73 to 89, Ce 90 to 113 and Tl 114 to 128. These are the relaxed atoms nearest to the defect, and any others that moved far or hold much spin, with the moments that VASP found in their spheres.

| Atom | From the defect (Å) | Offset x, y, z (Å) | Moved (Å) | Moment (μB) |
|---|---|---|---|---|
| Zn81 (the defect's) | 0.00 | 0.00 0.00 0.00 | 0.62 | 0.00 |
| O25 | 1.90 | 0.03 −0.24 1.89 | 0.29 | 0.00 |
| O1 | 1.95 | 1.55 0.93 −0.74 | 0.25 | 0.00 |
| O18 | 1.97 | −1.22 1.36 −0.73 | 0.42 | 0.00 |
| Zn80 | 2.63 | 0.37 2.57 −0.36 | 0.08 | 0.00 |
| Zn77 | 2.98 | −0.85 1.44 2.47 | 0.12 | 0.00 |
| Tl117 | 3.20 | 2.41 1.08 1.80 | 0.17 | 0.00 |
| O36 | 3.30 | 0.84 −3.10 −0.75 | 0.28 | 0.00 |
| Zn75 | 3.32 | −1.57 1.18 −2.67 | 0.11 | 0.00 |
| O3 | 3.36 | 0.61 2.85 1.67 | 0.16 | 0.00 |
| Zn76 | 3.52 | 1.87 1.48 −2.59 | 0.07 | 0.00 |
| Tl119 | 3.64 | −1.40 −2.94 1.63 | 0.13 | 0.00 |
| Tl114 | 3.69 | −1.59 −2.70 −1.94 | 0.21 | 0.00 |
| Tl115 | 3.69 | 2.13 −2.79 1.16 | 0.17 | 0.00 |
| O7 | 4.51 | 0.11 1.47 4.26 | 0.67 | 0.00 |
| O19 | 4.80 | 3.26 −1.88 −2.98 | 0.48 | 0.00 |
| O40 | 6.41 | 0.13 4.89 4.15 | 0.44 | 0.00 |
| O43 | 6.99 | −0.71 −5.44 4.34 | 0.53 | 0.00 |
| Ce96 | 7.79 | 1.87 1.16 −7.48 | 0.03 | 0.14 |
| Ce91 | 7.93 | −1.95 1.17 −7.60 | 0.03 | 0.11 |
| Ce107 | 8.18 | 2.66 5.08 5.84 | 0.06 | 0.27 |
| Ce108 | 9.60 | −5.86 1.17 −7.51 | 0.03 | 0.17 |

VASP's levels round the last filled one were these, in eV.

```
 spin component 1
 k-point     1 :       0.2300   -0.2300    0.2080
  band No.  band energies     occupation
    555       3.6771      1.00000
    556       3.7688      1.00000
    557       3.8719      1.00000
    558       3.9390      1.00000
    559       4.0897      1.00000
    560       5.2500      0.94270
    561       5.2946      0.05728
    562       5.3300      0.00002
    563       5.3607      0.00000
    564       5.3681      0.00000
    565       5.3797      0.00000
    566       5.3829      0.00000
 spin component 2
 k-point     1 :       0.2300   -0.2300    0.2080
  band No.  band energies     occupation
    554       3.6118      1.00000
    555       3.6765      1.00000
    556       3.7686      1.00000
    557       3.8719      1.00000
    558       3.9391      1.00000
    559       4.0895      1.00000
    560       5.4065      0.00000
    561       5.4152      0.00000
    562       5.4250      0.00000
    563       5.4386      0.00000
    564       5.4468      0.00000
    565       5.4570      0.00000
```

The mean potential at the atoms differs from the perfect cell's so that +0.067 eV is added to each, and the perfect cell's highest filled level, 4.232 eV, is taken away. The shares are from VASP's projections on the atoms.

| Spin | Band | Level (eV) | Filling | Atoms spanned | Largest shares |
|---|---|---|---|---|---|
| up | 560 | 1.09 | 0.94 | 8.6 | Ce107 23%, Ce108 14%, Ce96 12% |
| up | 561 | 1.13 | 0.06 | 4.5 | Ce107 41%, Ce108 20%, Ce95 8% |
| down | 559 | −0.07 | 1.00 | 18.6 | O37 12%, O61 10%, Tl124 9% |
| down | 560 | 1.24 | 0.00 | 9.8 | Ce102 20%, Ce97 18%, Ce90 11% |

The orbital that holds the electron, or part of it, spans 8.6 atoms and lies near the conduction band's edge, so the electron has gone to the band. From this start the defect doesn't localise that carrier, so this isn't counted as a charge state of its own. The carrier is taken as free, which leaves out any weaker binding.

##### Its transition levels

Only charge +1 counts as a state of its own, so no level is found.

#### The O vacancy, on site O26

##### Charge +2

VASP printed this energy after each step of the relaxation, in eV, and then these last iterations.

```
   1 F= -.24605377E+04 E0= -.24605377E+04  d E =-.406153E-05
   1 F= -.24620977E+04 E0= -.24620977E+04  d E =-.246210E+04
   2 F= -.24624687E+04 E0= -.24624687E+04  d E =-.246247E+04
   3 F= -.24626604E+04 E0= -.24626604E+04  d E =-.246266E+04
   4 F= -.24627451E+04 E0= -.24627451E+04  d E =-.246275E+04
   5 F= -.24628384E+04 E0= -.24628384E+04  d E =-.246284E+04
   6 F= -.24629844E+04 E0= -.24629844E+04  d E =-.246298E+04
   7 F= -.24630928E+04 E0= -.24630928E+04  d E =-.246309E+04
   8 F= -.24631262E+04 E0= -.24631262E+04  d E =-.246313E+04
   9 F= -.24631980E+04 E0= -.24631980E+04  d E =-.246320E+04
  10 F= -.24632253E+04 E0= -.24632253E+04  d E =-.246323E+04
  11 F= -.24632490E+04 E0= -.24632490E+04  d E =-.246325E+04
  12 F= -.24632720E+04 E0= -.24632720E+04  d E =-.246327E+04
  13 F= -.24632896E+04 E0= -.24632896E+04  d E =-.246329E+04
  14 F= -.24633009E+04 E0= -.24633009E+04  d E =-.246330E+04
  15 F= -.24633071E+04 E0= -.24633071E+04  d E =-.246331E+04
  16 F= -.24633135E+04 E0= -.24633135E+04  d E =-.246331E+04
  17 F= -.24633170E+04 E0= -.24633170E+04  d E =-.246332E+04
  18 F= -.24633173E+04 E0= -.24633173E+04  d E =-.246332E+04
  19 F= -.24633209E+04 E0= -.24633209E+04  d E =-.246332E+04
  20 F= -.24633181E+04 E0= -.24633181E+04  d E =-.246332E+04
  21 F= -.24633219E+04 E0= -.24633219E+04  d E =-.246332E+04
  22 F= -.24633176E+04 E0= -.24633176E+04  d E =-.246332E+04
  23 F= -.24633236E+04 E0= -.24633236E+04  d E =-.246332E+04
  24 F= -.24632980E+04 E0= -.24632980E+04  d E =-.246330E+04
  25 F= -.24633250E+04 E0= -.24633250E+04  d E =-.246332E+04
  26 F= -.24633241E+04 E0= -.24633241E+04  d E =-.246332E+04
   1 F= -.24633246E+04 E0= -.24633246E+04  d E =-.435012E-40

       N       E                     dE             d eps       ncg     rms          rms(c)
DAV:   1    -0.246332455588E+04   -0.24633E+04   -0.13015E-04   616   0.434E-02    0.707E-02
DAV:   2    -0.246332456416E+04   -0.82776E-05   -0.82285E-05   608   0.217E-02    0.492E-02
DAV:   3    -0.246332456761E+04   -0.34522E-05   -0.36929E-05   568   0.141E-02
   1 F= -.24633246E+04 E0= -.24633246E+04  d E =-.435012E-40

  free  energy   TOTEN  =     -2463.32456761 eV
  energy  without entropy=    -2463.32456761  energy(sigma->0) =    -2463.32456761
```

At this charge every ion could keep its nominal one. It started from the perfect crystal's positions, slightly shaken. In 28 steps F fell by 2.79 eV, E0 ended at −2463.3246 eV, and the largest force ended at 0.074 eV/Å. Its electrons are even in number, and this run had no unpaired spins.

Its atoms are O 1 to 71, Zn 72 to 87, Ce 88 to 111 and Tl 112 to 127. These are the relaxed atoms nearest to the defect, and any others that moved far.

| Atom | From the defect (Å) | Offset x, y, z (Å) | Moved (Å) |
|---|---|---|---|
| Zn78 | 1.76 | −0.15 1.45 0.99 | 0.32 |
| O55 | 2.30 | 1.37 −1.84 −0.03 | 0.41 |
| O19 | 2.30 | 1.44 1.78 0.10 | 1.30 |
| Ce98 | 2.34 | 1.95 −0.16 −1.28 | 0.18 |
| O30 | 2.38 | −0.15 −0.14 −2.38 | 0.27 |
| O2 | 2.51 | −1.76 1.78 −0.07 | 0.31 |
| Ce97 | 2.60 | −2.19 −0.18 −1.39 | 0.19 |
| Zn83 | 2.64 | −0.15 −2.44 0.98 | 0.71 |
| O43 | 2.65 | −1.73 −2.00 −0.04 | 0.18 |
| O35 | 2.85 | −0.97 0.85 2.54 | 0.40 |
| Zn87 | 3.66 | −1.62 −0.85 3.17 | 0.20 |
| O29 | 3.66 | 1.90 1.76 −2.59 | 0.25 |
| O36 | 3.77 | −0.43 −2.41 2.87 | 0.31 |
| O70 | 3.84 | 3.83 −0.38 −0.02 | 0.14 |
| Tl112 | 4.09 | −3.41 1.55 1.64 | 0.34 |
| O54 | 4.48 | 0.41 −4.43 0.52 | 0.67 |
| Tl122 | 5.08 | 1.91 −4.02 2.46 | 0.30 |
| O20 | 5.51 | 1.40 5.33 0.09 | 0.36 |

VASP's levels round the last filled one were these, in eV.

```
 k-point     1 :       0.2300   -0.2300    0.2080
  band No.  band energies     occupation
    551       3.7687      2.00000
    552       3.8296      2.00000
    553       4.0017      2.00000
    554       4.1336      2.00000
    555       4.1939      2.00000
    556       4.3443      2.00000
    557       5.2444      0.00000
    558       5.2707      0.00000
    559       5.2811      0.00000
    560       5.2910      0.00000
    561       5.2979      0.00000
    562       5.3060      0.00000
```

The mean potential at the atoms differs from the perfect cell's so that +0.051 eV is added to each, and the perfect cell's highest filled level, 4.232 eV, is taken away. The shares are from VASP's projections on the atoms.

| Band | Level (eV) | Filling | Atoms spanned | Largest shares |
|---|---|---|---|---|
| 556 | 0.16 | 1.00 | 14.4 | Tl124 16%, O36 12%, O60 10% |
| 557 | 1.06 | 0.00 | 10 | Ce106 21%, Ce89 12%, Ce101 12% |

VASP's potentials at the atoms were these, in eV.

```
       1 -73.2795       2 -73.6576       3 -73.5788       4 -73.3461       5 -73.3850
       6 -73.4201       7 -73.2314       8 -73.5886       9 -73.6268      10 -73.6227
      11 -73.6716      12 -73.6421      13 -73.5517      14 -73.8507      15 -73.6213
      16 -73.5750      17 -73.5741      18 -73.4999      19 -73.6106      20 -73.4225
      21 -73.3797      22 -73.3853      23 -73.3263      24 -73.3148      25 -73.3808
      26 -73.6833      27 -73.5627      28 -73.6801      29 -73.6083      30 -73.6785
      31 -73.7518      32 -73.6218      33 -73.4532      34 -73.6732      35 -73.4812
      36 -73.2646      37 -73.4520      38 -73.5683      39 -73.3860      40 -73.4107
      41 -73.4250      42 -73.2215      43 -73.6481      44 -73.6424      45 -73.6052
      46 -73.6694      47 -73.7127      48 -73.4205      49 -73.7366      50 -73.5941
      51 -73.5497      52 -73.6563      53 -73.4115      54 -73.6408      55 -73.3550
      56 -73.3542      57 -73.3995      58 -73.3031      59 -73.3253      60 -73.3517
      61 -73.6073      62 -73.6173      63 -73.4429      64 -73.6847      65 -73.3518
      66 -73.8393      67 -73.6509      68 -73.7899      69 -73.4987      70 -73.5615
      71 -73.1038      72 -38.2051      73 -38.3112      74 -38.4928      75 -38.3026
      76 -38.4376      77 -38.2835      78 -39.1225      79 -38.3172      80 -38.2022
      81 -38.3417      82 -38.5264      83 -38.4221      84 -38.4727      85 -38.2939
      86 -38.1779      87 -38.3235      88 -85.3678      89 -85.4299      90 -85.1782
      91 -85.2260      92 -85.3992      93 -85.4548      94 -85.4321      95 -85.4070
      96 -85.0817      97 -85.3594      98 -85.2106      99 -84.7849     100 -85.3177
     101 -85.4381     102 -85.1441     103 -85.3054     104 -85.3274     105 -85.4402
     106 -85.4832     107 -85.3465     108 -85.0756     109 -85.3724     110 -85.3296
     111 -84.7905     112 -89.7728     113 -90.0754     114 -90.3629     115 -89.6525
     116 -89.5195     117 -89.4328     118 -89.9917     119 -89.8430     120 -89.5572
     121 -90.0065     122 -90.3995     123 -89.5801     124 -89.4072     125 -89.4323
     126 -89.9562     127 -89.8461
```

The point-charge model gives +0.239 eV for the images. Beyond 5.49 Å the 85 far atoms' potentials differ from the model's by +0.049 V, with a scatter of 0.055 V. So E_corr = 0.239 − (+2)(0.049) = +0.141 eV.

E_defect − E_perfect = −2463.3246 − (−2460.9688) = −2.356 eV.

With the second sampling of k the same atoms gave this.

```
   1 F= -.24632546E+04 E0= -.24632546E+04  d E =-.405212E-46
```

There the difference is −2463.2546 − (−2460.9012) = −2.353 eV. The error bar is √(0.002² + 0.110² + 0.006²), which is rounded to 0.11 eV.

Against the pure elements, with E_F = 0, E_f = −2.356 + (0.141) + (−5.676) + (+2)(4.198) = 0.50 ± 0.11 eV. It becomes 0.50 + (−1.23) = −0.72 eV when O-rich and 0.50 + (−2.03) = −1.53 eV when O-poor.

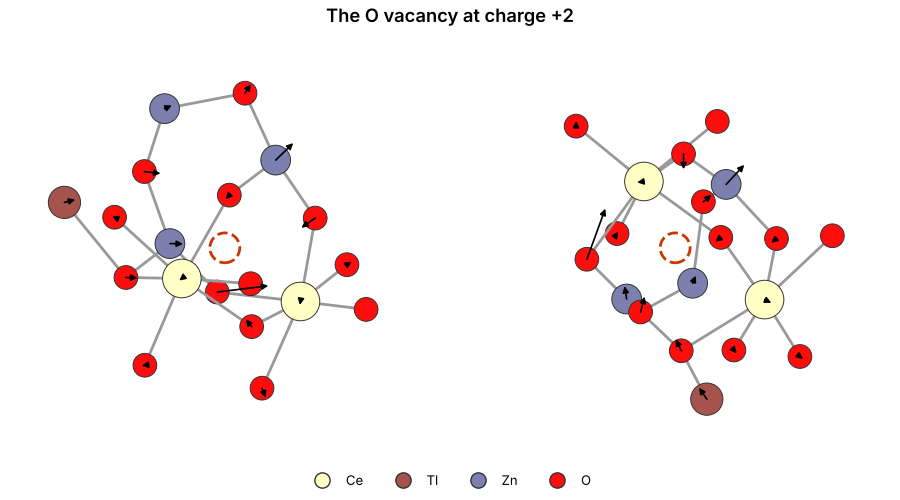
The relaxed atoms within 4.1 Å of the O vacancy at charge +2, in two views. The dashed ring is the site that was emptied. An arrow starts at an atom's new place and shows the move that brought it there, at true scale, where that is over 0.1 Å.

##### Charge +1

VASP printed this energy after each step of the relaxation, in eV, and then these last iterations.

```
   1 F= -.24551483E+04 E0= -.24551483E+04  d E =-.474675E-11  mag=     1.0000
   1 F= -.24567246E+04 E0= -.24567193E+04  d E =-.245672E+04  mag=     0.2952
   2 F= -.24570708E+04 E0= -.24570664E+04  d E =-.245707E+04  mag=    -0.5155
   3 F= -.24572790E+04 E0= -.24572756E+04  d E =-.245728E+04  mag=    -0.6845
   4 F= -.24573769E+04 E0= -.24573741E+04  d E =-.245738E+04  mag=    -0.7633
   5 F= -.24574713E+04 E0= -.24574712E+04  d E =-.245747E+04  mag=    -1.0000
   6 F= -.24575495E+04 E0= -.24575494E+04  d E =-.245755E+04  mag=    -1.0000
   7 F= -.24576157E+04 E0= -.24576155E+04  d E =-.245762E+04  mag=    -1.0000
   8 F= -.24577248E+04 E0= -.24577246E+04  d E =-.245772E+04  mag=    -1.0000
   9 F= -.24578018E+04 E0= -.24578015E+04  d E =-.245780E+04  mag=    -1.0000
  10 F= -.24578736E+04 E0= -.24578733E+04  d E =-.245787E+04  mag=    -1.0000
  11 F= -.24579188E+04 E0= -.24579186E+04  d E =-.245792E+04  mag=    -1.0000
  12 F= -.24579722E+04 E0= -.24579721E+04  d E =-.245797E+04  mag=    -1.0000
  13 F= -.24579912E+04 E0= -.24579910E+04  d E =-.245799E+04  mag=    -1.0000
  14 F= -.24580093E+04 E0= -.24580090E+04  d E =-.245801E+04  mag=    -1.0000
  15 F= -.24580231E+04 E0= -.24580227E+04  d E =-.245802E+04  mag=    -1.0000
  16 F= -.24580340E+04 E0= -.24580337E+04  d E =-.245803E+04  mag=    -1.0000
  17 F= -.24580251E+04 E0= -.24580248E+04  d E =-.245803E+04  mag=    -1.0000
  18 F= -.24572305E+04 E0= -.24572303E+04  d E =-.245723E+04  mag=    -1.0000
  19 F= -.24580027E+04 E0= -.24580023E+04  d E =-.245800E+04  mag=    -1.0000
  20 F= -.24579261E+04 E0= -.24579257E+04  d E =-.245793E+04  mag=    -1.0000
  21 F= -.24580214E+04 E0= -.24580211E+04  d E =-.245802E+04  mag=    -1.0000
  22 F= -.24579821E+04 E0= -.24579817E+04  d E =-.245798E+04  mag=    -1.0000
  23 F= -.24580297E+04 E0= -.24580293E+04  d E =-.245803E+04  mag=    -1.0000
   1 F= -.24580376E+04 E0= -.24580369E+04  d E =-.134629E-02  mag=    -1.0000

       N       E                     dE             d eps       ncg     rms          rms(c)
DAV:   1    -0.245804460044E+04   -0.24580E+04   -0.95287E-02  1856   0.206E-01    0.180E+00
DAV:   2    -0.245803955222E+04    0.50482E-02   -0.60513E-03  1264   0.123E-01    0.135E+00
DAV:   3    -0.245803760640E+04    0.19458E-02   -0.28268E-03  1280   0.584E-02
   1 F= -.24580376E+04 E0= -.24580369E+04  d E =-.134629E-02  mag=    -1.0000

  free  energy   TOTEN  =     -2458.03760640 eV
  energy  without entropy=    -2458.03626011  energy(sigma->0) =    -2458.03693326
```

It started from the perfect crystal's positions, with the bonds round one or two ions bent to hold the extra charge, slightly shaken. In 25 steps F fell by 2.89 eV, E0 ended at −2458.0369 eV, and the largest force ended at 0.218 eV/Å. The cell's moment is −1.00 μB.

Its atoms are O 1 to 71, Zn 72 to 87, Ce 88 to 111 and Tl 112 to 127. These are the relaxed atoms nearest to the defect, and any others that moved far or hold much spin, with the moments that VASP found in their spheres.

| Atom | From the defect (Å) | Offset x, y, z (Å) | Moved (Å) | Moment (μB) |
|---|---|---|---|---|
| Zn78 | 1.77 | −0.18 1.45 1.00 | 0.29 | 0.00 |
| O19 | 2.29 | 1.40 1.80 0.11 | 1.27 | 0.00 |
| O55 | 2.32 | 1.37 −1.86 −0.04 | 0.39 | 0.00 |
| Ce98 | 2.34 | 1.94 −0.17 −1.31 | 0.16 | −0.01 |
| O30 | 2.41 | −0.15 −0.16 −2.40 | 0.24 | 0.01 |
| O2 | 2.52 | −1.78 1.77 −0.07 | 0.29 | 0.00 |
| Ce97 | 2.60 | −2.19 −0.19 −1.39 | 0.19 | −0.16 |
| Zn83 | 2.66 | −0.14 −2.47 0.96 | 0.74 | 0.00 |
| O43 | 2.68 | −1.73 −2.05 −0.04 | 0.13 | 0.00 |
| O35 | 2.89 | −1.01 0.89 2.56 | 0.35 | 0.00 |
| Zn87 | 3.63 | −1.57 −0.86 3.16 | 0.23 | 0.00 |
| O29 | 3.66 | 1.89 1.76 −2.59 | 0.25 | 0.00 |
| O36 | 3.75 | −0.38 −2.41 2.85 | 0.30 | 0.00 |
| O70 | 3.82 | 3.80 −0.37 −0.04 | 0.11 | 0.00 |
| Ce106 | 4.46 | −0.14 −2.08 −3.94 | 0.03 | −0.24 |
| O54 | 4.53 | 0.45 −4.48 0.53 | 0.60 | 0.00 |
| O20 | 5.46 | 1.35 5.29 0.10 | 0.44 | 0.00 |
| Ce89 | 5.92 | 3.77 −2.10 −4.06 | 0.02 | −0.12 |
| Ce101 | 6.08 | −3.98 −2.13 −4.07 | 0.05 | −0.10 |
| Ce93 | 7.02 | −2.02 −0.17 −6.72 | 0.01 | −0.13 |

VASP's levels round the last filled one were these, in eV.

```
 spin component 1
 k-point     1 :       0.2300   -0.2300    0.2080
  band No.  band energies     occupation
    551       3.7673      1.00000
    552       3.8248      1.00000
    553       4.0015      1.00000
    554       4.1200      1.00000
    555       4.1877      1.00000
    556       4.3279      1.00000
    557       5.3972      0.00000
    558       5.4190      0.00000
    559       5.4238      0.00000
    560       5.4349      0.00000
    561       5.4417      0.00000
    562       5.4482      0.00000
 spin component 2
 k-point     1 :       0.2300   -0.2300    0.2080
  band No.  band energies     occupation
    552       3.8250      1.00000
    553       4.0017      1.00000
    554       4.1198      1.00000
    555       4.1880      1.00000
    556       4.3280      1.00000
    557       5.2635      0.98052
    558       5.3219      0.01915
    559       5.3409      0.00032
    560       5.3603      0.00000
    561       5.3737      0.00000
    562       5.3922      0.00000
    563       5.3988      0.00000
```

The mean potential at the atoms differs from the perfect cell's so that +0.016 eV is added to each, and the perfect cell's highest filled level, 4.232 eV, is taken away. The shares are from VASP's projections on the atoms.

| Spin | Band | Level (eV) | Filling | Atoms spanned | Largest shares |
|---|---|---|---|---|---|
| up | 556 | 0.11 | 1.00 | 13.8 | Tl124 17%, O36 12%, O60 10% |
| up | 557 | 1.18 | 0.00 | 6.7 | Ce110 32%, Ce94 12%, Ce107 10% |
| down | 556 | 0.11 | 1.00 | 13.9 | Tl124 17%, O36 12%, O60 10% |
| down | 557 | 1.05 | 0.98 | 9.2 | Ce106 21%, Ce97 14%, Ce89 10% |
| down | 558 | 1.11 | 0.02 | 4.8 | Ce92 36%, Ce97 25%, Ce89 9% |

The orbital that holds the electron, or part of it, spans 9.2 atoms and lies near the conduction band's edge, so the electron has gone to the band. From this start the defect doesn't localise that carrier, so this isn't counted as a charge state of its own. The carrier is taken as free, which leaves out any weaker binding.

##### Charge 0

VASP printed this energy after each step of the relaxation, in eV, and then these last iterations.

```
   1 F= -.24514915E+04 E0= -.24514888E+04  d E =-.551210E-02  mag=     2.0000
   1 F= -.24524173E+04 E0= -.24524140E+04  d E =-.658432E-02  mag=     2.0000
   1 F= -.24524156E+04 E0= -.24524131E+04  d E =-.504945E-02  mag=     2.0000
   1 F= -.24524694E+04 E0= -.24524646E+04  d E =-.245247E+04  mag=     2.0000
   2 F= -.24526451E+04 E0= -.24526394E+04  d E =-.245265E+04  mag=     2.0000
   3 F= -.24526641E+04 E0= -.24526583E+04  d E =-.245266E+04  mag=     2.0000
   4 F= -.24526436E+04 E0= -.24526374E+04  d E =-.245264E+04  mag=     2.0000
   5 F= -.24526810E+04 E0= -.24526746E+04  d E =-.245268E+04  mag=     2.0000
   6 F= -.24526841E+04 E0= -.24526776E+04  d E =-.245268E+04  mag=     2.0000
   7 F= -.24525748E+04 E0= -.24525680E+04  d E =-.245257E+04  mag=     2.0000
   8 F= -.24526560E+04 E0= -.24526495E+04  d E =-.245266E+04  mag=     2.0000
   9 F= -.24526072E+04 E0= -.24525999E+04  d E =-.245261E+04  mag=     2.0000
  10 F= -.24526604E+04 E0= -.24526536E+04  d E =-.245266E+04  mag=     2.0000
  11 F= -.24525419E+04 E0= -.24525360E+04  d E =-.245254E+04  mag=     2.0000
  12 F= -.24526760E+04 E0= -.24526702E+04  d E =-.245268E+04  mag=     2.0000
   1 F= -.24526962E+04 E0= -.24526902E+04  d E =-.120523E-01  mag=     2.0000
   1 F= -.24525880E+04 E0= -.24525820E+04  d E =-.118909E-01  mag=     2.0000
   1 F= -.24526785E+04 E0= -.24526727E+04  d E =-.116148E-01  mag=     2.0000
   1 F= -.24526694E+04 E0= -.24526633E+04  d E =-.123113E-01  mag=     2.0000
   1 F= -.24526857E+04 E0= -.24526794E+04  d E =-.125579E-01  mag=     2.0000
   1 F= -.24526601E+04 E0= -.24526539E+04  d E =-.123025E-01  mag=     2.0000
   1 F= -.24527027E+04 E0= -.24526967E+04  d E =-.120498E-01  mag=     2.0000
   1 F= -.24526970E+04 E0= -.24526906E+04  d E =-.126541E-01  mag=     2.0000
   1 F= -.24527091E+04 E0= -.24527025E+04  d E =-.131110E-01  mag=     2.0000
   1 F= -.24527140E+04 E0= -.24527076E+04  d E =-.127034E-01  mag=     2.0000
   1 F= -.24527130E+04 E0= -.24527065E+04  d E =-.129811E-01  mag=     2.0000
   1 F= -.24525807E+04 E0= -.24525741E+04  d E =-.132018E-01  mag=     2.0000
   1 F= -.24527118E+04 E0= -.24527054E+04  d E =-.127782E-01  mag=     2.0000

       N       E                     dE             d eps       ncg     rms          rms(c)
DAV:   1    -0.245271730829E+04   -0.24527E+04   -0.76420E-02  2730   0.218E-01    0.262E+00
DAV:   2    -0.245271093599E+04    0.63723E-02   -0.45163E-02  1290   0.173E-01    0.620E-01
DAV:   3    -0.245271178691E+04   -0.85093E-03   -0.31995E-03  1230   0.906E-02
   1 F= -.24527118E+04 E0= -.24527054E+04  d E =-.127782E-01  mag=     2.0000

  free  energy   TOTEN  =     -2452.71178691 eV
  energy  without entropy=    -2452.69900876  energy(sigma->0) =    -2452.70539784
```

It started from PET-OMat's structure, with the bonds round one or two ions bent to hold the extra charge, slightly shaken. In 28 steps F fell by 1.22 eV, E0 ended at −2452.7054 eV, and the largest force ended at 0.137 eV/Å. The cell's moment is 2.00 μB.

Its atoms are O 1 to 71, Zn 72 to 87, Ce 88 to 111 and Tl 112 to 127. These are the relaxed atoms nearest to the defect, and any others that moved far or hold much spin, with the moments that VASP found in their spheres.

| Atom | From the defect (Å) | Offset x, y, z (Å) | Moved (Å) | Moment (μB) |
|---|---|---|---|---|
| Zn78 | 1.76 | −0.12 1.46 0.99 | 0.32 | 0.00 |
| O19 | 2.32 | 1.47 1.80 0.11 | 1.28 | 0.00 |
| O55 | 2.33 | 1.40 −1.87 −0.03 | 0.39 | 0.00 |
| Ce98 | 2.37 | 1.96 −0.19 −1.30 | 0.17 | 0.01 |
| O30 | 2.39 | −0.11 −0.17 −2.38 | 0.27 | −0.01 |
| O2 | 2.47 | −1.74 1.74 −0.05 | 0.32 | −0.01 |
| Ce97 | 2.58 | −2.16 −0.21 −1.40 | 0.17 | 0.19 |
| O43 | 2.66 | −1.70 −2.05 −0.04 | 0.15 | −0.01 |
| Zn83 | 2.68 | −0.12 −2.50 0.98 | 0.74 | 0.00 |
| O35 | 2.83 | −0.91 0.84 2.55 | 0.42 | 0.00 |
| Zn87 | 3.63 | −1.56 −0.87 3.16 | 0.21 | 0.00 |
| O29 | 3.66 | 1.92 1.74 −2.59 | 0.25 | 0.00 |
| O36 | 3.79 | −0.41 −2.44 2.87 | 0.32 | 0.00 |
| O14 | 3.83 | −2.11 1.75 −2.67 | 0.08 | −0.01 |
| Tl112 | 4.04 | −3.37 1.51 1.63 | 0.38 | 0.00 |
| Ce106 | 4.48 | −0.12 −2.11 −3.95 | 0.03 | 0.28 |
| Ce92 | 4.49 | −2.13 3.72 −1.32 | 0.03 | 0.30 |
| O54 | 4.52 | 0.43 −4.47 0.53 | 0.64 | 0.00 |
| Tl122 | 5.13 | 1.98 −4.08 2.39 | 0.36 | 0.00 |
| O20 | 5.46 | 1.39 5.28 0.10 | 0.40 | 0.00 |
| Ce89 | 5.95 | 3.79 −2.13 −4.05 | 0.02 | 0.15 |
| Ce101 | 6.09 | −3.97 −2.15 −4.09 | 0.06 | 0.16 |
| Ce94 | 6.92 | −0.12 5.66 −3.98 | 0.02 | 0.14 |
| Ce93 | 7.03 | −2.03 −0.19 −6.73 | 0.01 | 0.32 |
| Ce105 | 8.84 | 5.73 −0.18 −6.73 | 0.01 | 0.28 |

VASP's levels round the last filled one were these, in eV.

```
 spin component 1
 k-point     1 :       0.2300   -0.2300    0.2080
  band No.  band energies     occupation
    553       3.9872      1.00000
    554       4.0951      1.00000
    555       4.1593      1.00000
    556       4.3048      1.00000
    557       5.3162      1.00000
    558       5.3786      0.59884
    559       5.3888      0.31642
    560       5.4018      0.08119
    561       5.4202      0.00356
    562       5.4580      0.00000
    563       5.4682      0.00000
    564       5.4752      0.00000
 spin component 2
 k-point     1 :       0.2300   -0.2300    0.2080
  band No.  band energies     occupation
    551       3.7507      1.00000
    552       3.8000      1.00000
    553       3.9870      1.00000
    554       4.0954      1.00000
    555       4.1593      1.00000
    556       4.3046      1.00000
    557       5.4991      0.00000
    558       5.5195      0.00000
    559       5.5331      0.00000
    560       5.5403      0.00000
    561       5.5499      0.00000
    562       5.5699      0.00000
```

The mean potential at the atoms differs from the perfect cell's so that −0.020 eV is added to each, and the perfect cell's highest filled level, 4.232 eV, is taken away. The shares are from VASP's projections on the atoms.

| Spin | Band | Level (eV) | Filling | Atoms spanned | Largest shares |
|---|---|---|---|---|---|
| up | 558 | 1.13 | 0.60 | 7.7 | Ce92 22%, Ce105 21%, Ce93 14% |
| up | 559 | 1.14 | 0.32 | 7.4 | Ce92 26%, Ce105 17%, Ce93 14% |
| down | 556 | 0.05 | 1.00 | 15.5 | Tl124 15%, O36 12%, O60 10% |
| down | 557 | 1.25 | 0.00 | 3.9 | Ce110 47%, Ce109 11%, Ce91 11% |

The orbital that holds the electron, or part of it, spans 7.4 atoms and lies near the conduction band's edge, so the electron has gone to the band. From this start the defect doesn't localise that carrier, so this isn't counted as a charge state of its own. The carrier is taken as free, which leaves out any weaker binding.

##### Its transition levels

Only charge +2 counts as a state of its own, so no level is found.

#### The O interstitial, from void 6

##### Charge 0

VASP printed this energy after each step of the relaxation, in eV, and then these last iterations.

```
   1 F= -.24663025E+04 E0= -.24663025E+04  d E =-.221722E-12  mag=    -0.0000
   1 F= -.24669196E+04 E0= -.24669196E+04  d E =-.246692E+04  mag=     0.0000
   2 F= -.24671420E+04 E0= -.24671420E+04  d E =-.246714E+04  mag=     0.0000
   3 F= -.24671788E+04 E0= -.24671788E+04  d E =-.246718E+04  mag=     0.0000
   4 F= -.24671906E+04 E0= -.24671906E+04  d E =-.246719E+04  mag=    -0.0000
   5 F= -.24671995E+04 E0= -.24671995E+04  d E =-.246720E+04  mag=    -0.0000
   6 F= -.24671964E+04 E0= -.24671964E+04  d E =-.246720E+04  mag=     0.0000
   7 F= -.24672052E+04 E0= -.24672052E+04  d E =-.246721E+04  mag=     0.0000
   8 F= -.24671744E+04 E0= -.24671744E+04  d E =-.246717E+04  mag=     0.0000
   9 F= -.24672097E+04 E0= -.24672097E+04  d E =-.246721E+04  mag=    -0.0000
  10 F= -.24672038E+04 E0= -.24672038E+04  d E =-.246720E+04  mag=     0.0000
  11 F= -.24672129E+04 E0= -.24672129E+04  d E =-.246721E+04  mag=    -0.0000
  12 F= -.24672108E+04 E0= -.24672108E+04  d E =-.246721E+04  mag=    -0.0000
  13 F= -.24672135E+04 E0= -.24672135E+04  d E =-.246721E+04  mag=     0.0000
  14 F= -.24672123E+04 E0= -.24672123E+04  d E =-.246721E+04  mag=     0.0000
  15 F= -.24672032E+04 E0= -.24672032E+04  d E =-.246720E+04  mag=     0.0000
  16 F= -.24672158E+04 E0= -.24672158E+04  d E =-.246722E+04  mag=    -0.0000
  17 F= -.24672156E+04 E0= -.24672156E+04  d E =-.246722E+04  mag=    -0.0000
  18 F= -.24672132E+04 E0= -.24672132E+04  d E =-.246721E+04  mag=     0.0000
   1 F= -.24672158E+04 E0= -.24672158E+04  d E =-.433795E-22  mag=    -0.0000

       N       E                     dE             d eps       ncg     rms          rms(c)
DAV:   1    -0.246721565632E+04   -0.24672E+04   -0.34030E-03  1424   0.835E-02    0.144E-01
DAV:   2    -0.246721572301E+04   -0.66689E-04   -0.66035E-04  1216   0.794E-02    0.548E-02
DAV:   3    -0.246721576159E+04   -0.38578E-04   -0.39605E-04  1200   0.409E-02
   1 F= -.24672158E+04 E0= -.24672158E+04  d E =-.433795E-22  mag=    -0.0000

  free  energy   TOTEN  =     -2467.21576159 eV
  energy  without entropy=    -2467.21576159  energy(sigma->0) =    -2467.21576159
```

It has 2 holes more than the nominal charges would give. It started from PET-OMat's structure, with the bonds round one or two ions bent to hold the extra charge, slightly shaken. In 20 steps F fell by 0.91 eV, E0 ended at −2467.2158 eV, and the largest force ended at 0.079 eV/Å. The cell's moment is 0.00 μB.

Its atoms are O 1 to 73, Zn 74 to 89, Ce 90 to 113 and Tl 114 to 129. These are the relaxed atoms nearest to the defect, and any others that moved far or hold much spin, with the moments that VASP found in their spheres.

| Atom | From the defect (Å) | Offset x, y, z (Å) | Moved (Å) | Moment (μB) |
|---|---|---|---|---|
| O73 (the defect's) | 0.00 | 0.00 0.00 0.00 |  | 0.00 |
| Tl122 | 2.02 | 1.39 0.06 −1.47 | 0.35 | 0.00 |
| Tl129 | 2.40 | −0.65 −2.26 0.48 | 0.13 | 0.00 |
| Tl116 | 2.56 | −1.09 2.28 −0.41 | 0.22 | 0.00 |
| Tl128 | 2.67 | 1.36 −0.04 2.29 | 0.16 | 0.00 |
| Tl115 | 3.23 | −2.78 −0.04 1.66 | 0.05 | 0.00 |
| O18 | 3.44 | 1.44 −3.12 −0.18 | 0.02 | 0.00 |
| O71 | 3.49 | 0.85 −1.79 −2.87 | 0.11 | 0.00 |
| Tl126 | 3.53 | 2.49 2.48 0.31 | 0.15 | 0.00 |
| O72 | 3.54 | 3.50 −0.43 −0.26 | 0.14 | 0.00 |
| O41 | 3.54 | 0.33 −2.21 2.75 | 0.05 | 0.00 |
| O19 | 3.55 | −2.19 1.42 −2.41 | 0.19 | 0.00 |
| O49 | 3.62 | 0.82 2.22 −2.74 | 0.17 | 0.00 |
| Zn80 | 3.82 | −3.35 0.04 −1.83 | 0.02 | 0.00 |

VASP's levels round the last filled one were these, in eV. The second spin's were the same.

```
 spin component 1
 k-point     1 :       0.2300   -0.2300    0.2080
  band No.  band energies     occupation
    558       3.8555      1.00000
    559       3.9685      1.00000
    560       4.1766      1.00000
    561       4.2405      1.00000
    562       4.3247      1.00000
    563       4.4691      1.00000
    564       5.2925      0.00000
    565       5.3112      0.00000
    566       5.3242      0.00000
    567       5.3298      0.00000
    568       5.3455      0.00000
    569       5.3502      0.00000
```

The mean potential at the atoms differs from the perfect cell's so that −0.006 eV is added to each, and the perfect cell's highest filled level, 4.232 eV, is taken away. The shares are from VASP's projections on the atoms.

| Band | Level (eV) | Filling | Atoms spanned | Largest shares |
|---|---|---|---|---|
| 563 | 0.23 | 1.00 | 14.4 | Tl129 18%, O73 11%, O18 9% |
| 564 | 1.05 | 0.00 | 11.3 | Ce108 14%, Ce91 12%, Ce96 12% |

E_defect − E_perfect = −2467.2158 − (−2460.9688) = −6.247 eV.

With the second sampling of k the same atoms gave this.

```
   1 F= -.24671455E+04 E0= -.24671455E+04  d E =-.663030E-22  mag=    -0.0000
```

There the difference is −2467.1454 − (−2460.9012) = −6.244 eV. The error bar is √(0.003² + 0.006²), which is rounded to 0.01 eV.

Against the pure elements, with E_F = 0, E_f = −6.247 − (−5.676) = −0.57 ± 0.01 eV. It becomes −0.57 − (−1.23) = 0.66 eV when O-rich and −0.57 − (−2.03) = 1.46 eV when O-poor.

##### Charge −1

VASP printed this energy after each step of the relaxation, in eV, and then these last iterations.

```
   1 F= -.24611753E+04 E0= -.24611746E+04  d E =-.146242E-02  mag=     1.0000
   1 F= -.24616518E+04 E0= -.24616515E+04  d E =-.246165E+04  mag=     1.0000
   2 F= -.24617913E+04 E0= -.24617910E+04  d E =-.246179E+04  mag=     1.0000
   3 F= -.24618320E+04 E0= -.24618317E+04  d E =-.246183E+04  mag=     1.0000
   4 F= -.24618881E+04 E0= -.24618877E+04  d E =-.246189E+04  mag=     1.0000
   5 F= -.24618893E+04 E0= -.24618888E+04  d E =-.246189E+04  mag=     1.0000
   6 F= -.24619006E+04 E0= -.24619001E+04  d E =-.246190E+04  mag=     1.0000
   7 F= -.24618861E+04 E0= -.24618855E+04  d E =-.246189E+04  mag=     1.0000
   8 F= -.24619006E+04 E0= -.24618999E+04  d E =-.246190E+04  mag=     1.0000
   9 F= -.24618686E+04 E0= -.24618679E+04  d E =-.246187E+04  mag=     1.0000
  10 F= -.24619052E+04 E0= -.24619045E+04  d E =-.246191E+04  mag=     1.0000
  11 F= -.24618959E+04 E0= -.24618952E+04  d E =-.246190E+04  mag=     1.0000
  12 F= -.24619105E+04 E0= -.24619096E+04  d E =-.246191E+04  mag=     1.0000
  13 F= -.24619041E+04 E0= -.24619032E+04  d E =-.246190E+04  mag=     1.0000
  14 F= -.24619067E+04 E0= -.24619060E+04  d E =-.246191E+04  mag=     1.0000
  15 F= -.24619115E+04 E0= -.24619108E+04  d E =-.246191E+04  mag=     1.0000
  16 F= -.24619138E+04 E0= -.24619129E+04  d E =-.246191E+04  mag=     1.0000
  17 F= -.24619085E+04 E0= -.24619074E+04  d E =-.246191E+04  mag=     1.0000
  18 F= -.24619143E+04 E0= -.24619134E+04  d E =-.246191E+04  mag=     1.0000
  19 F= -.24619183E+04 E0= -.24619176E+04  d E =-.246192E+04  mag=     1.0000
  20 F= -.24619174E+04 E0= -.24619167E+04  d E =-.246192E+04  mag=     1.0000
  21 F= -.24618967E+04 E0= -.24618962E+04  d E =-.246190E+04  mag=     1.0000
  22 F= -.24618799E+04 E0= -.24618794E+04  d E =-.246188E+04  mag=     1.0000
  23 F= -.24619193E+04 E0= -.24619186E+04  d E =-.246192E+04  mag=     1.0000
   1 F= -.24619245E+04 E0= -.24619236E+04  d E =-.176918E-02  mag=     1.0000
   1 F= -.24613337E+04 E0= -.24613325E+04  d E =-.242073E-02  mag=     1.0000
   1 F= -.24616522E+04 E0= -.24616510E+04  d E =-.248317E-02  mag=     1.0000
   1 F= -.24616629E+04 E0= -.24616615E+04  d E =-.281999E-02  mag=    -1.0000
   1 F= -.24618457E+04 E0= -.24618443E+04  d E =-.282003E-02  mag=    -1.0000
   1 F= -.24619017E+04 E0= -.24619007E+04  d E =-.188674E-02  mag=    -1.0000
   1 F= -.24619113E+04 E0= -.24619105E+04  d E =-.161203E-02  mag=    -1.0000

       N       E                     dE             d eps       ncg     rms          rms(c)
DAV:   1    -0.246191113824E+04   -0.24619E+04   -0.49095E-03  1320   0.229E-01    0.317E-01
DAV:   2    -0.246191124219E+04   -0.10395E-03   -0.21654E-03  1248   0.130E-01    0.263E-01
DAV:   3    -0.246191128387E+04   -0.41674E-04   -0.10584E-03  1248   0.835E-02
   1 F= -.24619113E+04 E0= -.24619105E+04  d E =-.161203E-02  mag=    -1.0000

  free  energy   TOTEN  =     -2461.91128387 eV
  energy  without entropy=    -2461.90967183  energy(sigma->0) =    -2461.91047785
```

It started from PET-OMat's structure, with the bonds round one or two ions bent to hold the extra charge, slightly shaken. In 31 steps F fell by 0.74 eV, E0 ended at −2461.9105 eV, and the largest force ended at 0.207 eV/Å. The cell's moment is −1.00 μB.

Its atoms are O 1 to 73, Zn 74 to 89, Ce 90 to 113 and Tl 114 to 129. These are the relaxed atoms nearest to the defect, and any others that moved far or hold much spin, with the moments that VASP found in their spheres.

| Atom | From the defect (Å) | Offset x, y, z (Å) | Moved (Å) | Moment (μB) |
|---|---|---|---|---|
| O73 (the defect's) | 0.00 | 0.00 0.00 0.00 |  | 0.00 |
| Tl122 | 2.03 | 1.37 0.04 −1.49 | 0.34 | 0.00 |
| Tl129 | 2.41 | −0.66 −2.27 0.45 | 0.12 | 0.00 |
| Tl116 | 2.55 | −1.09 2.26 −0.42 | 0.22 | 0.00 |
| Tl128 | 2.65 | 1.34 −0.06 2.29 | 0.17 | 0.00 |
| Tl115 | 3.24 | −2.79 −0.06 1.65 | 0.06 | 0.00 |
| O18 | 3.47 | 1.43 −3.15 −0.18 | 0.02 | 0.00 |
| Tl126 | 3.49 | 2.45 2.46 0.29 | 0.18 | 0.00 |
| O71 | 3.50 | 0.84 −1.82 −2.87 | 0.12 | 0.00 |
| O72 | 3.52 | 3.48 −0.44 −0.28 | 0.15 | 0.00 |
| O41 | 3.53 | 0.30 −2.24 2.71 | 0.07 | 0.00 |
| O19 | 3.53 | −2.18 1.41 −2.40 | 0.18 | 0.00 |
| O49 | 3.61 | 0.81 2.19 −2.75 | 0.18 | 0.00 |
| Zn80 | 3.83 | −3.35 0.02 −1.84 | 0.02 | 0.00 |
| Ce95 | 6.85 | −2.33 0.20 6.44 | 0.02 | −0.25 |
| Ce91 | 7.93 | 0.83 −3.74 −6.95 | 0.02 | −0.13 |
| Ce103 | 8.12 | 0.84 4.08 −6.97 | 0.02 | −0.11 |
| Ce108 | 8.39 | −3.07 −3.71 −6.87 | 0.02 | −0.18 |

VASP's levels round the last filled one were these, in eV.

```
 spin component 1
 k-point     1 :       0.2300   -0.2300    0.2080
  band No.  band energies     occupation
    558       3.8402      1.00000
    559       3.9577      1.00000
    560       4.1612      1.00000
    561       4.2200      1.00000
    562       4.3032      1.00000
    563       4.4392      1.00000
    564       5.4656      0.00000
    565       5.4708      0.00000
    566       5.4837      0.00000
    567       5.4928      0.00000
    568       5.4992      0.00000
    569       5.5177      0.00000
 spin component 2
 k-point     1 :       0.2300   -0.2300    0.2080
  band No.  band energies     occupation
    559       3.9578      1.00000
    560       4.1614      1.00000
    561       4.2202      1.00000
    562       4.3033      1.00000
    563       4.4392      1.00000
    564       5.3077      0.97578
    565       5.3635      0.02414
    566       5.3888      0.00008
    567       5.4045      0.00000
    568       5.4239      0.00000
    569       5.4349      0.00000
    570       5.4417      0.00000
```

The mean potential at the atoms differs from the perfect cell's so that −0.041 eV is added to each, and the perfect cell's highest filled level, 4.232 eV, is taken away. The shares are from VASP's projections on the atoms.

| Spin | Band | Level (eV) | Filling | Atoms spanned | Largest shares |
|---|---|---|---|---|---|
| up | 563 | 0.17 | 1.00 | 14.8 | Tl129 17%, O73 10%, O18 8% |
| up | 564 | 1.19 | 0.00 | 9.3 | Ce102 19%, Ce107 18%, Ce109 14% |
| down | 563 | 0.17 | 1.00 | 14.8 | Tl129 17%, O73 10%, O18 8% |
| down | 564 | 1.03 | 0.98 | 9.2 | Ce95 21%, Ce108 16%, Ce91 11% |
| down | 565 | 1.09 | 0.02 | 4.7 | Ce95 42%, Ce96 12%, Ce102 6% |

The defect, or an ion beside it, has given up one or more of the electrons that its nominal charge would keep. The orbital that holds the electron, or part of it, spans 9.2 atoms and lies near the conduction band's edge, so the electron has gone to the band. From this start the defect doesn't localise that carrier, so this isn't counted as a charge state of its own. The carrier is taken as free, which leaves out any weaker binding.

##### Charge −2

VASP printed this energy after each step of the relaxation, in eV, and then these last iterations.

```
   1 F= -.24560409E+04 E0= -.24560309E+04  d E =-.199762E-01
   1 F= -.24562601E+04 E0= -.24562512E+04  d E =-.245626E+04
   2 F= -.24562878E+04 E0= -.24562789E+04  d E =-.245629E+04
   3 F= -.24561012E+04 E0= -.24560932E+04  d E =-.245610E+04
   4 F= -.24562730E+04 E0= -.24562652E+04  d E =-.245627E+04
   5 F= -.24562621E+04 E0= -.24562537E+04  d E =-.245626E+04
   6 F= -.24563194E+04 E0= -.24563103E+04  d E =-.245632E+04
   7 F= -.24563314E+04 E0= -.24563225E+04  d E =-.245633E+04
   8 F= -.24562929E+04 E0= -.24562845E+04  d E =-.245629E+04
   9 F= -.24563379E+04 E0= -.24563288E+04  d E =-.245634E+04
  10 F= -.24563211E+04 E0= -.24563127E+04  d E =-.245632E+04
  11 F= -.24563335E+04 E0= -.24563231E+04  d E =-.245633E+04
  12 F= -.24563325E+04 E0= -.24563230E+04  d E =-.245633E+04
  13 F= -.24563282E+04 E0= -.24563167E+04  d E =-.245633E+04
  14 F= -.24563219E+04 E0= -.24563120E+04  d E =-.245632E+04
  15 F= -.24563338E+04 E0= -.24563235E+04  d E =-.245633E+04
  16 F= -.24563350E+04 E0= -.24563256E+04  d E =-.245634E+04
   1 F= -.24563484E+04 E0= -.24563395E+04  d E =-.178332E-01
   1 F= -.24559223E+04 E0= -.24559127E+04  d E =-.192397E-01
   1 F= -.24563503E+04 E0= -.24563405E+04  d E =-.194934E-01
   1 F= -.24563508E+04 E0= -.24563416E+04  d E =-.183745E-01
   1 F= -.24563311E+04 E0= -.24563217E+04  d E =-.245633E+04
   2 F= -.24563508E+04 E0= -.24563419E+04  d E =-.245635E+04
   3 F= -.24563257E+04 E0= -.24563160E+04  d E =-.245633E+04
   4 F= -.24563462E+04 E0= -.24563376E+04  d E =-.245635E+04
   5 F= -.24563165E+04 E0= -.24563072E+04  d E =-.245632E+04
   6 F= -.24563448E+04 E0= -.24563354E+04  d E =-.245634E+04
   7 F= -.24563283E+04 E0= -.24563181E+04  d E =-.245633E+04
   8 F= -.24563316E+04 E0= -.24563209E+04  d E =-.245633E+04
   9 F= -.24563332E+04 E0= -.24563236E+04  d E =-.245633E+04
  10 F= -.24563503E+04 E0= -.24563413E+04  d E =-.245635E+04
  11 F= -.24563297E+04 E0= -.24563200E+04  d E =-.245633E+04
  12 F= -.24563532E+04 E0= -.24563432E+04  d E =-.245635E+04
   1 F= -.24563729E+04 E0= -.24563635E+04  d E =-.187905E-01
   1 F= -.24562840E+04 E0= -.24562747E+04  d E =-.184969E-01
   1 F= -.24563668E+04 E0= -.24563574E+04  d E =-.187457E-01
   1 F= -.24563620E+04 E0= -.24563526E+04  d E =-.188583E-01
   1 F= -.24563739E+04 E0= -.24563642E+04  d E =-.193810E-01
   1 F= -.24563813E+04 E0= -.24563718E+04  d E =-.190229E-01
   1 F= -.24563781E+04 E0= -.24563687E+04  d E =-.188552E-01
   1 F= -.24563863E+04 E0= -.24563765E+04  d E =-.196448E-01
   1 F= -.24563605E+04 E0= -.24563510E+04  d E =-.188678E-01
   1 F= -.24563905E+04 E0= -.24563811E+04  d E =-.187266E-01

       N       E                     dE             d eps       ncg     rms          rms(c)
DAV:   1    -0.245639427519E+04   -0.24564E+04   -0.40240E-02  1064   0.220E-01    0.121E+00
DAV:   2    -0.245639115277E+04    0.31224E-02   -0.10699E-02   624   0.144E-01    0.653E-01
DAV:   3    -0.245639047414E+04    0.67863E-03   -0.27198E-03   624   0.730E-02
   1 F= -.24563905E+04 E0= -.24563811E+04  d E =-.187266E-01

  free  energy   TOTEN  =     -2456.39047414 eV
  energy  without entropy=    -2456.37174756  energy(sigma->0) =    -2456.38111085
```

It started from PET-OMat's structure, slightly shaken. In 43 steps F fell by 0.35 eV, E0 ended at −2456.3811 eV, and the largest force ended at 0.135 eV/Å. Its electrons are even in number, and this run had no unpaired spins.

Its atoms are O 1 to 73, Zn 74 to 89, Ce 90 to 113 and Tl 114 to 129. These are the relaxed atoms nearest to the defect, and any others that moved far.

| Atom | From the defect (Å) | Offset x, y, z (Å) | Moved (Å) |
|---|---|---|---|
| O73 (the defect's) | 0.00 | 0.00 0.00 0.00 |  |
| Tl122 | 2.03 | 1.36 0.08 −1.50 | 0.37 |
| Tl129 | 2.40 | −0.67 −2.26 0.44 | 0.13 |
| Tl116 | 2.56 | −1.12 2.26 −0.40 | 0.26 |
| Tl128 | 2.64 | 1.33 −0.03 2.28 | 0.15 |
| Tl115 | 3.26 | −2.80 −0.06 1.66 | 0.09 |
| O18 | 3.45 | 1.43 −3.14 −0.16 | 0.05 |
| O71 | 3.47 | 0.81 −1.80 −2.85 | 0.13 |
| Tl126 | 3.50 | 2.42 2.51 0.28 | 0.17 |
| O41 | 3.51 | 0.27 −2.20 2.72 | 0.07 |
| O72 | 3.52 | 3.49 −0.42 −0.26 | 0.11 |
| O49 | 3.57 | 0.77 2.16 −2.74 | 0.25 |
| O19 | 3.58 | −2.24 1.46 −2.39 | 0.21 |
| Zn81 | 3.83 | 3.10 −2.23 0.30 | 0.04 |
| O55 | 6.52 | 5.97 1.01 −2.42 | 0.44 |

VASP's levels round the last filled one were these, in eV.

```
 k-point     1 :       0.2300   -0.2300    0.2080
  band No.  band energies     occupation
    559       3.9470      2.00000
    560       4.1505      2.00000
    561       4.2093      2.00000
    562       4.2919      2.00000
    563       4.4250      2.00000
    564       5.5614      1.51703
    565       5.5821      0.44410
    566       5.6030      0.02507
    567       5.6067      0.01225
    568       5.6166      0.00137
    569       5.6248      0.00016
    570       5.6318      0.00002
```

The mean potential at the atoms differs from the perfect cell's so that −0.074 eV is added to each, and the perfect cell's highest filled level, 4.232 eV, is taken away. The shares are from VASP's projections on the atoms.

| Band | Level (eV) | Filling | Atoms spanned | Largest shares |
|---|---|---|---|---|
| 563 | 0.12 | 1.00 | 14.9 | Tl129 17%, O73 10%, O18 8% |
| 564 | 1.25 | 0.76 | 17 | Ce95 10%, Ce107 8%, Ce103 8% |
| 565 | 1.28 | 0.22 | 16.1 | Ce90 12%, Ce100 9%, Ce103 8% |

The defect, or an ion beside it, has given up one or more of the electrons that its nominal charge would keep. The orbital that holds the electron, or part of it, spans 16.1 atoms and lies near the conduction band's edge, so the electron has gone to the band. From this start the defect doesn't localise that carrier, so this isn't counted as a charge state of its own. The carrier is taken as free, which leaves out any weaker binding.

##### Its transition levels

Only charge 0 counts as a state of its own, so no level is found.

### All the formation energies

| Defect | Charge | O-rich (eV) | O-poor (eV) | Error bar (eV) |
|---|---|---|---|---|
| Ce vacancy | −2 | 4.76 | 6.38 | 0.29 |
| Ce vacancy | −3 | 5.39 | 7.01 | 0.26 |
| Ce vacancy | −4 | 5.88 | 7.50 | 0.27 |
| Ce interstitial | +4 | 0.65 | −0.97 | 0.48 |
| Ce interstitial | +3 | 1.58 | −0.03 | 0.28 |
| Ce-on-Tl antisite | +3 | −0.04 | −1.25 | 0.22 |
| Ce-on-Zn antisite | +2 | −0.31 | −1.12 | 0.12 |
| Tl vacancy | +1 | 0.63 | 1.03 | 0.11 |
| Tl vacancy | 0 | 1.02 | 1.42 | 0.03 |
| Tl vacancy | −1 | 1.44 | 1.84 | 0.03 |
| Tl interstitial | +1 | −0.03 | −0.43 | 0.15 |
| Tl-on-Ce antisite | −1 | 1.27 | 2.48 | 0.03 |
| Tl-on-Zn antisite | +1 | −0.75 | −0.34 | 0.04 |
| Zn vacancy | 0 | 0.97 | 1.77 | 0.01 |
| Zn vacancy | −1 | 1.59 | 2.40 | 0.07 |
| Zn vacancy | −2 | 2.10 | 2.91 | 0.13 |
| Zn interstitial | +2 | −0.20 | −1.00 | 0.15 |
| Zn-on-Ce antisite | 0 | 1.76 | 2.57 | 0.02 |
| Zn-on-Ce antisite | −1 | 2.33 | 3.13 | 0.08 |
| Zn-on-Ce antisite | −2 | 2.76 | 3.57 | 0.10 |
| Zn-on-Tl antisite | +1 | 0.43 | 0.03 | 0.07 |
| O vacancy | +2 | −0.72 | −1.53 | 0.11 |
| O interstitial | 0 | 0.66 | 1.46 | 0.01 |

These are for a Fermi level at the valence band's top, and each grows by its charge times the Fermi level.

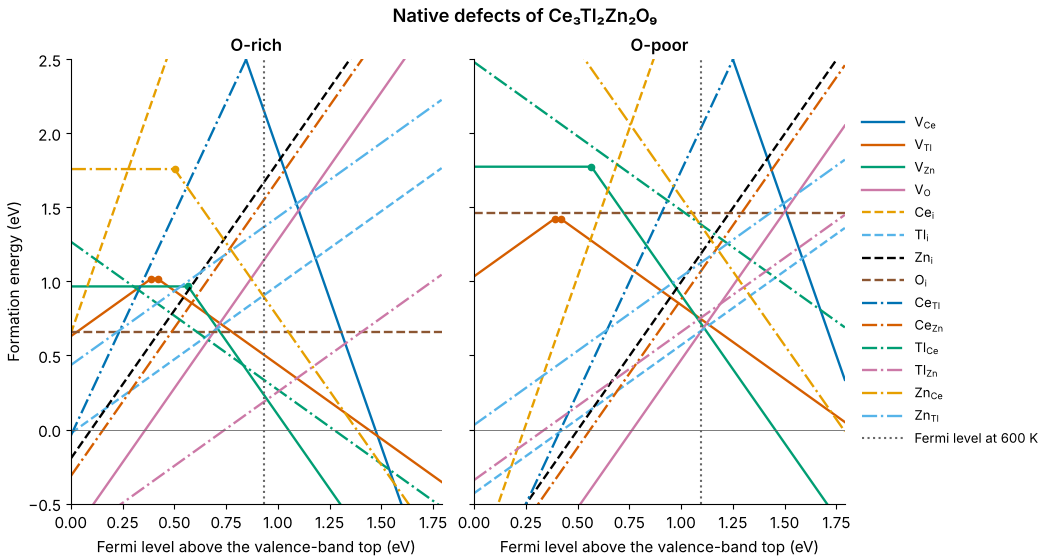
Each defect's formation energy against the Fermi level, in the lowest of the charge states that gave an energy, under O-rich and O-poor conditions. A line's slope is the charge, and a dot is a transition level. Vacancies (V) are solid, interstitials (i) dashed and antisites dash-dotted. The dotted line is the Fermi level at which the undoped crystal is neutral at 600 K. Lines above 2.5 eV or below −0.5 eV are cut off.

| Defect | Transition levels (eV above the valence band's top) |
|---|---|
| Ce vacancy | (−2/−4) at 0.56 ± 0.20 |
| Ce interstitial | (+4/+3) at 0.94 ± 0.54 |
| Ce-on-Tl antisite | +3 throughout, of the charges tried |
| Ce-on-Zn antisite | only +2 is known (no energy for charge +1 and 0) |
| Tl vacancy | (+1/0) at 0.39 ± 0.10; (0/−1) at 0.42 ± 0.03 |
| Tl interstitial | +1 throughout, of the charges tried |
| Tl-on-Ce antisite | −1 throughout, of the charges tried |
| Tl-on-Zn antisite | +1 throughout, of the charges tried |
| Zn vacancy | (0/−2) at 0.57 ± 0.06 |
| Zn interstitial | +2 throughout, of the charges tried |
| Zn-on-Ce antisite | (0/−2) at 0.50 ± 0.05 |
| Zn-on-Tl antisite | +1 throughout, of the charges tried |
| O vacancy | +2 throughout, of the charges tried |
| O interstitial | 0 throughout, of the charges tried |

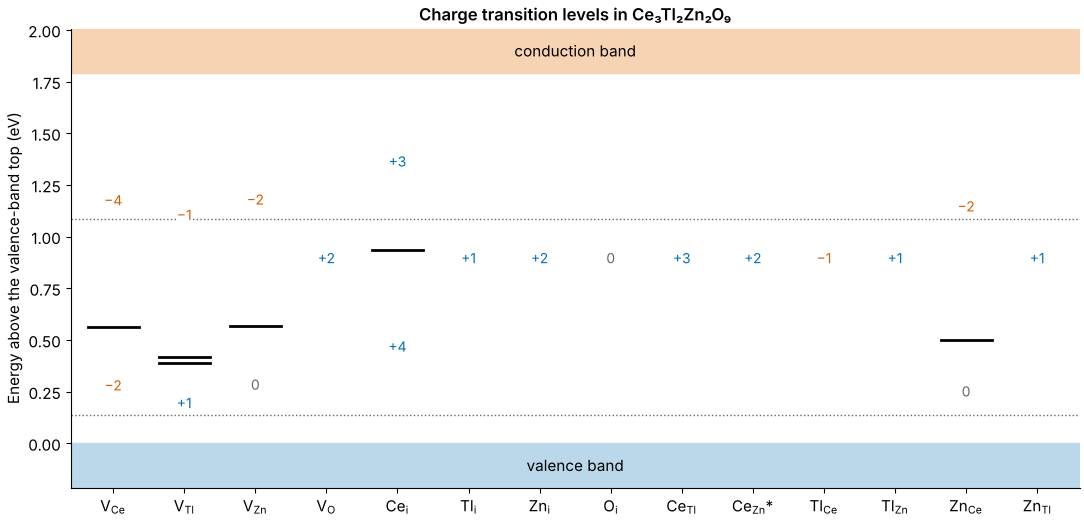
Each defect's transition levels in the gap, as black bars, with the charge that it takes for a Fermi level between them. Only some charges were tried, so a level can be missing, most of all for a dear defect. A defect without a bar keeps one of those charges across the gap, and a range too narrow for a label has none. A star marks one for which some charge gave no energy, so that its levels may be incomplete or misplaced. The band edges are HSE06's, and the dotted lines are those of r²SCAN+rVV10.

### Disorder that keeps the composition

A set of defects that changes neither the composition nor the charge has an energy that depends on no chemical potential or band edge. Its members are far apart, and take the cheapest of their calculated charges that cancel, one for each kind. Where a charge gave no energy, that can force unlikely ones, and the sum is only an upper bound. In its error bar their changes with k add with their signs.

| Set | Defects | Their E_f against the pure elements (eV) | Sum (eV) | For each defect (eV) |
|---|---|---|---|---|
| Tl Frenkel pair | Tl vacancy at −1, Tl interstitial at +1 | (1.75) + (−0.34) | 1.41 ± 0.16 | 0.71 |
| Zn Frenkel pair | Zn vacancy at −2, Zn interstitial at +2 | (4.08) + (−2.18) | 1.90 ± 0.20 | 0.95 |
| Schottky set | 3 × Ce vacancy at −4, 9 × O vacancy at +2, 2 × Tl vacancy at −1, 2 × Zn vacancy at −2 | 3 × (14.67) + 9 × (0.50) + 2 × (1.75) + 2 × (4.08), with 16 atoms returned to the crystal at −2.624 each | 18.22 ± 1.31 | 1.14 |
| Ce–Zn exchange | Ce-on-Zn antisite at +2, Zn-on-Ce antisite at −2 | (−7.12) + (9.56) | 2.45 ± 0.16 | 1.22 |
| Ce Frenkel pair | Ce vacancy at −4, Ce interstitial at +4 | (14.67) + (−8.14) | 6.53 ± 0.55 | 3.27 |

### Equilibrium

A charge state's concentration is its sites per cm³ times exp(−E_f/kT), held below the number of sites, which a defect's charges share, and the Fermi level is where all charges cancel. Different defects don't compete for a site. Only the chosen site and its equivalents are counted. The entropy of vibrations and of spins is left out, as are clusters of defects. Free carriers follow Boltzmann's statistics in one parabolic valley, whose mass comes from the curvatures along x, y and z at the band's very edge. Those are taken from the calculation that relaxed the crystal. In a band this undercounts the states, and so the carriers, if there are several valleys, other bands near the edge, or a heavy direction between the axes. For holes the inverse masses along x, y and z are −0.310, 0.525 and 0.021, so the mass is (1² × 3.23 × 1.90 × 47.62)^(1/3) = 6.64, where the first factor is the edge's degeneracy. For electrons the inverse masses along x, y and z are 0.168, 0.105 and 0.000, of which any under 0.02 in size counts as that, so the mass is (1² × 5.95 × 9.52 × 50.00)^(1/3) = 14.15, where the first factor is the edge's degeneracy. A band then offers 2(2πmkT/h²)^(3/2) states, which at 600 K is 1.2×10²¹ cm⁻³ for holes and 3.8×10²¹ cm⁻³ for electrons. The temperatures are chosen to show the trend, and aren't a recipe for growth. The crystal may not survive the higher ones.

#### O-rich

|  | 450 K | 600 K | 750 K | 900 K | E_f at 600 K (eV) |
|---|---|---|---|---|---|
| Fermi level (eV) | 0.94 | 0.94 | 0.93 | 0.92 |  |
| Tl-on-Zn antisite at +1 (cm⁻³) | 7.0×10¹⁸ | 2.6×10¹⁹ | 5.6×10¹⁹ | 9.3×10¹⁹ | 0.19 |
| Zn vacancy at −2 (cm⁻³) | 3.4×10¹⁸ | 1.2×10¹⁹ | 2.5×10¹⁹ | 4.0×10¹⁹ | 0.23 |
| Tl-on-Ce antisite at −1 (cm⁻³) | 2.1×10¹⁷ | 1.6×10¹⁸ | 5.5×10¹⁸ | 1.2×10¹⁹ | 0.33 |
| Tl vacancy at −1 (cm⁻³) | 2.7×10¹⁵ | 6.2×10¹⁶ | 4.0×10¹⁷ | 1.4×10¹⁸ | 0.50 |
| O interstitial at 0 (cm⁻³) | 4.7×10¹³ | 3.2×10¹⁵ | 4.0×10¹⁶ | 2.2×10¹⁷ | 0.66 |
| Zn vacancy at −1 (cm⁻³) | 5.2×10¹³ | 3.2×10¹⁵ | 3.7×10¹⁶ | 1.9×10¹⁷ | 0.66 |
| Zn-on-Ce antisite at −2 (cm⁻³) | 1.4×10¹¹ | 3.4×10¹³ | 9.3×10¹⁴ | 8.2×10¹⁵ | 0.89 |
| Tl interstitial at +1 (cm⁻³) | 6.2×10¹⁰ | 2.4×10¹³ | 8.7×10¹⁴ | 9.6×10¹⁵ | 0.91 |
| Zn vacancy at 0 (cm⁻³) | 1.6×10¹⁰ | 7.9×10¹² | 3.3×10¹⁴ | 3.9×10¹⁵ | 0.97 |
| Tl vacancy at 0 (cm⁻³) | 4.1×10⁹ | 2.9×10¹² | 1.5×10¹⁴ | 2.0×10¹⁵ | 1.02 |
| O vacancy at +2 (cm⁻³) | 1.2×10⁸ | 2.3×10¹¹ | 2.3×10¹³ | 5.0×10¹⁴ | 1.15 |
| Zn-on-Tl antisite at +1 (cm⁻³) | 4.3×10⁵ | 3.2×10⁹ | 6.9×10¹¹ | 2.5×10¹³ | 1.37 |
| Zn-on-Ce antisite at −1 (cm⁻³) | 3.0×10⁵ | 2.1×10⁹ | 4.3×10¹¹ | 1.5×10¹³ | 1.39 |
| Ce-on-Zn antisite at +2 (cm⁻³) | 3.2×10³ | 8.9×10⁷ | 4.2×10¹⁰ | 2.6×10¹² | 1.56 |
| Free holes (cm⁻³) | 2.4×10¹⁰ | 1.7×10¹³ | 9.5×10¹⁴ | 1.5×10¹⁶ |  |
| Free electrons (cm⁻³) | 7.1×10¹¹ | 2.4×10¹⁴ | 8.7×10¹⁵ | 9.8×10¹⁶ |  |
| Fermi level after cooling to 300 K (eV) | 0.80 | 0.72 | 0.69 | 0.67 |  |
| Free holes after cooling (cm⁻³) | 1.8×10⁷ | 2.9×10⁸ | 1.2×10⁹ | 2.5×10⁹ |  |
| Free electrons after cooling (cm⁻³) | 2.6×10⁴ | 1.6×10³ | 3.8×10² | 1.9×10² |  |

For example, the Tl-on-Zn antisite at +1 has 1.0×10²¹ sites per cm³, and at 600 K it costs 0.189 eV, where kT is 0.0517 eV. That gives 2.6×10¹⁹ cm⁻³.

The neutrality was solved again 300 times, with each formation energy drawn independently from its error bar. The middle 68% of those put the Fermi level at 600 K at 0.89 to 0.98 eV and the Tl-on-Zn antisite at +1 at 1.1×10¹⁹ to 5.7×10¹⁹ cm⁻³, and after cooling gave 3.3×10⁶ to 2.7×10⁹ free holes and 1.8×10² to 1.4×10⁵ free electrons per cm³.

When O-rich, the Tl-on-Zn antisite at +1 fills 2% of the sites equivalent to its own at 600 K, which is beyond the dilute limit, so the figures only show that such disorder is easy.

#### O-poor

|  | 450 K | 600 K | 750 K | 900 K | E_f at 600 K (eV) |
|---|---|---|---|---|---|
| Fermi level (eV) | 1.10 | 1.10 | 1.09 | 1.08 |  |
| O vacancy at +2 (cm⁻³) | 2.7×10¹³ | 2.7×10¹⁵ | 4.5×10¹⁶ | 3.0×10¹⁷ | 0.66 |
| Tl interstitial at +1 (cm⁻³) | 2.9×10¹³ | 2.6×10¹⁵ | 3.8×10¹⁶ | 2.4×10¹⁷ | 0.67 |
| Zn vacancy at −2 (cm⁻³) | 1.5×10¹³ | 1.1×10¹⁵ | 1.3×10¹⁶ | 6.8×10¹⁶ | 0.71 |
| Tl vacancy at −1 (cm⁻³) | 5.7×10¹² | 5.8×10¹⁴ | 9.2×10¹⁵ | 5.7×10¹⁶ | 0.74 |
| Tl-on-Zn antisite at +1 (cm⁻³) | 3.0×10¹² | 4.6×10¹⁴ | 9.7×10¹⁵ | 7.5×10¹⁶ | 0.76 |
| Ce-on-Zn antisite at +2 (cm⁻³) | 7.2×10⁸ | 1.0×10¹² | 8.2×10¹³ | 1.6×10¹⁵ | 1.07 |
| Zn-on-Tl antisite at +1 (cm⁻³) | 2.0×10⁸ | 3.5×10¹¹ | 3.1×10¹³ | 6.2×10¹⁴ | 1.13 |
| Zn interstitial at +2 (cm⁻³) | 3.4×10⁷ | 1.0×10¹¹ | 1.3×10¹³ | 3.5×10¹⁴ | 1.19 |
| Zn vacancy at −1 (cm⁻³) | 3.2×10⁶ | 1.2×10¹⁰ | 1.6×10¹² | 4.3×10¹³ | 1.30 |
| Zn-on-Ce antisite at −2 (cm⁻³) | 6.0×10⁵ | 3.0×10⁹ | 4.8×10¹¹ | 1.4×10¹³ | 1.37 |
| Tl-on-Ce antisite at −1 (cm⁻³) | 4.0×10⁵ | 2.5×10⁹ | 4.7×10¹¹ | 1.5×10¹³ | 1.38 |
| Tl vacancy at 0 (cm⁻³) | 1.2×10⁵ | 1.2×10⁹ | 2.8×10¹¹ | 1.1×10¹³ | 1.42 |
| O interstitial at 0 (cm⁻³) | 4.2×10⁴ | 5.2×10⁸ | 1.5×10¹¹ | 6.5×10¹² | 1.46 |
| Zn vacancy at 0 (cm⁻³) | 1.4×10¹ | 1.3×10⁶ | 1.2×10⁹ | 1.2×10¹¹ | 1.77 |
| Free holes (cm⁻³) | 3.4×10⁸ | 7.3×10¹¹ | 8.1×10¹³ | 2.0×10¹⁵ |  |
| Free electrons (cm⁻³) | 5.0×10¹³ | 5.7×10¹⁵ | 1.0×10¹⁷ | 7.3×10¹⁷ |  |
| Fermi level after cooling to 300 K (eV) | 1.35 | 1.47 | 1.55 | 1.60 |  |
| Free holes after cooling (cm⁻³) | under 1 | under 1 | under 1 | under 1 |  |
| Free electrons after cooling (cm⁻³) | 5.0×10¹³ | 5.7×10¹⁵ | 1.0×10¹⁷ | 7.3×10¹⁷ |  |

For example, the O vacancy at +2 has 1.0×10²¹ sites per cm³, and at 600 K it costs 0.665 eV, where kT is 0.0517 eV. That gives 2.7×10¹⁵ cm⁻³.

The neutrality was solved again 300 times, with each formation energy drawn independently from its error bar. The middle 68% of those put the Fermi level at 600 K at 1.07 to 1.14 eV and the O vacancy at +2 at 2.5×10¹⁴ to 8.8×10¹⁵ cm⁻³, and after cooling gave under 1 free holes and 3.6×10¹⁵ to 1.4×10¹⁶ free electrons per cm³.

In cooling, each kind of defect keeps the number that it had when hot, and only its charge changes.

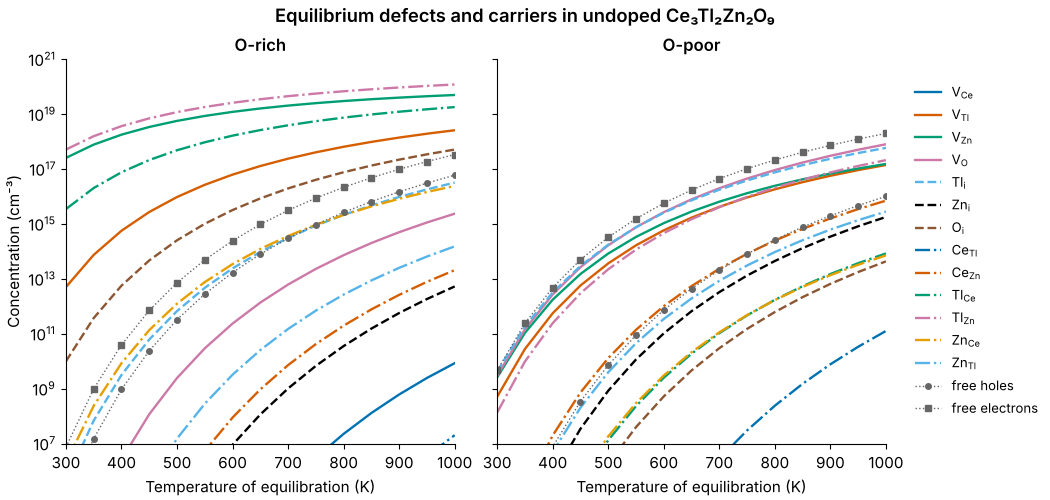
The concentrations of defects, summed over their charge states, and of carriers, if the crystal reaches equilibrium at each temperature. The formation energies and chemical potentials are those at 0 K. Two defects that compensate each other have nearly the same curve, so one can hide the other. What stays below the axis is left out.

### Limits on doping

Doping moves the Fermi level towards a band, which makes the defects of opposite sign cheaper, and it stops where one of them costs nothing. Each limit is taken at the point of the chemical potentials' region that favours it most, which a linear programme finds, and which can lie between corners. For p-type doping that is Δμ = −8.02 eV for Ce, −0.12 eV for Tl, −1.60 eV for Zn and −1.61 eV for O. For n-type doping that is Δμ = −7.17 eV for Ce, 0.10 eV for Tl, −1.17 eV for Zn and −2.03 eV for O. Even under the best conditions for p-type doping, the O vacancy at +2 (tied with the Tl-on-Zn antisite at +1) costs nothing once the Fermi level falls to 0.55 eV, which is 0.55 eV short of the valence band. Even under the best conditions for n-type doping, the Zn vacancy at −2 costs nothing once the Fermi level rises to 1.45 eV, which is 0.34 eV short of the conduction band. This says nothing of whether a suitable dopant exists.

### Limits

The supercell has 128 atoms, and no larger one was tried. Each kind was calculated on one site, from one start for each charge, except for the few that were started again, where the lowest corrected formation energy counts. Clusters and impurities are left out, so the commonest defect is only that among defects of single atoms. The diagrams, the sets and the equilibrium lack the Ce-on-Zn antisite at +1 and Ce-on-Zn antisite at 0, for which no run reached a usable energy. In 5 of the states that count the energy had nearly stopped falling, but a force of over 0.1 eV/Å was left. The error bars cover the k-points, the charge correction and the unfinished relaxation, and leave out the cell's size, the functional and any lower minimum that no start found. The two functionals put the valence and conduction edges 0.13 and 0.70 eV apart. A level's distance from an edge depends on the functional by at least that much, and by more for any that gives a wider gap than HSE06. A level outside the semilocal gap is in the gap only by that shift, and may really be shallow. Charges beyond those listed weren't tried. Semilocal DFT tends to bind holes too weakly. Self-trapping wasn't tried.

Further known sources of error: the PAW files or their frozen cores.

## Dopants and hydrogen in polymorph S1 of Ce₃Tl₂Zn₂O₉

### The set-up

A dopant is useful if it takes a site as an ion of another charge, and leaves its spare electron or hole in a band. For each of the crystal's ions, the ion of one charge more or less that is nearest to it in tabulated radius, from a list of common dopants, was tried where one was near enough. Hydrogen, which gets into most crystals, was put between the sites.

The supercell of 128 atoms, the settings of VASP's r²SCAN+rVV10, the formation energy and the crystal's chemical potentials are those of the native point defects. There the perfect cell's energy was −2460.9688 eV, and HSE06's band edges gave E_v = 4.198 eV and a gap of 1.79 eV.

### The dopants' chemical potentials

Each dopant is as rich as it can be without forming its pure element, or one of a few of its binaries with the crystal's elements. Unlike the crystal's own competing phases, these keep their calculated energies. Its other compounds weren't calculated, and any that form first would raise its formation energy, so these values favour dissolving it. The transition levels don't depend on that. A substitute was tried ionised and neutral, and with one more carrier if the neutral one kept its first, since two carriers together can be cheaper than one.

VASP's last line for each pure dopant is this, with the cell that it's for.

```
Sc2     1 F= -.22176617E+02 E0= -.22167496E+02  d E =-.182422E-01
Li1     1 F= -.23164474E+01 E0= -.23148490E+01  d E =-.319677E-02
Y2      1 F= -.40089948E+02 E0= -.40082093E+02  d E =-.157094E-01
N8      1 F= -.71353963E+02 E0= -.71353963E+02  d E =-.110970E-37
F4      1 F= -.11426469E+02 E0= -.11426469E+02  d E =-.148604E-58
Ba2     1 F= -.52395586E+02 E0= -.52390781E+02  d E =-.961062E-02
H2      1 F= -.68199768E+01 E0= -.68199768E+01  d E =-.303716E-40
```

So for each atom they have −11.0837 eV for Sc, −2.3148 eV for Li, −20.0410 eV for Y, −8.9192 eV for N, −2.8566 eV for F, −26.1954 eV for Ba and −3.4100 eV for H.

For the binaries it printed these.

```
Sc4O6       1 F= -.11761261E+03 E0= -.11761261E+03  d E =-.346371E-43
Li2O1       1 F= -.16435675E+02 E0= -.16435675E+02  d E =-.210777E-18
Li4O4       1 F= -.44905064E+02 E0= -.44905064E+02  d E =-.386056E-12
Li2O4       1 F= -.33606047E+02 E0= -.33596628E+02  d E =-.188379E-01
Y6O9        1 F= -.23092909E+03 E0= -.23092909E+03  d E =-.325435E-27
Ce3N4       1 F= -.13917461E+03 E0= -.13917461E+03  d E =-.145685E-19
Ce1N1       1 F= -.43106965E+02 E0= -.43102014E+02  d E =-.990191E-02  mag=     0.6563
Zn6N4       1 F= -.87698513E+02 E0= -.87698214E+02  d E =-.598784E-03
Tl2F2       1 F= -.11882166E+03 E0= -.11882166E+03  d E =-.454561E-11
F12Tl4      1 F= -.27775255E+03 E0= -.27775255E+03  d E =-.247766E-13
Zn2F4       1 F= -.44007214E+02 E0= -.44007214E+02  d E =-.699094E-46
Ba1O1       1 F= -.37453934E+02 E0= -.37453934E+02  d E =-.368773E-23
Ba1O2       1 F= -.43996353E+02 E0= -.43996353E+02  d E =-.611384E-14
H8O4        1 F= -.62948290E+02 E0= -.62948290E+02  d E =-.252771E-42
```

A binary D_m X_n with a formation energy ΔH from the pure elements allows at most Δμ(D) = (ΔH − n Δμ(X))/m.

| Binary | ΔH (eV for its formula) | Most Δμ of the dopant, O-rich (eV) | Most Δμ of the dopant, O-poor (eV) |
|---|---|---|---|
| Sc₂O₃ | −19.61 | −7.97 | −6.75 |
| Li₂O | −6.13 | −2.45 | −2.05 |
| LiO | −3.24 | −2.01 | −1.20 |
| LiO₂ | −3.13 | −0.68 | 0.94 |
| Y₂O₃ | −19.87 | −8.09 | −6.88 |
| Ce₃N₄ | −11.70 | 3.66 | 2.45 |
| CeN | −3.59 | 5.20 | 3.58 |
| Zn₃N₂ | −0.32 | 2.81 | 1.60 |
| TlF | −3.74 | −3.43 | −3.83 |
| TlF₃ | −8.05 | −2.58 | −2.72 |
| ZnF₂ | −7.73 | −2.87 | −3.28 |
| BaO | −5.58 | −4.36 | −3.55 |
| BaO₂ | −6.45 | −4.00 | −2.38 |
| H₂O | −3.24 | −1.01 | −0.60 |

The lowest limit counts, and the pure element's is 0.

| Dopant | Δμ, O-rich (eV) | Δμ, O-poor (eV) |
|---|---|---|
| Sc | −7.97, by Sc₂O₃ | −6.75, by Sc₂O₃ |
| Li | −2.45, by Li₂O | −2.05, by Li₂O |
| Y | −8.09, by Y₂O₃ | −6.88, by Y₂O₃ |
| N | 0.00, by N | 0.00, by N |
| F | −3.43, by TlF | −3.83, by TlF |
| Ba | −4.36, by BaO | −3.55, by BaO |
| H | −1.01, by H₂O | −0.60, by H₂O |

### Choosing each dopant's site

Each was first relaxed on every distinct site, neutral, in the potential PET-OMat, which returned these energies in eV. A star marks a relaxation that hadn't ended. An element's distinct sites are numbered, and so are the voids between the atoms, the widest first.

| Dopant | Sites |
|---|---|
| Sc-on-Zn substitute | Zn1 −860.519; Zn2 −861.168; Zn3 −861.198; Zn4 −861.024; Zn5 −860.658; Zn6 −861.202; Zn7 −860.751; Zn8 −860.670 |
| Li-on-Zn substitute | Zn1 −852.116; Zn2 −851.865; Zn3 −851.954; Zn4 −851.904; Zn5 −851.898; Zn6 −851.885; Zn7 −851.637; Zn8 −851.781 |
| Y-on-Ce substitute | Ce1 −850.236; Ce2 −850.231; Ce3 −850.202; Ce4 −850.156; Ce5 −850.198; Ce6 −850.252; Ce7 −850.248; Ce8 −850.247; Ce9 −850.209; Ce10 −850.198; Ce11 −850.237; Ce12 −850.253 |
| N-on-O substitute | O1 −849.911; O2 −849.322; O3 −849.909; O4 −849.538; O5 −849.826; O6 −849.553; O7 −849.503; O8 −849.432; O9 −849.433; O10 −849.408; O11 −849.390; O12 −849.388; O13 −849.318; O14 −849.445; O15 −849.443; O16 −849.407; O17 −849.345; O18 −849.926; O19 −849.322; O20 −849.450; O21 −849.476; O22 −849.307; O23 −849.569; O24 −849.217; O25 −849.941; O26 −849.335; O27 −849.442; O28 −849.382; O29 −849.426; O30 −849.343; O31 −849.450; O32 −849.388; O33 −849.433; O34 −849.385; O35 −849.508; O36 −849.917 |
| F-on-O substitute | O1 −849.064; O2 −849.234; O3 −848.962; O4 −849.135; O5 −848.963; O6 −849.079; O7 −849.217; O8 −849.159; O9 −848.875; O10 −848.817; O11 −848.887; O12 −848.943; O13 −849.232; O14 −848.784; O15 −848.896; O16 −848.812; O17 −848.935; O18 −849.030; O19 −849.164; O20 −849.252; O21 −849.185; O22 −849.213; O23 −849.169; O24 −849.212; O25 −848.952; O26 −849.193; O27 −848.788; O28 −849.037; O29 −848.809; O30 −848.984; O31 −848.767; O32 −848.979; O33 −848.734; O34 −849.066; O35 −849.095; O36 −849.085 |
| Ba-on-Tl substitute | Tl1 −853.871; Tl2 −853.155; Tl3 −853.603; Tl4 −853.890; Tl5 −854.013; Tl6 −854.025; Tl7 −853.805; Tl8 −853.620 |
| H interstitial | void 1 −852.629; void 2 −852.681*; void 3 −852.857; void 4 −852.639*; void 5 −852.732*; void 6 −852.951; void 7 −852.867; void 8 −852.410 |

Together these 116 relaxations took 4 min of wall time on 60 CPU cores.

### The dopants, one by one

Each cell's orbitals, correction and error bar are found as for the native defects.

#### The Sc-on-Zn substitute, on site Zn6

##### Charge +1

VASP printed this energy after each step of the relaxation, in eV, and then these last iterations.

```
   1 F= -.24732191E+04 E0= -.24732191E+04  d E =-.574998E-30
   1 F= -.24735476E+04 E0= -.24735476E+04  d E =-.247355E+04
   2 F= -.24737567E+04 E0= -.24737567E+04  d E =-.247376E+04
   3 F= -.24738381E+04 E0= -.24738381E+04  d E =-.247384E+04
   4 F= -.24739757E+04 E0= -.24739757E+04  d E =-.247398E+04
   5 F= -.24739657E+04 E0= -.24739657E+04  d E =-.247397E+04
   6 F= -.24740859E+04 E0= -.24740859E+04  d E =-.247409E+04
   7 F= -.24741164E+04 E0= -.24741164E+04  d E =-.247412E+04
   8 F= -.24741347E+04 E0= -.24741347E+04  d E =-.247413E+04
   9 F= -.24741584E+04 E0= -.24741584E+04  d E =-.247416E+04
  10 F= -.24741676E+04 E0= -.24741676E+04  d E =-.247417E+04
  11 F= -.24741841E+04 E0= -.24741841E+04  d E =-.247418E+04
  12 F= -.24742069E+04 E0= -.24742069E+04  d E =-.247421E+04
  13 F= -.24742077E+04 E0= -.24742077E+04  d E =-.247421E+04
  14 F= -.24742364E+04 E0= -.24742364E+04  d E =-.247424E+04
  15 F= -.24742515E+04 E0= -.24742515E+04  d E =-.247425E+04
  16 F= -.24742599E+04 E0= -.24742599E+04  d E =-.247426E+04
  17 F= -.24742695E+04 E0= -.24742695E+04  d E =-.247427E+04
  18 F= -.24742746E+04 E0= -.24742746E+04  d E =-.247427E+04
  19 F= -.24742775E+04 E0= -.24742775E+04  d E =-.247428E+04
  20 F= -.24742807E+04 E0= -.24742807E+04  d E =-.247428E+04
  21 F= -.24742827E+04 E0= -.24742827E+04  d E =-.247428E+04
  22 F= -.24742862E+04 E0= -.24742862E+04  d E =-.247429E+04
  23 F= -.24742918E+04 E0= -.24742918E+04  d E =-.247429E+04
  24 F= -.24742976E+04 E0= -.24742976E+04  d E =-.247430E+04
  25 F= -.24742995E+04 E0= -.24742995E+04  d E =-.247430E+04
  26 F= -.24743111E+04 E0= -.24743111E+04  d E =-.247431E+04
  27 F= -.24743152E+04 E0= -.24743152E+04  d E =-.247432E+04
  28 F= -.24743183E+04 E0= -.24743183E+04  d E =-.247432E+04
  29 F= -.24743204E+04 E0= -.24743204E+04  d E =-.247432E+04
   1 F= -.24743216E+04 E0= -.24743216E+04  d E =-.611710E-12

       N       E                     dE             d eps       ncg     rms          rms(c)
...
DAV:   7    -0.247432399343E+04    0.65654E-02   -0.36320E-02  1728   0.445E-01    0.488E-01
DAV:   8    -0.247432309399E+04    0.89944E-03   -0.26397E-02  1896   0.367E-01    0.333E-01
DAV:   9    -0.247432223859E+04    0.85540E-03   -0.70172E-03  1296   0.243E-01    0.231E-01
DAV:  10    -0.247432193129E+04    0.30730E-03   -0.81524E-03  1448   0.199E-01    0.207E-01
DAV:  11    -0.247432173689E+04    0.19439E-03   -0.27281E-03  1240   0.151E-01    0.155E-01
DAV:  12    -0.247432164102E+04    0.95872E-04   -0.15993E-03   968   0.105E-01
   1 F= -.24743216E+04 E0= -.24743216E+04  d E =-.611710E-12

  free  energy   TOTEN  =     -2474.32164102 eV
  energy  without entropy=    -2474.32164102  energy(sigma->0) =    -2474.32164102
```

At this charge every ion could keep its nominal one. It started from the perfect crystal's positions, slightly shaken. In 31 steps F fell by 1.10 eV, E0 ended at −2474.3216 eV, and the largest force ended at 0.045 eV/Å. Its electrons are even in number, and this run had no unpaired spins.

Its atoms are O 1 to 72, Sc 73, Zn 74 to 88, Ce 89 to 112 and Tl 113 to 128. These are the relaxed atoms nearest to the defect, and any others that moved far.

| Atom | From the defect (Å) | Offset x, y, z (Å) | Moved (Å) |
|---|---|---|---|
| Sc73 (the defect's) | 0.00 | 0.00 0.00 0.00 | 0.27 |
| O60 | 2.02 | −1.75 −0.13 1.00 | 0.08 |
| O25 | 2.02 | −0.53 0.54 −1.87 | 0.26 |
| O23 | 2.07 | 1.90 −0.06 0.82 | 0.11 |
| O4 | 2.08 | 0.07 −1.99 0.61 | 0.18 |
| O7 | 2.12 | −0.07 1.97 0.77 | 1.00 |
| Zn78 | 3.26 | −1.55 2.13 −1.93 | 0.64 |
| Tl116 | 3.31 | 1.78 1.74 −2.18 | 0.14 |
| Ce112 | 3.39 | −1.81 1.72 2.29 | 0.07 |
| Ce109 | 3.48 | −1.79 −2.08 2.14 | 0.11 |
| Ce91 | 3.49 | 2.06 1.84 2.14 | 0.10 |
| Ce94 | 3.57 | 2.10 −2.03 2.06 | 0.01 |
| Zn74 | 3.72 | 0.26 3.71 −0.11 | 0.28 |
| Tl126 | 3.78 | −3.72 −0.11 −0.61 | 0.07 |
| O43 | 4.88 | −1.31 −4.66 0.61 | 0.69 |
| O40 | 5.47 | −0.51 5.44 0.32 | 0.62 |

VASP's levels round the last filled one were these, in eV.

```
 k-point     1 :       0.2300   -0.2300    0.2080
  band No.  band energies     occupation
    554       3.8120      2.00000
    555       3.9103      2.00000
    556       3.9971      2.00000
    557       4.1283      2.00000
    558       4.2069      2.00000
    559       4.2817      2.00000
    560       5.3515      0.00000
    561       5.3712      0.00000
    562       5.3888      0.00000
    563       5.3965      0.00000
    564       5.4041      0.00000
    565       5.4075      0.00000
```

The mean potential at the atoms differs from the perfect cell's so that −0.030 eV is added to each, and the perfect cell's highest filled level, 4.232 eV, is taken away. The shares are from VASP's projections on the atoms.

| Band | Level (eV) | Filling | Atoms spanned | Largest shares |
|---|---|---|---|---|
| 559 | 0.02 | 1.00 | 14.3 | Tl125 16%, O37 14%, O61 9% |
| 560 | 1.09 | 0.00 | 10 | Ce107 20%, Ce90 12%, Ce102 11% |

VASP's potentials at the atoms were these, in eV.

```
       1 -73.3058       2 -73.2968       3 -73.5969       4 -73.4117       5 -73.2538
       6 -73.3294       7 -73.5110       8 -73.3426       9 -73.5904      10 -73.6429
      11 -73.4633      12 -73.5091      13 -73.1896      14 -73.6589      15 -73.6027
      16 -73.6028      17 -73.4100      18 -73.4570      19 -73.2135      20 -73.1978
      21 -73.3724      22 -73.3375      23 -73.2929      24 -73.4164      25 -73.4305
      26 -73.3253      27 -73.5845      28 -73.4925      29 -73.5667      30 -73.3464
      31 -73.6456      32 -73.4956      33 -73.6408      34 -73.3555      35 -73.4016
      36 -73.1544      37 -73.1544      38 -73.3271      39 -73.5233      40 -73.4378
      41 -73.4843      42 -73.4715      43 -73.2594      44 -73.3772      45 -73.4981
      46 -73.5342      47 -73.5347      48 -73.5357      49 -73.2391      50 -73.6413
      51 -73.5652      52 -73.5658      53 -73.3899      54 -73.3345      55 -73.2256
      56 -73.2008      57 -73.3799      58 -73.5031      59 -73.3673      60 -73.5230
      61 -73.3037      62 -73.3147      63 -73.6997      64 -73.4540      65 -73.6171
      66 -73.3519      67 -73.6640      68 -73.5250      69 -73.6472      70 -73.5072
      71 -73.3990      72 -73.1873      73 -49.1419      74 -38.3925      75 -38.2081
      76 -38.4236      77 -38.2197      78 -39.0111      79 -37.9969      80 -38.4033
      81 -38.2911      82 -38.4133      83 -38.3443      84 -38.1860      85 -38.4898
      86 -38.4388      87 -37.9886      88 -38.2717      89 -85.2464      90 -85.3466
      91 -85.1599      92 -84.9049      93 -85.0643      94 -85.3750      95 -85.2915
      96 -85.2549      97 -85.1097      98 -85.2051      99 -85.1273     100 -84.8573
     101 -85.3345     102 -85.3373     103 -85.2463     104 -84.9283     105 -85.0443
     106 -85.2985     107 -85.3614     108 -85.2873     109 -85.1523     110 -85.2299
     111 -85.0942     112 -85.0417     113 -89.5968     114 -90.0742     115 -89.8992
     116 -89.8006     117 -89.5118     118 -89.4411     119 -90.0090     120 -89.7920
     121 -89.5428     122 -90.1058     123 -89.8931     124 -89.6016     125 -89.4343
     126 -89.5514     127 -89.7568     128 -89.9026
```

The point-charge model gives +0.060 eV for the images. Beyond 5.49 Å the 86 far atoms' potentials differ from the model's by −0.024 V, with a scatter of 0.056 V. So E_corr = 0.060 − (+1)(−0.024) = +0.083 eV.

E_defect − E_perfect = −2474.3216 − (−2460.9688) = −13.353 eV.

With the second sampling of k the same atoms gave this.

```
   1 F= -.24742647E+04 E0= -.24742647E+04  d E =-.788823E-53
```

There the difference is −2474.2647 − (−2460.9012) = −13.364 eV. The error bar is √(0.011² + 0.056² + 0.001²), which is rounded to 0.06 eV.

Against the pure elements, with E_F = 0, E_f = −13.353 + (0.083) + (−8.562) − (−11.084) + (+1)(4.198) = −6.55 ± 0.06 eV. It becomes −6.55 + (−1.98) − (−7.97) = −0.57 eV when O-rich and −6.55 + (−1.17) − (−6.75) = −0.97 eV when O-poor.

##### Charge 0

VASP printed this energy after each step of the relaxation, in eV, and then these last iterations.

```
   1 F= -.24679552E+04 E0= -.24679534E+04  d E =-.356254E-02  mag=     1.0000
   1 F= -.24687012E+04 E0= -.24686996E+04  d E =-.331317E-02  mag=     1.0000
   1 F= -.24688170E+04 E0= -.24688150E+04  d E =-.400070E-02  mag=     1.0000
   1 F= -.24688864E+04 E0= -.24688840E+04  d E =-.487891E-02  mag=     1.0000
   1 F= -.24688859E+04 E0= -.24688838E+04  d E =-.419431E-02  mag=    -1.0000
   1 F= -.24688513E+04 E0= -.24688494E+04  d E =-.246885E+04  mag=    -1.0000
   2 F= -.24688938E+04 E0= -.24688917E+04  d E =-.246889E+04  mag=    -1.0000
   3 F= -.24688864E+04 E0= -.24688844E+04  d E =-.246889E+04  mag=    -1.0000
   4 F= -.24689081E+04 E0= -.24689060E+04  d E =-.246891E+04  mag=    -1.0000
   5 F= -.24689020E+04 E0= -.24688998E+04  d E =-.246890E+04  mag=    -1.0000
   6 F= -.24688809E+04 E0= -.24688786E+04  d E =-.246888E+04  mag=    -1.0000
   7 F= -.24686036E+04 E0= -.24686013E+04  d E =-.246860E+04  mag=    -1.0000
   8 F= -.24688937E+04 E0= -.24688917E+04  d E =-.246889E+04  mag=    -1.0000
   9 F= -.24688679E+04 E0= -.24688660E+04  d E =-.246887E+04  mag=    -1.0000
  10 F= -.24689217E+04 E0= -.24689198E+04  d E =-.246892E+04  mag=    -1.0000
  11 F= -.24688788E+04 E0= -.24688773E+04  d E =-.246888E+04  mag=    -1.0000
  12 F= -.24689341E+04 E0= -.24689324E+04  d E =-.246893E+04  mag=    -1.0000
  13 F= -.24689109E+04 E0= -.24689092E+04  d E =-.246891E+04  mag=    -1.0000
  14 F= -.24689420E+04 E0= -.24689403E+04  d E =-.246894E+04  mag=    -1.0000
  15 F= -.24688899E+04 E0= -.24688888E+04  d E =-.246889E+04  mag=    -1.0000
  16 F= -.24689452E+04 E0= -.24689439E+04  d E =-.246895E+04  mag=    -1.0000
  17 F= -.24689042E+04 E0= -.24689033E+04  d E =-.246890E+04  mag=    -1.0000
  18 F= -.24689341E+04 E0= -.24689331E+04  d E =-.246893E+04  mag=    -1.0000
  19 F= -.24689066E+04 E0= -.24689055E+04  d E =-.246891E+04  mag=    -1.0000
  20 F= -.24689239E+04 E0= -.24689229E+04  d E =-.246892E+04  mag=    -1.0000
  21 F= -.24689210E+04 E0= -.24689202E+04  d E =-.246892E+04  mag=    -1.0000
   1 F= -.24689247E+04 E0= -.24689240E+04  d E =-.154641E-02  mag=    -1.0000
   1 F= -.24689552E+04 E0= -.24689540E+04  d E =-.244495E-02  mag=    -1.0000

       N       E                     dE             d eps       ncg     rms          rms(c)
DAV:   1    -0.246895723145E+04   -0.24690E+04   -0.42203E-02  2475   0.260E-01    0.141E+00
DAV:   2    -0.246895520331E+04    0.20281E-02   -0.10601E-02  1380   0.147E-01    0.642E-01
DAV:   3    -0.246895518655E+04    0.16755E-04   -0.15195E-03  1350   0.905E-02
   1 F= -.24689552E+04 E0= -.24689540E+04  d E =-.244495E-02  mag=    -1.0000

  free  energy   TOTEN  =     -2468.95518655 eV
  energy  without entropy=    -2468.95274160  energy(sigma->0) =    -2468.95396408
```

It started from PET-OMat's structure, with the bonds round one or two ions bent to hold the extra charge, slightly shaken. In 28 steps F fell by 1.00 eV, E0 ended at −2468.9540 eV, and the largest force ended at 0.245 eV/Å. The cell's moment is −1.00 μB.

Its atoms are O 1 to 72, Sc 73, Zn 74 to 88, Ce 89 to 112 and Tl 113 to 128. These are the relaxed atoms nearest to the defect, and any others that moved far or hold much spin, with the moments that VASP found in their spheres.

| Atom | From the defect (Å) | Offset x, y, z (Å) | Moved (Å) | Moment (μB) |
|---|---|---|---|---|
| Sc73 (the defect's) | 0.00 | 0.00 0.00 0.00 | 0.27 | 0.00 |
| O60 | 2.01 | −1.75 −0.11 1.00 | 0.09 | 0.00 |
| O25 | 2.02 | −0.49 0.54 −1.88 | 0.25 | 0.00 |
| O23 | 2.06 | 1.90 −0.05 0.80 | 0.09 | 0.01 |
| O4 | 2.07 | 0.03 −1.99 0.56 | 0.16 | 0.00 |
| O7 | 2.13 | −0.08 1.99 0.76 | 0.97 | 0.00 |
| Zn78 | 3.24 | −1.52 2.13 −1.91 | 0.62 | 0.00 |
| Tl116 | 3.32 | 1.82 1.75 −2.16 | 0.12 | 0.00 |
| Ce112 | 3.39 | −1.80 1.73 2.28 | 0.06 | −0.01 |
| Ce109 | 3.47 | −1.78 −2.06 2.14 | 0.08 | −0.02 |
| Ce91 | 3.49 | 2.06 1.84 2.14 | 0.12 | −0.01 |
| Ce94 | 3.59 | 2.11 −2.05 2.05 | 0.02 | −0.23 |
| Zn74 | 3.74 | 0.27 3.73 −0.10 | 0.27 | 0.00 |
| Tl119 | 3.74 | −1.89 −2.39 −2.18 | 0.15 | 0.00 |
| O43 | 4.94 | −1.23 −4.75 0.58 | 0.59 | 0.00 |
| O40 | 5.49 | −0.50 5.45 0.29 | 0.65 | 0.00 |
| Ce90 | 6.10 | 0.19 3.82 4.75 | 0.01 | −0.10 |
| Ce106 | 6.28 | −5.55 −2.05 2.10 | 0.07 | −0.10 |
| Ce107 | 7.17 | −3.71 3.80 4.81 | 0.02 | −0.21 |

VASP's levels round the last filled one were these, in eV.

```
 spin component 1
 k-point     1 :       0.2300   -0.2300    0.2080
  band No.  band energies     occupation
    554       3.8051      1.00000
    555       3.8997      1.00000
    556       3.9923      1.00000
    557       4.1154      1.00000
    558       4.1924      1.00000
    559       4.2688      1.00000
    560       5.5431      0.00000
    561       5.5573      0.00000
    562       5.5611      0.00000
    563       5.5679      0.00000
    564       5.5854      0.00000
    565       5.5937      0.00000
 spin component 2
 k-point     1 :       0.2300   -0.2300    0.2080
  band No.  band energies     occupation
    555       3.8998      1.00000
    556       3.9923      1.00000
    557       4.1155      1.00000
    558       4.1924      1.00000
    559       4.2690      1.00000
    560       5.3687      0.96025
    561       5.4184      0.03890
    562       5.4379      0.00085
    563       5.4730      0.00000
    564       5.4965      0.00000
    565       5.5065      0.00000
    566       5.5156      0.00000
```

The mean potential at the atoms differs from the perfect cell's so that −0.064 eV is added to each, and the perfect cell's highest filled level, 4.232 eV, is taken away. The shares are from VASP's projections on the atoms.

| Spin | Band | Level (eV) | Filling | Atoms spanned | Largest shares |
|---|---|---|---|---|---|
| up | 559 | −0.03 | 1.00 | 14.6 | Tl125 15%, O37 14%, O61 9% |
| up | 560 | 1.25 | 0.00 | 12.4 | Ce101 16%, Ce89 13%, Ce97 9% |
| down | 560 | 1.07 | 0.96 | 8.6 | Ce94 20%, Ce107 20%, Ce90 9% |
| down | 561 | 1.12 | 0.04 | 5.4 | Ce94 29%, Ce106 27%, Ce108 11% |

The orbital that holds the electron, or part of it, spans 8.6 atoms and lies near the conduction band's edge, so the electron has gone to the band. From this start the defect doesn't localise that carrier, so this isn't counted as a charge state of its own. The carrier is taken as free, which leaves out any weaker binding.

##### Its transition levels

Only charge +1 counts as a state of its own, so no level is found.

#### The Li-on-Zn substitute, on site Zn1

##### Charge 0

VASP printed this energy after each step of the relaxation, in eV, and then these last iterations.

```
   1 F= -.24543436E+04 E0= -.24543389E+04  d E =-.925145E-02  mag=     1.0000
   1 F= -.24545517E+04 E0= -.24545471E+04  d E =-.245455E+04  mag=     1.0000
   2 F= -.24546023E+04 E0= -.24545979E+04  d E =-.245460E+04  mag=     1.0000
   3 F= -.24546459E+04 E0= -.24546423E+04  d E =-.245465E+04  mag=     1.0000
   4 F= -.24546779E+04 E0= -.24546746E+04  d E =-.245468E+04  mag=     1.0000
   5 F= -.24546881E+04 E0= -.24546857E+04  d E =-.245469E+04  mag=     1.0000
   6 F= -.24546907E+04 E0= -.24546886E+04  d E =-.245469E+04  mag=     1.0000
   7 F= -.24546993E+04 E0= -.24546972E+04  d E =-.245470E+04  mag=     1.0000
   8 F= -.24547047E+04 E0= -.24547041E+04  d E =-.245470E+04  mag=     1.0000
   9 F= -.24547234E+04 E0= -.24547234E+04  d E =-.245472E+04  mag=     1.0000
  10 F= -.24547363E+04 E0= -.24547363E+04  d E =-.245474E+04  mag=     1.0000
  11 F= -.24547478E+04 E0= -.24547478E+04  d E =-.245475E+04  mag=     1.0000
  12 F= -.24547570E+04 E0= -.24547570E+04  d E =-.245476E+04  mag=     1.0000
  13 F= -.24547648E+04 E0= -.24547648E+04  d E =-.245476E+04  mag=     1.0000
  14 F= -.24547716E+04 E0= -.24547716E+04  d E =-.245477E+04  mag=     1.0000
  15 F= -.24547226E+04 E0= -.24547226E+04  d E =-.245472E+04  mag=     1.0000
  16 F= -.24547808E+04 E0= -.24547808E+04  d E =-.245478E+04  mag=     1.0000
  17 F= -.24547816E+04 E0= -.24547816E+04  d E =-.245478E+04  mag=     1.0000
  18 F= -.24547929E+04 E0= -.24547929E+04  d E =-.245479E+04  mag=     1.0000
  19 F= -.24547987E+04 E0= -.24547987E+04  d E =-.245480E+04  mag=     1.0000
  20 F= -.24547937E+04 E0= -.24547937E+04  d E =-.245479E+04  mag=     1.0000
  21 F= -.24548098E+04 E0= -.24548098E+04  d E =-.245481E+04  mag=     1.0000
  22 F= -.24547612E+04 E0= -.24547612E+04  d E =-.245476E+04  mag=     1.0000
  23 F= -.24548193E+04 E0= -.24548193E+04  d E =-.245482E+04  mag=     1.0000
  24 F= -.24548118E+04 E0= -.24548118E+04  d E =-.245481E+04  mag=     1.0000
  25 F= -.24548285E+04 E0= -.24548285E+04  d E =-.245483E+04  mag=     1.0000
  26 F= -.24548283E+04 E0= -.24548283E+04  d E =-.245483E+04  mag=     1.0000
  27 F= -.24548327E+04 E0= -.24548327E+04  d E =-.245483E+04  mag=     1.0000
  28 F= -.24548318E+04 E0= -.24548318E+04  d E =-.245483E+04  mag=     1.0000
  29 F= -.24548400E+04 E0= -.24548400E+04  d E =-.245484E+04  mag=     1.0000
  30 F= -.24548354E+04 E0= -.24548354E+04  d E =-.245484E+04  mag=     1.0000
  31 F= -.24548423E+04 E0= -.24548423E+04  d E =-.245484E+04  mag=     1.0000
  32 F= -.24546914E+04 E0= -.24546914E+04  d E =-.245469E+04  mag=     1.0000
  33 F= -.24548450E+04 E0= -.24548450E+04  d E =-.245485E+04  mag=     1.0000
  34 F= -.24548131E+04 E0= -.24548131E+04  d E =-.245481E+04  mag=     1.0000
  35 F= -.24548467E+04 E0= -.24548467E+04  d E =-.245485E+04  mag=     1.0000
  36 F= -.24548512E+04 E0= -.24548512E+04  d E =-.245485E+04  mag=     1.0000
  37 F= -.24548550E+04 E0= -.24548550E+04  d E =-.245485E+04  mag=     1.0000
  38 F= -.24548576E+04 E0= -.24548576E+04  d E =-.245486E+04  mag=     1.0000
  39 F= -.24548600E+04 E0= -.24548600E+04  d E =-.245486E+04  mag=     1.0000
  40 F= -.24548487E+04 E0= -.24548487E+04  d E =-.245485E+04  mag=     1.0000
  41 F= -.24548615E+04 E0= -.24548615E+04  d E =-.245486E+04  mag=     1.0000
  42 F= -.24548492E+04 E0= -.24548492E+04  d E =-.245485E+04  mag=     1.0000
  43 F= -.24548618E+04 E0= -.24548618E+04  d E =-.245486E+04  mag=     1.0000
  44 F= -.24548335E+04 E0= -.24548335E+04  d E =-.245483E+04  mag=     1.0000
   1 F= -.24548622E+04 E0= -.24548622E+04  d E =-.225624E-39  mag=     1.0000

       N       E                     dE             d eps       ncg     rms          rms(c)
DAV:   1    -0.245486214936E+04   -0.24549E+04   -0.70001E-04  1232   0.737E-02    0.143E-01
DAV:   2    -0.245486217915E+04   -0.29790E-04   -0.30895E-04  1232   0.478E-02    0.404E-02
DAV:   3    -0.245486219555E+04   -0.16396E-04   -0.17543E-04  1184   0.324E-02
   1 F= -.24548622E+04 E0= -.24548622E+04  d E =-.225624E-39  mag=     1.0000

  free  energy   TOTEN  =     -2454.86219555 eV
  energy  without entropy=    -2454.86219555  energy(sigma->0) =    -2454.86219555
```

It started from PET-OMat's structure, with the bonds round one or two ions bent to hold the extra charge, slightly shaken. In 46 steps F fell by 0.52 eV, E0 ended at −2454.8622 eV, and the largest force ended at 0.051 eV/Å. The cell's moment is 1.00 μB.

Its atoms are Li 1, O 2 to 73, Zn 74 to 88, Ce 89 to 112 and Tl 113 to 128. These are the relaxed atoms nearest to the defect, and any others that moved far or hold much spin, with the moments that VASP found in their spheres.

| Atom | From the defect (Å) | Offset x, y, z (Å) | Moved (Å) | Moment (μB) |
|---|---|---|---|---|
| Li1 (the defect's) | 0.00 | 0.00 0.00 0.00 | 0.14 | 0.00 |
| O7 | 1.83 | 1.65 −0.04 0.79 | 0.12 | 0.00 |
| O41 | 1.87 | −0.65 1.67 0.55 | 0.30 | 0.00 |
| O8 | 1.93 | −0.73 −1.65 0.69 | 0.62 | 0.01 |
| O4 | 2.07 | −0.27 −0.32 −2.03 | 0.11 | 0.01 |
| Zn77 | 2.57 | −1.60 −1.66 −1.13 | 0.24 | 0.00 |
| Tl127 | 3.12 | −2.05 1.51 −1.80 | 0.27 | 0.00 |
| Tl116 | 3.20 | 1.43 −2.10 −1.94 | 0.09 | 0.01 |
| Ce106 | 3.24 | 1.71 1.82 2.06 | 0.08 | 0.00 |
| Tl122 | 3.31 | 1.19 1.61 −2.64 | 0.11 | 0.00 |
| Ce91 | 3.34 | 1.64 −2.03 2.10 | 0.16 | 0.00 |
| Zn74 | 3.49 | 3.48 −0.20 0.03 | 0.01 | 0.00 |
| O42 | 3.56 | −3.18 −0.62 −1.47 | 0.19 | 0.00 |
| Zn86 | 3.59 | −0.39 3.57 0.00 | 0.09 | 0.00 |
| O26 | 3.82 | −0.73 −3.33 −1.73 | 0.11 | 0.11 |
| O2 | 5.04 | 0.69 −2.20 −4.48 | 0.16 | 0.13 |
| O19 | 5.30 | −2.20 −1.69 −4.51 | 0.21 | 0.11 |
| Tl117 | 5.56 | −1.03 −3.72 −4.00 | 0.12 | 0.18 |
| O44 | 6.19 | 6.10 −0.86 0.60 | 0.57 | 0.00 |

VASP's levels round the last filled one were these, in eV.

```
 spin component 1
 k-point     1 :       0.2300   -0.2300    0.2080
  band No.  band energies     occupation
    550       3.7298      1.00000
    551       3.7824      1.00000
    552       3.9713      1.00000
    553       4.0578      1.00000
    554       4.1327      1.00000
    555       4.1564      1.00000
    556       5.3140      0.00000
    557       5.3307      0.00000
    558       5.3460      0.00000
    559       5.3565      0.00000
    560       5.3685      0.00000
    561       5.3797      0.00000
 spin component 2
 k-point     1 :       0.2300   -0.2300    0.2080
  band No.  band energies     occupation
    549       3.6986      1.00000
    550       3.7721      1.00000
    551       3.8367      1.00000
    552       4.0022      1.00000
    553       4.1026      1.00000
    554       4.1587      1.00000
    555       4.5333      0.00000
    556       5.3140      0.00000
    557       5.3307      0.00000
    558       5.3463      0.00000
    559       5.3566      0.00000
    560       5.3686      0.00000
```

The mean potential at the atoms differs from the perfect cell's so that +0.021 eV is added to each, and the perfect cell's highest filled level, 4.232 eV, is taken away. The shares are from VASP's projections on the atoms.

| Spin | Band | Level (eV) | Filling | Atoms spanned | Largest shares |
|---|---|---|---|---|---|
| up | 555 | −0.05 | 1.00 | 29.8 | Tl117 7%, Tl118 7%, O38 6% |
| up | 556 | 1.10 | 0.00 | 9.9 | Ce107 18%, Ce102 15%, Ce90 13% |
| down | 554 | −0.05 | 1.00 | 23.7 | O38 9%, Tl124 9%, O62 9% |
| down | 555 | 0.32 | 0.00 | 9.6 | Tl117 25%, O2 12%, O26 10% |

The orbital that holds the hole, or part of it, spans 9.6 atoms and lies near the valence band's edge, so the hole has gone to the band. From this start the defect doesn't localise that carrier, so this isn't counted as a charge state of its own. The carrier is taken as free, which leaves out any weaker binding.

##### Charge −1

VASP printed this energy after each step of the relaxation, in eV, and then these last iterations.

```
   1 F= -.24499659E+04 E0= -.24499659E+04  d E =-.157266E-44
   1 F= -.24502367E+04 E0= -.24502367E+04  d E =-.245024E+04
   2 F= -.24503752E+04 E0= -.24503752E+04  d E =-.245038E+04
   3 F= -.24504003E+04 E0= -.24504003E+04  d E =-.245040E+04
   4 F= -.24504222E+04 E0= -.24504222E+04  d E =-.245042E+04
   5 F= -.24504293E+04 E0= -.24504293E+04  d E =-.245043E+04
   6 F= -.24504328E+04 E0= -.24504328E+04  d E =-.245043E+04
   7 F= -.24504237E+04 E0= -.24504237E+04  d E =-.245042E+04
   8 F= -.24504349E+04 E0= -.24504349E+04  d E =-.245043E+04
   9 F= -.24504337E+04 E0= -.24504337E+04  d E =-.245043E+04
  10 F= -.24504370E+04 E0= -.24504370E+04  d E =-.245044E+04
  11 F= -.24504317E+04 E0= -.24504317E+04  d E =-.245043E+04
  12 F= -.24504377E+04 E0= -.24504377E+04  d E =-.245044E+04
  13 F= -.24504254E+04 E0= -.24504254E+04  d E =-.245043E+04
   1 F= -.24504260E+04 E0= -.24504260E+04  d E =-.100661E-20

       N       E                     dE             d eps       ncg     rms          rms(c)
DAV:   1    -0.245042597684E+04   -0.24504E+04   -0.96740E-05   616   0.242E-02    0.199E-02
DAV:   2    -0.245042597955E+04   -0.27126E-05   -0.34975E-05   616   0.166E-02    0.836E-03
DAV:   3    -0.245042598076E+04   -0.12108E-05   -0.18510E-05   616   0.101E-02
   1 F= -.24504260E+04 E0= -.24504260E+04  d E =-.100661E-20

  free  energy   TOTEN  =     -2450.42598076 eV
  energy  without entropy=    -2450.42598076  energy(sigma->0) =    -2450.42598076
```

At this charge every ion could keep its nominal one. It started from the perfect crystal's positions, slightly shaken. In 15 steps F fell by 0.46 eV, E0 ended at −2450.4260 eV, and the largest force ended at 0.175 eV/Å. Its electrons are even in number, and this run had no unpaired spins.

Its atoms are Li 1, O 2 to 73, Zn 74 to 88, Ce 89 to 112 and Tl 113 to 128. These are the relaxed atoms nearest to the defect, and any others that moved far.

| Atom | From the defect (Å) | Offset x, y, z (Å) | Moved (Å) |
|---|---|---|---|
| Li1 (the defect's) | 0.00 | 0.00 0.00 0.00 | 0.09 |
| O7 | 1.85 | 1.64 −0.22 0.82 | 0.03 |
| O41 | 1.87 | −0.39 1.68 0.73 | 0.05 |
| O8 | 1.88 | −1.12 −1.33 0.73 | 0.12 |
| O4 | 2.03 | −0.28 −0.30 −1.99 | 0.05 |
| Zn77 | 2.63 | −1.67 −1.67 −1.14 | 0.19 |
| Tl127 | 3.14 | −2.08 1.45 −1.86 | 0.18 |
| Ce106 | 3.18 | 1.68 1.75 2.05 | 0.09 |
| Tl116 | 3.19 | 1.39 −2.14 −1.91 | 0.11 |
| Tl122 | 3.27 | 1.25 1.56 −2.59 | 0.10 |
| Zn74 | 3.46 | 3.45 −0.30 0.05 | 0.04 |
| Ce91 | 3.49 | 1.72 −2.11 2.18 | 0.06 |
| Zn86 | 3.55 | −0.35 3.53 0.04 | 0.04 |
| Ce97 | 3.58 | −2.15 1.84 2.20 | 0.04 |

VASP's levels round the last filled one were these, in eV.

```
 k-point     1 :       0.2300   -0.2300    0.2080
  band No.  band energies     occupation
    550       3.8062      2.00000
    551       3.8529      2.00000
    552       3.9790      2.00000
    553       4.1120      2.00000
    554       4.1964      2.00000
    555       4.2208      2.00000
    556       5.2989      0.00000
    557       5.3240      0.00000
    558       5.3342      0.00000
    559       5.3412      0.00000
    560       5.3529      0.00000
    561       5.3654      0.00000
```

The mean potential at the atoms differs from the perfect cell's so that +0.009 eV is added to each, and the perfect cell's highest filled level, 4.232 eV, is taken away. The shares are from VASP's projections on the atoms.

| Band | Level (eV) | Filling | Atoms spanned | Largest shares |
|---|---|---|---|---|
| 555 | 0.00 | 1.00 | 15.2 | Tl117 14%, O2 13%, O26 11% |
| 556 | 1.08 | 0.00 | 7.7 | Ce94 28%, Ce107 13%, Ce102 10% |

VASP's potentials at the atoms were these, in eV.

```
       1 -23.9700       2 -73.2429       3 -73.4195       4 -73.2951       5 -73.4223
       6 -73.4499       7 -73.1228       8 -72.9768       9 -73.4556      10 -73.6311
      11 -73.6366      12 -73.5981      13 -73.6053      14 -73.3022      15 -73.7559
      16 -73.6581      17 -73.6046      18 -73.4726      19 -73.4264      20 -73.3225
      21 -73.2694      22 -73.3969      23 -73.4308      24 -73.3942      25 -73.4094
      26 -73.3301      27 -73.4377      28 -73.6760      29 -73.4890      30 -73.6692
      31 -73.4178      32 -73.7306      33 -73.5741      34 -73.7283      35 -73.4755
      36 -73.4835      37 -73.2648      38 -73.2806      39 -73.4066      40 -73.6617
      41 -73.0678      42 -73.4184      43 -73.4991      44 -73.3249      45 -73.4837
      46 -73.6471      47 -73.6129      48 -73.6080      49 -73.5912      50 -73.3068
      51 -73.7524      52 -73.6412      53 -73.5900      54 -73.4460      55 -73.4305
      56 -73.3242      57 -73.2997      58 -73.3247      59 -73.4359      60 -73.3471
      61 -73.3995      62 -73.4256      63 -73.4088      64 -73.6745      65 -73.4393
      66 -73.6769      67 -73.4018      68 -73.7347      69 -73.5812      70 -73.7120
      71 -73.4467      72 -73.4988      73 -73.1605      74 -38.4123      75 -38.4782
      76 -38.2995      77 -38.3273      78 -38.3906      79 -38.1336      80 -38.2651
      81 -38.3363      82 -38.4301      83 -38.4827      84 -38.3340      85 -38.5969
      86 -38.4264      87 -38.0930      88 -38.3902      89 -85.3329      90 -85.3845
      91 -85.1939      92 -85.0054      93 -85.1466      94 -85.4760      95 -85.3856
      96 -85.3364      97 -85.0923      98 -85.3095      99 -85.2055     100 -84.8470
     101 -85.3395     102 -85.4009     103 -85.1776     104 -85.0013     105 -85.1424
     106 -85.4196     107 -85.3753     108 -85.3182     109 -85.0874     110 -85.3045
     111 -85.1893     112 -84.7286     113 -89.7077     114 -90.1720     115 -90.0247
     116 -89.6755     117 -89.5214     118 -89.5686     119 -90.1193     120 -89.9417
     121 -89.6961     122 -90.0789     123 -90.0261     124 -89.7751     125 -89.5629
     126 -89.5585     127 -89.9839     128 -89.9171
```

The point-charge model gives +0.060 eV for the images. Beyond 5.49 Å the 85 far atoms' potentials differ from the model's by +0.003 V, with a scatter of 0.025 V. So E_corr = 0.060 − (−1)(0.003) = +0.063 eV.

E_defect − E_perfect = −2450.4260 − (−2460.9688) = 10.543 eV.

With the second sampling of k the same atoms gave this.

```
   1 F= -.24503474E+04 E0= -.24503474E+04  d E =-.160413E-13
```

There the difference is −2450.3474 − (−2460.9012) = 10.554 eV. The error bar is √(0.011² + 0.025² + 0.018²), which is rounded to 0.03 eV.

Against the pure elements, with E_F = 0, E_f = 10.543 + (0.063) + (−8.562) − (−2.315) + (−1)(4.198) = 0.16 ± 0.03 eV. It becomes 0.16 + (−1.98) − (−2.45) = 0.63 eV when O-rich and 0.16 + (−1.17) − (−2.05) = 1.03 eV when O-poor.

##### Its transition levels

Only charge −1 counts as a state of its own, so no level is found.

#### The Y-on-Ce substitute, on site Ce12

##### Charge 0

VASP printed this energy after each step of the relaxation, in eV, and then these last iterations.

```
   1 F= -.24487159E+04 E0= -.24487119E+04  d E =-.806881E-02  mag=     1.0000
   1 F= -.24490210E+04 E0= -.24490171E+04  d E =-.244902E+04  mag=     1.0000
   2 F= -.24491279E+04 E0= -.24491253E+04  d E =-.244913E+04  mag=     1.0000
   3 F= -.24491868E+04 E0= -.24491867E+04  d E =-.244919E+04  mag=     1.0000
   4 F= -.24492210E+04 E0= -.24492210E+04  d E =-.244922E+04  mag=     1.0000
   5 F= -.24492446E+04 E0= -.24492446E+04  d E =-.244924E+04  mag=     1.0000
   6 F= -.24492581E+04 E0= -.24492581E+04  d E =-.244926E+04  mag=     1.0000
   7 F= -.24492702E+04 E0= -.24492702E+04  d E =-.244927E+04  mag=     1.0000
   8 F= -.24492843E+04 E0= -.24492843E+04  d E =-.244928E+04  mag=     1.0000
   9 F= -.24492810E+04 E0= -.24492810E+04  d E =-.244928E+04  mag=     1.0000
  10 F= -.24493111E+04 E0= -.24493111E+04  d E =-.244931E+04  mag=     1.0000
  11 F= -.24493173E+04 E0= -.24493173E+04  d E =-.244932E+04  mag=     1.0000
  12 F= -.24493364E+04 E0= -.24493364E+04  d E =-.244934E+04  mag=     1.0000
  13 F= -.24493456E+04 E0= -.24493456E+04  d E =-.244935E+04  mag=     1.0000
  14 F= -.24493515E+04 E0= -.24493515E+04  d E =-.244935E+04  mag=     1.0000
  15 F= -.24492282E+04 E0= -.24492282E+04  d E =-.244923E+04  mag=     1.0000
  16 F= -.24493552E+04 E0= -.24493552E+04  d E =-.244936E+04  mag=     1.0000
  17 F= -.24492853E+04 E0= -.24492853E+04  d E =-.244929E+04  mag=     1.0000
  18 F= -.24493566E+04 E0= -.24493566E+04  d E =-.244936E+04  mag=     1.0000
  19 F= -.24493451E+04 E0= -.24493451E+04  d E =-.244935E+04  mag=     1.0000
  20 F= -.24493623E+04 E0= -.24493623E+04  d E =-.244936E+04  mag=     1.0000
  21 F= -.24493646E+04 E0= -.24493646E+04  d E =-.244936E+04  mag=     1.0000
  22 F= -.24493642E+04 E0= -.24493642E+04  d E =-.244936E+04  mag=     1.0000
  23 F= -.24493447E+04 E0= -.24493447E+04  d E =-.244934E+04  mag=     1.0000
  24 F= -.24493646E+04 E0= -.24493646E+04  d E =-.244936E+04  mag=     1.0000
  25 F= -.24493494E+04 E0= -.24493494E+04  d E =-.244935E+04  mag=     1.0000
  26 F= -.24493670E+04 E0= -.24493670E+04  d E =-.244937E+04  mag=     1.0000
  27 F= -.24493186E+04 E0= -.24493186E+04  d E =-.244932E+04  mag=     1.0000
   1 F= -.24493676E+04 E0= -.24493676E+04  d E =-.240115E-28  mag=     1.0000

       N       E                     dE             d eps       ncg     rms          rms(c)
DAV:   1    -0.244936752258E+04   -0.24494E+04   -0.10949E-03  1248   0.760E-02    0.162E-01
DAV:   2    -0.244936755750E+04   -0.34915E-04   -0.36048E-04  1216   0.547E-02    0.448E-02
DAV:   3    -0.244936757734E+04   -0.19847E-04   -0.20433E-04  1168   0.319E-02
   1 F= -.24493676E+04 E0= -.24493676E+04  d E =-.240115E-28  mag=     1.0000

  free  energy   TOTEN  =     -2449.36757734 eV
  energy  without entropy=    -2449.36757734  energy(sigma->0) =    -2449.36757734
```

It started from PET-OMat's structure, with the bonds round one or two ions bent to hold the extra charge, slightly shaken. In 29 steps F fell by 0.65 eV, E0 ended at −2449.3676 eV, and the largest force ended at 0.057 eV/Å. The cell's moment is 1.00 μB.

Its atoms are O 1 to 72, Zn 73 to 88, Y 89, Ce 90 to 112 and Tl 113 to 128. These are the relaxed atoms nearest to the defect, and any others that moved far or hold much spin, with the moments that VASP found in their spheres.

| Atom | From the defect (Å) | Offset x, y, z (Å) | Moved (Å) | Moment (μB) |
|---|---|---|---|---|
| Y89 (the defect's) | 0.00 | 0.00 0.00 0.00 | 0.10 | 0.00 |
| O22 | 2.25 | −1.83 0.24 −1.28 | 0.06 | 0.00 |
| O24 | 2.27 | 0.06 −1.87 −1.29 | 0.12 | 0.00 |
| O43 | 2.27 | 1.39 0.48 −1.73 | 0.63 | 0.01 |
| O46 | 2.32 | 2.01 0.14 1.15 | 0.04 | 0.00 |
| O33 | 2.32 | 0.05 −1.85 1.40 | 0.05 | 0.00 |
| O16 | 2.36 | 0.01 2.14 1.00 | 0.10 | 0.00 |
| O27 | 2.36 | −1.90 0.12 1.40 | 0.07 | 0.00 |
| Zn86 | 3.37 | 1.82 −1.77 −2.21 | 0.20 | 0.01 |
| Zn85 | 3.59 | 0.46 0.43 −3.54 | 0.11 | 0.00 |
| Zn74 | 3.65 | −2.10 1.94 −2.27 | 0.07 | 0.00 |
| Ce92 | 3.70 | −3.70 0.10 −0.11 | 0.09 | 0.00 |
| Ce98 | 3.71 | 0.05 −3.71 −0.15 | 0.07 | 0.00 |
| Ce101 | 3.72 | 1.99 −1.83 2.55 | 0.02 | 0.00 |
| O61 | 4.49 | 1.43 −1.18 −4.09 | 0.17 | 0.11 |
| O4 | 4.54 | 1.27 3.85 −2.06 | 0.69 | 0.00 |
| Tl125 | 6.65 | 1.11 −1.55 −6.38 | 0.08 | 0.18 |
| O7 | 6.68 | 0.55 −6.44 −1.72 | 0.60 | 0.00 |
| O54 | 6.88 | −0.07 0.51 −6.86 | 0.19 | 0.11 |
| O37 | 7.37 | 2.83 −0.03 −6.81 | 0.21 | 0.12 |

VASP's levels round the last filled one were these, in eV.

```
 spin component 1
 k-point     1 :       0.2300   -0.2300    0.2080
  band No.  band energies     occupation
    555       3.6980      1.00000
    556       3.7313      1.00000
    557       3.9237      1.00000
    558       3.9772      1.00000
    559       4.0708      1.00000
    560       4.1163      1.00000
    561       5.2779      0.00000
    562       5.2954      0.00000
    563       5.3101      0.00000
    564       5.3228      0.00000
    565       5.3338      0.00000
    566       5.3387      0.00000
 spin component 2
 k-point     1 :       0.2300   -0.2300    0.2080
  band No.  band energies     occupation
    554       3.7057      1.00000
    555       3.7312      1.00000
    556       3.7792      1.00000
    557       3.9490      1.00000
    558       4.0176      1.00000
    559       4.1055      1.00000
    560       4.4766      0.00000
    561       5.2779      0.00000
    562       5.2954      0.00000
    563       5.3104      0.00000
    564       5.3229      0.00000
    565       5.3339      0.00000
```

The mean potential at the atoms differs from the perfect cell's so that +0.070 eV is added to each, and the perfect cell's highest filled level, 4.232 eV, is taken away. The shares are from VASP's projections on the atoms.

| Spin | Band | Level (eV) | Filling | Atoms spanned | Largest shares |
|---|---|---|---|---|---|
| up | 560 | −0.05 | 1.00 | 31.6 | Tl125 8%, O1 7%, Tl126 5% |
| up | 561 | 1.12 | 0.00 | 10 | Ce107 17%, Ce102 15%, Ce91 14% |
| down | 559 | −0.06 | 1.00 | 20.8 | Tl116 10%, O1 10%, O25 9% |
| down | 560 | 0.32 | 0.00 | 9.8 | Tl125 24%, O37 11%, O61 10% |

The orbital that holds the hole, or part of it, spans 9.8 atoms and lies near the valence band's edge, so the hole has gone to the band. From this start the defect doesn't localise that carrier, so this isn't counted as a charge state of its own. The carrier is taken as free, which leaves out any weaker binding.

##### Charge −1

VASP printed this energy after each step of the relaxation, in eV, and then these last iterations.

```
   1 F= -.24446174E+04 E0= -.24446174E+04  d E =-.155809E-38
   1 F= -.24446893E+04 E0= -.24446893E+04  d E =-.244469E+04
   2 F= -.24448897E+04 E0= -.24448897E+04  d E =-.244489E+04
   3 F= -.24448996E+04 E0= -.24448996E+04  d E =-.244490E+04
   4 F= -.24449108E+04 E0= -.24449108E+04  d E =-.244491E+04
   5 F= -.24449135E+04 E0= -.24449135E+04  d E =-.244491E+04
   6 F= -.24449120E+04 E0= -.24449120E+04  d E =-.244491E+04
   7 F= -.24448992E+04 E0= -.24448992E+04  d E =-.244490E+04
   8 F= -.24449179E+04 E0= -.24449179E+04  d E =-.244492E+04
   9 F= -.24449161E+04 E0= -.24449161E+04  d E =-.244492E+04
  10 F= -.24449249E+04 E0= -.24449249E+04  d E =-.244492E+04
  11 F= -.24448454E+04 E0= -.24448454E+04  d E =-.244485E+04
  12 F= -.24449282E+04 E0= -.24449282E+04  d E =-.244493E+04
  13 F= -.24449280E+04 E0= -.24449280E+04  d E =-.244493E+04
  14 F= -.24449362E+04 E0= -.24449362E+04  d E =-.244494E+04
  15 F= -.24449173E+04 E0= -.24449173E+04  d E =-.244492E+04
  16 F= -.24449472E+04 E0= -.24449472E+04  d E =-.244495E+04
  17 F= -.24449476E+04 E0= -.24449476E+04  d E =-.244495E+04
  18 F= -.24449443E+04 E0= -.24449443E+04  d E =-.244494E+04
  19 F= -.24449569E+04 E0= -.24449569E+04  d E =-.244496E+04
  20 F= -.24449642E+04 E0= -.24449642E+04  d E =-.244496E+04
  21 F= -.24449524E+04 E0= -.24449524E+04  d E =-.244495E+04
  22 F= -.24449760E+04 E0= -.24449760E+04  d E =-.244498E+04
  23 F= -.24449813E+04 E0= -.24449813E+04  d E =-.244498E+04
  24 F= -.24449975E+04 E0= -.24449975E+04  d E =-.244500E+04
  25 F= -.24449573E+04 E0= -.24449573E+04  d E =-.244496E+04
  26 F= -.24450126E+04 E0= -.24450126E+04  d E =-.244501E+04
  27 F= -.24450076E+04 E0= -.24450076E+04  d E =-.244501E+04
  28 F= -.24450277E+04 E0= -.24450277E+04  d E =-.244503E+04
  29 F= -.24450342E+04 E0= -.24450342E+04  d E =-.244503E+04
  30 F= -.24450401E+04 E0= -.24450401E+04  d E =-.244504E+04
  31 F= -.24450357E+04 E0= -.24450357E+04  d E =-.244504E+04
  32 F= -.24450461E+04 E0= -.24450461E+04  d E =-.244505E+04
  33 F= -.24449899E+04 E0= -.24449899E+04  d E =-.244499E+04
  34 F= -.24450442E+04 E0= -.24450442E+04  d E =-.244504E+04
  35 F= -.24450428E+04 E0= -.24450428E+04  d E =-.244504E+04
  36 F= -.24450438E+04 E0= -.24450438E+04  d E =-.244504E+04
  37 F= -.24450467E+04 E0= -.24450467E+04  d E =-.244505E+04
  38 F= -.24450442E+04 E0= -.24450442E+04  d E =-.244504E+04
  39 F= -.24436226E+04 E0= -.24436226E+04  d E =-.244362E+04
   1 F= -.24450471E+04 E0= -.24450471E+04  d E =-.162883E-43

       N       E                     dE             d eps       ncg     rms          rms(c)
DAV:   1    -0.244504688677E+04   -0.24450E+04   -0.52072E-03   712   0.150E-01    0.260E-01
DAV:   2    -0.244504699685E+04   -0.11008E-03   -0.12099E-03   608   0.991E-02    0.788E-02
DAV:   3    -0.244504706328E+04   -0.66435E-04   -0.72125E-04   608   0.672E-02
   1 F= -.24450471E+04 E0= -.24450471E+04  d E =-.162883E-43

  free  energy   TOTEN  =     -2445.04706328 eV
  energy  without entropy=    -2445.04706328  energy(sigma->0) =    -2445.04706328
```

At this charge every ion could keep its nominal one. It started from the perfect crystal's positions, slightly shaken. In 41 steps F fell by 0.43 eV, E0 ended at −2445.0471 eV, and the largest force ended at 0.062 eV/Å. Its electrons are even in number, and this run had no unpaired spins.

Its atoms are O 1 to 72, Zn 73 to 88, Y 89, Ce 90 to 112 and Tl 113 to 128. These are the relaxed atoms nearest to the defect, and any others that moved far.

| Atom | From the defect (Å) | Offset x, y, z (Å) | Moved (Å) |
|---|---|---|---|
| Y89 (the defect's) | 0.00 | 0.00 0.00 0.00 | 0.11 |
| O22 | 2.25 | −1.83 0.22 −1.29 | 0.08 |
| O43 | 2.25 | 1.39 0.51 −1.70 | 0.60 |
| O24 | 2.27 | 0.08 −1.87 −1.28 | 0.11 |
| O46 | 2.31 | 2.00 0.13 1.15 | 0.07 |
| O33 | 2.32 | 0.04 −1.86 1.39 | 0.05 |
| O16 | 2.36 | 0.00 2.14 0.99 | 0.09 |
| O27 | 2.36 | −1.91 0.11 1.39 | 0.07 |
| Zn86 | 3.40 | 1.83 −1.79 −2.23 | 0.19 |
| Zn85 | 3.59 | 0.46 0.41 −3.54 | 0.13 |
| Zn74 | 3.65 | −2.10 1.92 −2.28 | 0.07 |
| Ce101 | 3.70 | 1.99 −1.83 2.54 | 0.01 |
| Ce97 | 3.71 | −1.88 −1.82 2.63 | 0.06 |
| Ce92 | 3.71 | −3.71 0.09 −0.14 | 0.09 |
| O4 | 4.54 | 1.28 3.85 −2.05 | 0.65 |
| O7 | 6.68 | 0.57 −6.43 −1.72 | 0.59 |

VASP's levels round the last filled one were these, in eV.

```
 k-point     1 :       0.2300   -0.2300    0.2080
  band No.  band energies     occupation
    555       3.7709      2.00000
    556       3.7973      2.00000
    557       3.9367      2.00000
    558       4.0542      2.00000
    559       4.1287      2.00000
    560       4.2087      2.00000
    561       5.2519      0.00000
    562       5.2696      0.00000
    563       5.2847      0.00000
    564       5.2992      0.00000
    565       5.3098      0.00000
    566       5.3147      0.00000
```

The mean potential at the atoms differs from the perfect cell's so that +0.061 eV is added to each, and the perfect cell's highest filled level, 4.232 eV, is taken away. The shares are from VASP's projections on the atoms.

| Band | Level (eV) | Filling | Atoms spanned | Largest shares |
|---|---|---|---|---|
| 560 | 0.04 | 1.00 | 15 | Tl125 15%, O37 13%, O61 10% |
| 561 | 1.08 | 0.00 | 9.6 | Ce107 17%, Ce102 14%, Ce91 14% |

VASP's potentials at the atoms were these, in eV.

```
       1 -73.3075       2 -73.4623       3 -73.6904       4 -73.5552       5 -73.4956
       6 -73.5000       7 -73.3454       8 -73.5338       9 -73.6334      10 -73.6177
      11 -73.6727      12 -73.6522      13 -73.3946      14 -73.7946      15 -73.6451
      16 -73.4510      17 -73.5325      18 -73.4905      19 -73.3578      20 -73.3654
      21 -73.4260      22 -73.2674      23 -73.4314      24 -73.1639      25 -73.5008
      26 -73.4637      27 -73.6170      28 -73.5822      29 -73.7427      30 -73.4956
      31 -73.8155      32 -73.6558      33 -73.6382      34 -73.6229      35 -73.5834
      36 -73.2382      37 -73.3392      38 -73.4588      39 -73.5578      40 -73.3982
      41 -73.4069      42 -73.5475      43 -72.9807      44 -73.5355      45 -73.6956
      46 -73.5659      47 -73.6180      48 -73.6400      49 -73.3824      50 -73.8243
      51 -73.7179      52 -73.6887      53 -73.5651      54 -73.4840      55 -73.3804
      56 -73.3378      57 -73.4745      58 -73.4503      59 -73.3851      60 -73.5193
      61 -73.2946      62 -73.4770      63 -73.7187      64 -73.5948      65 -73.7159
      66 -73.4837      67 -73.7843      68 -73.6084      69 -73.7810      70 -73.4850
      71 -73.5544      72 -73.3052      73 -38.3960      74 -38.4670      75 -38.5462
      76 -38.3788      77 -38.6344      78 -38.5229      79 -38.1598      80 -38.4450
      81 -38.2890      82 -38.3861      83 -38.5287      84 -38.3654      85 -38.6195
      86 -38.2301      87 -38.1665      88 -38.3641      89 -37.9689      90 -85.4618
      91 -85.4551      92 -85.1857      93 -85.0568      94 -85.1994      95 -85.3810
      96 -85.4387      97 -85.3782      98 -85.0603      99 -85.3757     100 -85.2545
     101 -85.3502     102 -85.4612     103 -85.2177     104 -85.0626     105 -85.2123
     106 -85.4292     107 -85.4325     108 -85.3893     109 -85.2136     110 -85.3751
     111 -85.2776     112 -84.9430     113 -89.7213     114 -90.1786     115 -90.0737
     116 -89.8152     117 -89.6335     118 -89.5739     119 -89.8672     120 -89.9843
     121 -89.7658     122 -90.1983     123 -90.0833     124 -89.7350     125 -89.5657
     126 -89.6089     127 -90.1805     128 -89.9367
```

The point-charge model gives +0.060 eV for the images. Beyond 5.49 Å the 81 far atoms' potentials differ from the model's by +0.055 V, with a scatter of 0.050 V. So E_corr = 0.060 − (−1)(0.055) = +0.115 eV.

E_defect − E_perfect = −2445.0471 − (−2460.9688) = 15.922 eV.

With the second sampling of k the same atoms gave this.

```
   1 F= -.24449821E+04 E0= -.24449821E+04  d E =-.421592E-38
```

There the difference is −2444.9821 − (−2460.9012) = 15.919 eV. The error bar is √(0.003² + 0.050² + 0.006²), which is rounded to 0.05 eV.

Against the pure elements, with E_F = 0, E_f = 15.922 + (0.115) + (−30.598) − (−20.041) + (−1)(4.198) = 1.28 ± 0.05 eV. It becomes 1.28 + (−8.79) − (−8.09) = 0.59 eV when O-rich and 1.28 + (−7.17) − (−6.88) = 0.99 eV when O-poor.

##### Its transition levels

Only charge −1 counts as a state of its own, so no level is found.

#### The N-on-O substitute, on site O25

##### Charge +1, started with one Tl oxidised by two

VASP printed this energy after each step of the relaxation, in eV, and then these last iterations.

```
   1 F= -.24566682E+04 E0= -.24566650E+04  d E =-.632127E-02
   1 F= -.24603577E+04 E0= -.24603570E+04  d E =-.246036E+04
   2 F= -.24621531E+04 E0= -.24621531E+04  d E =-.246215E+04
   3 F= -.24631063E+04 E0= -.24631063E+04  d E =-.246311E+04
   4 F= -.24637012E+04 E0= -.24637012E+04  d E =-.246370E+04
   5 F= -.24639305E+04 E0= -.24639305E+04  d E =-.246393E+04
   6 F= -.24641417E+04 E0= -.24641417E+04  d E =-.246414E+04
   7 F= -.24642614E+04 E0= -.24642614E+04  d E =-.246426E+04
   8 F= -.24643301E+04 E0= -.24643301E+04  d E =-.246433E+04
   9 F= -.24643811E+04 E0= -.24643811E+04  d E =-.246438E+04
  10 F= -.24644166E+04 E0= -.24644166E+04  d E =-.246442E+04
  11 F= -.24644479E+04 E0= -.24644479E+04  d E =-.246445E+04
  12 F= -.24644850E+04 E0= -.24644850E+04  d E =-.246449E+04
  13 F= -.24645104E+04 E0= -.24645104E+04  d E =-.246451E+04
  14 F= -.24645368E+04 E0= -.24645368E+04  d E =-.246454E+04
  15 F= -.24645609E+04 E0= -.24645609E+04  d E =-.246456E+04
  16 F= -.24645729E+04 E0= -.24645729E+04  d E =-.246457E+04
  17 F= -.24645831E+04 E0= -.24645831E+04  d E =-.246458E+04
  18 F= -.24645882E+04 E0= -.24645882E+04  d E =-.246459E+04
  19 F= -.24645916E+04 E0= -.24645916E+04  d E =-.246459E+04
  20 F= -.24645863E+04 E0= -.24645863E+04  d E =-.246459E+04
  21 F= -.24645963E+04 E0= -.24645963E+04  d E =-.246460E+04
  22 F= -.24645964E+04 E0= -.24645964E+04  d E =-.246460E+04
  23 F= -.24645991E+04 E0= -.24645991E+04  d E =-.246460E+04
  24 F= -.24645791E+04 E0= -.24645791E+04  d E =-.246458E+04
  25 F= -.24646003E+04 E0= -.24646003E+04  d E =-.246460E+04
  26 F= -.24645966E+04 E0= -.24645966E+04  d E =-.246460E+04
  27 F= -.24645996E+04 E0= -.24645996E+04  d E =-.246460E+04
  28 F= -.24645884E+04 E0= -.24645884E+04  d E =-.246459E+04
   1 F= -.24645892E+04 E0= -.24645892E+04  d E =-.344850E-45

       N       E                     dE             d eps       ncg     rms          rms(c)
DAV:   1    -0.246458916142E+04   -0.24646E+04   -0.13832E-04   632   0.290E-02    0.368E-02
DAV:   2    -0.246458916615E+04   -0.47287E-05   -0.52424E-05   608   0.191E-02    0.128E-02
DAV:   3    -0.246458916814E+04   -0.19880E-05   -0.26530E-05   608   0.117E-02
   1 F= -.24645892E+04 E0= -.24645892E+04  d E =-.344850E-45

  free  energy   TOTEN  =     -2464.58916814 eV
  energy  without entropy=    -2464.58916814  energy(sigma->0) =    -2464.58916814
```

It has 2 holes more than the nominal charges would give. It started from the atoms of charge 0, with that cation's neighbours drawn in. In 30 steps F fell by 7.92 eV, E0 ended at −2464.5892 eV, and the largest force ended at 0.122 eV/Å. Its electrons are even in number, and this run had no unpaired spins.

Its atoms are N 1, O 2 to 72, Zn 73 to 88, Ce 89 to 112 and Tl 113 to 128. These are the relaxed atoms nearest to the defect, and any others that moved far.

| Atom | From the defect (Å) | Offset x, y, z (Å) | Moved (Å) |
|---|---|---|---|
| N1 (the defect's) | 0.00 | 0.00 0.00 0.00 | 0.54 |
| Zn78 | 1.95 | 0.00 −1.17 1.56 | 0.12 |
| Zn77 | 1.97 | −1.36 1.39 0.35 | 0.18 |
| Tl116 | 2.17 | 1.86 1.13 0.01 | 0.53 |
| Tl117 | 2.42 | −0.39 −0.58 −2.32 | 0.46 |
| O4 | 2.98 | 0.21 2.94 −0.41 | 0.29 |
| O24 | 3.21 | 1.76 −0.97 2.51 | 0.14 |
| O60 | 3.23 | −1.75 −0.90 2.56 | 0.09 |
| O2 | 3.31 | 1.43 1.13 −2.76 | 0.46 |
| O8 | 3.32 | −1.20 2.13 2.24 | 0.44 |
| Zn80 | 3.46 | −0.02 2.49 −2.41 | 0.29 |
| Zn73 | 3.57 | 0.24 3.20 1.57 | 0.12 |
| O19 | 3.62 | −1.65 1.49 −2.85 | 0.35 |
| O7 | 3.70 | 1.91 2.41 2.07 | 0.56 |
| O6 | 4.41 | 3.97 1.92 −0.07 | 0.90 |
| O39 | 5.08 | −0.46 −5.04 −0.45 | 0.42 |
| Tl120 | 5.15 | 3.58 2.72 −2.51 | 0.35 |
| Zn75 | 5.21 | −1.95 1.03 −4.72 | 0.32 |
| Zn85 | 6.05 | 5.89 1.32 0.27 | 0.32 |
| O43 | 6.13 | −1.67 −5.52 2.07 | 0.87 |
| O55 | 7.58 | −5.09 −2.12 −5.19 | 0.49 |

VASP's levels round the last filled one were these, in eV.

```
 k-point     1 :       0.2300   -0.2300    0.2080
  band No.  band energies     occupation
    554       3.7916      2.00000
    555       3.8100      2.00000
    556       3.9339      2.00000
    557       4.0267      2.00000
    558       4.2698      2.00000
    559       4.4282      2.00000
    560       5.3186      0.00000
    561       5.3410      0.00000
    562       5.3536      0.00000
    563       5.3674      0.00000
    564       5.3759      0.00000
    565       5.3829      0.00000
```

The mean potential at the atoms differs from the perfect cell's so that +0.007 eV is added to each, and the perfect cell's highest filled level, 4.232 eV, is taken away. The shares are from VASP's projections on the atoms.

| Band | Level (eV) | Filling | Atoms spanned | Largest shares |
|---|---|---|---|---|
| 559 | 0.20 | 1.00 | 13.2 | N1 17%, Tl117 16%, O19 7% |
| 560 | 1.09 | 0.00 | 5.4 | Ce106 39%, Ce95 8%, Ce101 8% |

VASP's potentials at the atoms were these, in eV.

```
       1 -66.1228       2 -73.4778       3 -73.3354       4 -73.6353       5 -73.4146
       6 -73.9523       7 -73.4102       8 -73.2532       9 -73.4170      10 -73.6090
      11 -73.5805      12 -73.5079      13 -73.6051      14 -73.2306      15 -73.6649
      16 -73.5165      17 -73.5695      18 -73.4327      19 -73.4078      20 -73.1984
      21 -73.2846      22 -73.4534      23 -73.3933      24 -73.3693      25 -73.4412
      26 -73.3464      27 -73.6568      28 -73.4165      29 -73.5491      30 -73.3503
      31 -73.6650      32 -73.5288      33 -73.7007      34 -73.4487      35 -73.3206
      36 -73.1687      37 -73.1756      38 -73.3609      39 -73.6429      40 -73.6265
      41 -73.3968      42 -73.3959      43 -73.4606      44 -73.3971      45 -73.6570
      46 -73.5759      47 -73.6011      48 -73.5087      49 -73.2373      50 -73.6716
      51 -73.6463      52 -73.5852      53 -73.4046      54 -73.3006      55 -73.2675
      56 -73.2571      57 -73.4280      58 -73.4253      59 -73.3421      60 -73.3066
      61 -73.3634      62 -73.3506      63 -73.6566      64 -73.4924      65 -73.6200
      66 -73.4560      67 -73.7017      68 -73.4929      69 -73.5893      70 -73.5315
      71 -73.4434      72 -73.1253      73 -38.2794      74 -38.4319      75 -38.4034
      76 -38.3026      77 -38.7632      78 -38.4637      79 -38.0529      80 -38.3054
      81 -38.4411      82 -38.3981      83 -38.2514      84 -38.2467      85 -38.7541
      86 -38.4869      87 -38.0392      88 -38.3253      89 -85.2783      90 -85.3768
      91 -84.9939      92 -84.9972      93 -85.0448      94 -85.3999      95 -85.3675
      96 -85.2835      97 -85.2662      98 -85.2026      99 -85.2461     100 -84.9672
     101 -85.3252     102 -85.3800     103 -85.0196     104 -84.9188     105 -85.0814
     106 -85.4194     107 -85.3388     108 -85.2730     109 -85.2367     110 -85.2983
     111 -85.1188     112 -84.8181     113 -89.4687     114 -90.1980     115 -89.9771
     116 -90.4355     117 -89.5053     118 -89.6238     119 -90.5469     120 -89.7867
     121 -89.5806     122 -90.0079     123 -89.9326     124 -89.6977     125 -89.4706
     126 -89.5310     127 -90.1918     128 -89.8190
```

The point-charge model gives +0.060 eV for the images. Beyond 5.49 Å the 86 far atoms' potentials differ from the model's by +0.014 V, with a scatter of 0.070 V. So E_corr = 0.060 − (+1)(0.014) = +0.045 eV.

E_defect − E_perfect = −2464.5892 − (−2460.9688) = −3.620 eV.

With the second sampling of k the same atoms gave this.

```
   1 F= -.24645850E+04 E0= -.24645850E+04  d E =-.862597E-11
```

There the difference is −2464.5850 − (−2460.9012) = −3.684 eV. The error bar is √(0.063² + 0.070² + 0.017²), which is rounded to 0.10 eV.

Against the pure elements, with E_F = 0, E_f = −3.620 + (0.045) + (−5.676) − (−8.919) + (+1)(4.198) = 3.87 ± 0.10 eV. It becomes 3.87 + (−1.23) − (0.00) = 2.64 eV when O-rich and 3.87 + (−2.03) − (0.00) = 1.83 eV when O-poor.

Another start, with two parallel spins, ended at nearly the same energy.

```
1 F= -.24645763E+04 E0= -.24645763E+04  d E =-.223527E-29  mag=     2.0000
```

##### Charge 0

VASP printed this energy after each step of the relaxation, in eV, and then these last iterations.

```
   1 F= -.24599467E+04 E0= -.24599467E+04  d E =-.171454E-35  mag=     1.0000
   1 F= -.24600436E+04 E0= -.24600436E+04  d E =-.246004E+04  mag=     1.0000
   2 F= -.24600563E+04 E0= -.24600563E+04  d E =-.246006E+04  mag=     1.0000
   3 F= -.24600747E+04 E0= -.24600747E+04  d E =-.246007E+04  mag=     1.0000
   4 F= -.24600774E+04 E0= -.24600774E+04  d E =-.246008E+04  mag=     1.0000
   5 F= -.24600799E+04 E0= -.24600799E+04  d E =-.246008E+04  mag=     1.0000
   6 F= -.24600803E+04 E0= -.24600803E+04  d E =-.246008E+04  mag=     1.0000
   7 F= -.24600804E+04 E0= -.24600804E+04  d E =-.246008E+04  mag=     1.0000
   8 F= -.24600808E+04 E0= -.24600808E+04  d E =-.246008E+04  mag=     1.0000
   9 F= -.24600796E+04 E0= -.24600796E+04  d E =-.246008E+04  mag=     1.0000
  10 F= -.24600725E+04 E0= -.24600725E+04  d E =-.246007E+04  mag=     1.0000
  11 F= -.24600805E+04 E0= -.24600805E+04  d E =-.246008E+04  mag=     1.0000
  12 F= -.24600731E+04 E0= -.24600731E+04  d E =-.246007E+04  mag=     1.0000
   1 F= -.24600735E+04 E0= -.24600735E+04  d E =-.212422E-11  mag=     1.0000

       N       E                     dE             d eps       ncg     rms          rms(c)
DAV:   1    -0.246007352587E+04   -0.24601E+04   -0.81830E-05  1216   0.232E-02    0.274E-02
DAV:   2    -0.246007352901E+04   -0.31399E-05   -0.38309E-05  1216   0.161E-02    0.107E-02
DAV:   3    -0.246007353049E+04   -0.14836E-05   -0.18254E-05  1216   0.920E-03
   1 F= -.24600735E+04 E0= -.24600735E+04  d E =-.212422E-11  mag=     1.0000

  free  energy   TOTEN  =     -2460.07353049 eV
  energy  without entropy=    -2460.07353049  energy(sigma->0) =    -2460.07353049
```

It has 1 hole more than the nominal charges would give. It started from PET-OMat's structure, with the bonds round one or two ions bent to hold the extra charge, slightly shaken. In 14 steps F fell by 0.13 eV, E0 ended at −2460.0735 eV, and the largest force ended at 0.126 eV/Å. The cell's moment is 1.00 μB.

Its atoms are N 1, O 2 to 72, Zn 73 to 88, Ce 89 to 112 and Tl 113 to 128. These are the relaxed atoms nearest to the defect, and any others that moved far or hold much spin, with the moments that VASP found in their spheres.

| Atom | From the defect (Å) | Offset x, y, z (Å) | Moved (Å) | Moment (μB) |
|---|---|---|---|---|
| N1 (the defect's) | 0.00 | 0.00 0.00 0.00 | 0.10 | 0.40 |
| Zn77 | 1.94 | −1.14 1.52 0.43 | 0.04 | 0.01 |
| Zn78 | 1.95 | 0.29 −0.96 1.67 | 0.08 | 0.01 |
| Tl116 | 2.34 | 2.03 1.11 −0.38 | 0.09 | 0.06 |
| Tl117 | 2.40 | −0.44 −0.41 −2.33 | 0.10 | 0.06 |
| O4 | 3.10 | 0.39 3.06 −0.36 | 0.06 | 0.01 |
| O8 | 3.16 | −0.63 2.07 2.31 | 0.13 | 0.01 |
| O60 | 3.18 | −1.41 −0.72 2.76 | 0.02 | 0.00 |
| O2 | 3.30 | 1.37 1.15 −2.78 | 0.06 | 0.05 |
| O24 | 3.37 | 2.05 −0.67 2.60 | 0.04 | 0.01 |
| Tl119 | 3.43 | −1.55 −3.04 −0.33 | 0.05 | 0.00 |
| Zn80 | 3.57 | 0.10 2.65 −2.39 | 0.02 | 0.00 |
| Tl114 | 3.59 | 1.92 −2.88 −0.96 | 0.03 | 0.00 |
| Tl126 | 3.65 | −3.39 −0.72 1.14 | 0.01 | 0.00 |

VASP's levels round the last filled one were these, in eV.

```
 spin component 1
 k-point     1 :       0.2300   -0.2300    0.2080
  band No.  band energies     occupation
    555       3.8297      1.00000
    556       3.8701      1.00000
    557       3.9913      1.00000
    558       4.2015      1.00000
    559       4.2390      1.00000
    560       4.3619      1.00000
    561       5.3087      0.00000
    562       5.3369      0.00000
    563       5.3428      0.00000
    564       5.3531      0.00000
    565       5.3646      0.00000
    566       5.3666      0.00000
 spin component 2
 k-point     1 :       0.2300   -0.2300    0.2080
  band No.  band energies     occupation
    554       3.7804      1.00000
    555       3.8768      1.00000
    556       3.9208      1.00000
    557       4.0407      1.00000
    558       4.2404      1.00000
    559       4.4037      1.00000
    560       5.2351      0.00000
    561       5.3091      0.00000
    562       5.3368      0.00000
    563       5.3432      0.00000
    564       5.3537      0.00000
    565       5.3648      0.00000
```

The mean potential at the atoms differs from the perfect cell's so that 0.000 eV is added to each, and the perfect cell's highest filled level, 4.232 eV, is taken away. The shares are from VASP's projections on the atoms.

| Spin | Band | Level (eV) | Filling | Atoms spanned | Largest shares |
|---|---|---|---|---|---|
| up | 560 | 0.13 | 1.00 | 12.7 | Tl117 18%, N1 14%, O2 8% |
| up | 561 | 1.08 | 0.00 | 7 | Ce106 31%, Ce94 12%, Ce95 10% |
| down | 559 | 0.17 | 1.00 | 14.9 | N1 18%, Tl117 12%, Tl116 8% |
| down | 560 | 1.00 | 0.00 | 8.8 | N1 29%, Tl116 10%, Tl117 10% |

E_defect − E_perfect = −2460.0735 − (−2460.9688) = 0.895 eV.

With the second sampling of k the same atoms gave this.

```
   1 F= -.24600359E+04 E0= -.24600359E+04  d E =-.154944E-14  mag=     1.0000
```

There the difference is −2460.0359 − (−2460.9012) = 0.865 eV. The error bar is √(0.030² + 0.013²), which is rounded to 0.03 eV.

Against the pure elements, with E_F = 0, E_f = 0.895 + (−5.676) − (−8.919) = 4.14 ± 0.03 eV. It becomes 4.14 + (−1.23) − (0.00) = 2.91 eV when O-rich and 4.14 + (−2.03) − (0.00) = 2.10 eV when O-poor.

##### Charge −1

VASP printed this energy after each step of the relaxation, in eV, and then these last iterations.

```
   1 F= -.24546532E+04 E0= -.24546532E+04  d E =-.178431E-04
   1 F= -.24549011E+04 E0= -.24549011E+04  d E =-.245490E+04
   2 F= -.24549481E+04 E0= -.24549481E+04  d E =-.245495E+04
   3 F= -.24549659E+04 E0= -.24549659E+04  d E =-.245497E+04
   4 F= -.24549738E+04 E0= -.24549738E+04  d E =-.245497E+04
   5 F= -.24549740E+04 E0= -.24549740E+04  d E =-.245497E+04
   6 F= -.24549806E+04 E0= -.24549806E+04  d E =-.245498E+04
   7 F= -.24549399E+04 E0= -.24549399E+04  d E =-.245494E+04
   8 F= -.24549843E+04 E0= -.24549843E+04  d E =-.245498E+04
   9 F= -.24549688E+04 E0= -.24549688E+04  d E =-.245497E+04
  10 F= -.24549872E+04 E0= -.24549872E+04  d E =-.245499E+04
  11 F= -.24549869E+04 E0= -.24549869E+04  d E =-.245499E+04
  12 F= -.24549893E+04 E0= -.24549893E+04  d E =-.245499E+04
  13 F= -.24549900E+04 E0= -.24549900E+04  d E =-.245499E+04
  14 F= -.24549947E+04 E0= -.24549947E+04  d E =-.245499E+04
  15 F= -.24549954E+04 E0= -.24549954E+04  d E =-.245500E+04
  16 F= -.24550013E+04 E0= -.24550013E+04  d E =-.245500E+04
  17 F= -.24550012E+04 E0= -.24550012E+04  d E =-.245500E+04
  18 F= -.24550060E+04 E0= -.24550060E+04  d E =-.245501E+04
  19 F= -.24549501E+04 E0= -.24549501E+04  d E =-.245495E+04
  20 F= -.24550087E+04 E0= -.24550087E+04  d E =-.245501E+04
  21 F= -.24550101E+04 E0= -.24550101E+04  d E =-.245501E+04
  22 F= -.24550155E+04 E0= -.24550155E+04  d E =-.245502E+04
  23 F= -.24550165E+04 E0= -.24550165E+04  d E =-.245502E+04
  24 F= -.24550186E+04 E0= -.24550186E+04  d E =-.245502E+04
  25 F= -.24549941E+04 E0= -.24549941E+04  d E =-.245499E+04
  26 F= -.24550175E+04 E0= -.24550175E+04  d E =-.245502E+04
  27 F= -.24550189E+04 E0= -.24550189E+04  d E =-.245502E+04
  28 F= -.24549912E+04 E0= -.24549912E+04  d E =-.245499E+04
  29 F= -.24550197E+04 E0= -.24550197E+04  d E =-.245502E+04
   1 F= -.24550217E+04 E0= -.24550217E+04  d E =-.165845E-31

       N       E                     dE             d eps       ncg     rms          rms(c)
DAV:   1    -0.245502155336E+04   -0.24550E+04   -0.21034E-03   624   0.112E-01    0.173E-01
DAV:   2    -0.245502164650E+04   -0.93143E-04   -0.96207E-04   608   0.947E-02    0.525E-02
DAV:   3    -0.245502170425E+04   -0.57749E-04   -0.58853E-04   608   0.473E-02
   1 F= -.24550217E+04 E0= -.24550217E+04  d E =-.165845E-31

  free  energy   TOTEN  =     -2455.02170425 eV
  energy  without entropy=    -2455.02170425  energy(sigma->0) =    -2455.02170425
```

At this charge every ion could keep its nominal one. It started from the perfect crystal's positions, slightly shaken. In 31 steps F fell by 0.37 eV, E0 ended at −2455.0217 eV, and the largest force ended at 0.119 eV/Å. Its electrons are even in number, and this run had no unpaired spins.

Its atoms are N 1, O 2 to 72, Zn 73 to 88, Ce 89 to 112 and Tl 113 to 128. These are the relaxed atoms nearest to the defect, and any others that moved far.

| Atom | From the defect (Å) | Offset x, y, z (Å) | Moved (Å) |
|---|---|---|---|
| N1 (the defect's) | 0.00 | 0.00 0.00 0.00 | 0.11 |
| Zn77 | 1.92 | −1.16 1.47 0.41 | 0.06 |
| Zn78 | 1.92 | 0.31 −1.01 1.61 | 0.11 |
| Tl116 | 2.30 | 2.03 1.04 −0.30 | 0.03 |
| Tl117 | 2.41 | −0.43 −0.48 −2.32 | 0.11 |
| O4 | 3.15 | 0.38 3.10 −0.36 | 0.14 |
| O60 | 3.15 | −1.37 −0.73 2.74 | 0.06 |
| O2 | 3.33 | 1.41 1.16 −2.79 | 0.03 |
| O8 | 3.37 | −0.90 2.30 2.30 | 0.53 |
| Tl119 | 3.41 | −1.49 −3.04 −0.36 | 0.03 |
| O24 | 3.41 | 2.09 −0.76 2.58 | 0.06 |
| Zn80 | 3.50 | 0.11 2.59 −2.36 | 0.04 |
| Tl114 | 3.62 | 1.91 −2.91 −0.98 | 0.05 |
| Tl126 | 3.63 | −3.37 −0.78 1.11 | 0.02 |
| O43 | 6.52 | −0.25 −6.08 2.34 | 0.37 |

VASP's levels round the last filled one were these, in eV.

```
 k-point     1 :       0.2300   -0.2300    0.2080
  band No.  band energies     occupation
    555       3.9132      2.00000
    556       3.9366      2.00000
    557       4.0705      2.00000
    558       4.2675      2.00000
    559       4.5089      2.00000
    560       4.9472      2.00000
    561       5.2929      0.00000
    562       5.3131      0.00000
    563       5.3279      0.00000
    564       5.3344      0.00000
    565       5.3487      0.00000
    566       5.3544      0.00000
```

The mean potential at the atoms differs from the perfect cell's so that +0.002 eV is added to each, and the perfect cell's highest filled level, 4.232 eV, is taken away. The shares are from VASP's projections on the atoms.

| Band | Level (eV) | Filling | Atoms spanned | Largest shares |
|---|---|---|---|---|
| 559 | 0.28 | 1.00 | 11.7 | N1 23%, Tl117 12%, Tl116 7% |
| 560 | 0.72 | 1.00 | 7.7 | N1 31%, Tl116 13%, Tl117 10% |
| 561 | 1.06 | 0.00 | 10.1 | Ce95 16%, Ce107 13%, Ce102 13% |

VASP's potentials at the atoms were these, in eV.

```
       1 -65.0945       2 -73.1204       3 -73.3813       4 -73.5165       5 -73.4532
       6 -73.3789       7 -73.5015       8 -73.2657       9 -73.4632      10 -73.6289
      11 -73.5839      12 -73.6233      13 -73.6031      14 -73.3197      15 -73.7435
      16 -73.6342      17 -73.5728      18 -73.4711      19 -73.3072      20 -73.2749
      21 -73.2702      22 -73.3454      23 -73.4919      24 -73.3585      25 -73.3780
      26 -73.3886      27 -73.7229      28 -73.4801      29 -73.6902      30 -73.4270
      31 -73.7470      32 -73.5912      33 -73.7070      34 -73.5396      35 -73.4637
      36 -73.1908      37 -73.2651      38 -73.3944      39 -73.6167      40 -73.3870
      41 -73.2910      42 -73.4490      43 -73.3183      44 -73.4635      45 -73.6538
      46 -73.6567      47 -73.5633      48 -73.6056      49 -73.2831      50 -73.7674
      51 -73.6509      52 -73.6282      53 -73.4879      54 -73.3700      55 -73.3123
      56 -73.2715      57 -73.4142      58 -73.4144      59 -73.3569      60 -73.4114
      61 -73.3649      62 -73.4164      63 -73.6690      64 -73.5251      65 -73.6475
      66 -73.4212      67 -73.7304      68 -73.5723      69 -73.7540      70 -73.4618
      71 -73.4485      72 -73.1273      73 -38.2658      74 -38.4331      75 -38.4237
      76 -38.2528      77 -38.5018      78 -38.3135      79 -38.0899      80 -38.2681
      81 -38.3412      82 -38.3184      83 -38.4481      84 -38.3003      85 -38.5896
      86 -38.3469      87 -38.0836      88 -38.3472      89 -85.3651      90 -85.4014
      91 -85.1944      92 -84.9761      93 -85.1400      94 -85.4273      95 -85.4109
      96 -85.3433      97 -85.0978      98 -85.2820      99 -85.1824     100 -84.8867
     101 -85.3343     102 -85.4114     103 -85.1790     104 -84.9843     105 -85.1332
     106 -85.4518     107 -85.3911     108 -85.3429     109 -85.1333     110 -85.2820
     111 -85.1841     112 -84.8405     113 -89.5996     114 -90.0977     115 -89.9724
     116 -89.4405     117 -89.2394     118 -89.5401     119 -90.0222     120 -89.7987
     121 -89.6529     122 -90.0028     123 -90.0071     124 -89.7328     125 -89.4838
     126 -89.5562     127 -90.0101     128 -89.8188
```

The point-charge model gives +0.060 eV for the images. Beyond 5.49 Å the 85 far atoms' potentials differ from the model's by −0.009 V, with a scatter of 0.026 V. So E_corr = 0.060 − (−1)(−0.009) = +0.051 eV.

E_defect − E_perfect = −2455.0217 − (−2460.9688) = 5.947 eV.

With the second sampling of k the same atoms gave this.

```
   1 F= -.24549344E+04 E0= -.24549344E+04  d E =-.250257E-24
```

There the difference is −2454.9344 − (−2460.9012) = 5.967 eV. The error bar is √(0.020² + 0.026² + 0.006²), which is rounded to 0.04 eV.

Against the pure elements, with E_F = 0, E_f = 5.947 + (0.051) + (−5.676) − (−8.919) + (−1)(4.198) = 5.04 ± 0.04 eV. It becomes 5.04 + (−1.23) − (0.00) = 3.82 eV when O-rich and 5.04 + (−2.03) − (0.00) = 3.01 eV when O-poor.

##### Its transition levels

Its lowest states cross where E_F = (4.14 − (3.87))/1 = 0.27 eV, from +1 to 0 and E_F = (5.04 − (4.14))/1 = 0.90 eV, from 0 to −1.

#### The F-on-O substitute, on site O20

##### Charge +1

VASP printed this energy after each step of the relaxation, in eV, and then these last iterations.

```
   1 F= -.24640084E+04 E0= -.24640084E+04  d E =-.523883E-20
   1 F= -.24644828E+04 E0= -.24644828E+04  d E =-.246448E+04
   2 F= -.24648191E+04 E0= -.24648191E+04  d E =-.246482E+04
   3 F= -.24648512E+04 E0= -.24648512E+04  d E =-.246485E+04
   4 F= -.24648825E+04 E0= -.24648825E+04  d E =-.246488E+04
   5 F= -.24648916E+04 E0= -.24648916E+04  d E =-.246489E+04
   6 F= -.24648976E+04 E0= -.24648976E+04  d E =-.246490E+04
   7 F= -.24649005E+04 E0= -.24649005E+04  d E =-.246490E+04
   8 F= -.24649022E+04 E0= -.24649022E+04  d E =-.246490E+04
   9 F= -.24649041E+04 E0= -.24649041E+04  d E =-.246490E+04
  10 F= -.24649050E+04 E0= -.24649050E+04  d E =-.246490E+04
  11 F= -.24649060E+04 E0= -.24649060E+04  d E =-.246491E+04
  12 F= -.24649071E+04 E0= -.24649071E+04  d E =-.246491E+04
  13 F= -.24649075E+04 E0= -.24649075E+04  d E =-.246491E+04
  14 F= -.24649083E+04 E0= -.24649083E+04  d E =-.246491E+04
   1 F= -.24649082E+04 E0= -.24649082E+04  d E =-.100814E-37

       N       E                     dE             d eps       ncg     rms          rms(c)
...
DAV:   6    -0.246490834481E+04    0.23118E-02   -0.47417E-02  1768   0.528E-01    0.417E-01
DAV:   7    -0.246490919243E+04   -0.84761E-03   -0.23568E-02  1752   0.331E-01    0.288E-01
DAV:   8    -0.246490828402E+04    0.90841E-03   -0.60451E-03  1304   0.211E-01    0.204E-01
DAV:   9    -0.246490813492E+04    0.14910E-03   -0.44520E-03  1256   0.136E-01    0.104E-01
DAV:  10    -0.246490821145E+04   -0.76528E-04   -0.27179E-03  1128   0.108E-01    0.915E-02
DAV:  11    -0.246490820039E+04    0.11056E-04   -0.69421E-04   728   0.772E-02
   1 F= -.24649082E+04 E0= -.24649082E+04  d E =-.100814E-37

  free  energy   TOTEN  =     -2464.90820039 eV
  energy  without entropy=    -2464.90820039  energy(sigma->0) =    -2464.90820039
```

At this charge every ion could keep its nominal one. It started from the perfect crystal's positions, slightly shaken. In 16 steps F fell by 0.90 eV, E0 ended at −2464.9082 eV, and the largest force ended at 0.044 eV/Å. Its electrons are even in number, and this run had no unpaired spins.

Its atoms are O 1 to 71, F 72, Zn 73 to 88, Ce 89 to 112 and Tl 113 to 128. These are the relaxed atoms nearest to the defect, and any others that moved far.

| Atom | From the defect (Å) | Offset x, y, z (Å) | Moved (Å) |
|---|---|---|---|
| F72 (the defect's) | 0.00 | 0.00 0.00 0.00 | 0.15 |
| Zn76 | 2.05 | −1.83 0.47 0.80 | 0.19 |
| Ce92 | 2.45 | 0.28 −1.91 −1.51 | 0.07 |
| Ce111 | 2.51 | 0.29 1.93 −1.57 | 0.10 |
| O61 | 2.60 | −1.52 2.10 −0.23 | 0.09 |
| O48 | 2.67 | 2.10 −1.63 −0.18 | 0.09 |
| Zn83 | 2.70 | 2.62 0.10 0.63 | 0.09 |
| O19 | 2.72 | −0.89 −2.56 0.22 | 0.28 |
| Tl115 | 2.78 | 0.15 −1.72 2.18 | 0.14 |
| O34 | 2.81 | 2.14 1.79 −0.29 | 0.09 |
| O28 | 2.82 | 0.27 0.04 −2.81 | 0.10 |
| O1 | 3.26 | −1.95 −0.03 2.61 | 0.09 |
| O8 | 3.35 | −3.34 −0.02 −0.28 | 0.01 |
| Tl120 | 3.61 | 0.80 1.51 3.18 | 0.06 |

VASP's levels round the last filled one were these, in eV.

```
 k-point     1 :       0.2300   -0.2300    0.2080
  band No.  band energies     occupation
    555       3.8285      2.00000
    556       3.8680      2.00000
    557       3.9934      2.00000
    558       4.1294      2.00000
    559       4.2314      2.00000
    560       4.2718      2.00000
    561       5.2840      0.00000
    562       5.3021      0.00000
    563       5.3160      0.00000
    564       5.3270      0.00000
    565       5.3386      0.00000
    566       5.3434      0.00000
```

The mean potential at the atoms differs from the perfect cell's so that +0.014 eV is added to each, and the perfect cell's highest filled level, 4.232 eV, is taken away. The shares are from VASP's projections on the atoms.

| Band | Level (eV) | Filling | Atoms spanned | Largest shares |
|---|---|---|---|---|
| 560 | 0.05 | 1.00 | 20 | Tl117 13%, O1 10%, O24 7% |
| 561 | 1.07 | 0.00 | 10 | Ce95 17%, Ce102 16%, Ce107 12% |

VASP's potentials at the atoms were these, in eV.

```
       1 -73.3386       2 -73.4271       3 -73.6022       4 -73.3838       5 -73.3894
       6 -73.4545       7 -73.2657       8 -73.5034       9 -73.6224      10 -73.6035
      11 -73.5677      12 -73.5979      13 -73.2647      14 -73.7477      15 -73.6253
      16 -73.6153      17 -73.5289      18 -73.3742      19 -73.3900      20 -73.3532
      21 -73.3929      22 -73.3374      23 -73.3420      24 -73.3536      25 -73.4318
      26 -73.6544      27 -73.4892      28 -73.6934      29 -73.5042      30 -73.7295
      31 -73.6447      32 -73.7319      33 -73.4964      34 -73.5081      35 -73.1525
      36 -73.2201      37 -73.4450      38 -73.5815      39 -73.3813      40 -73.3868
      41 -73.4661      42 -73.2565      43 -73.5379      44 -73.6295      45 -73.5897
      46 -73.6609      47 -73.6486      48 -73.3931      49 -73.7708      50 -73.6211
      51 -73.5543      52 -73.4498      53 -73.4283      54 -73.3091      55 -73.3207
      56 -73.3444      57 -73.3927      58 -73.3438      59 -73.3514      60 -73.3717
      61 -73.5132      62 -73.7101      63 -73.4806      64 -73.6736      65 -73.5317
      66 -73.7764      67 -73.5925      68 -73.6961      69 -73.4962      70 -73.4828
      71 -73.1907      72 -79.3982      73 -38.2313      74 -38.3394      75 -38.4042
      76 -38.5501      77 -38.5022      78 -38.3297      79 -38.0978      80 -38.3572
      81 -38.2441      82 -38.3407      83 -38.4756      84 -38.2802      85 -38.4578
      86 -38.3309      87 -38.1127      88 -38.2954      89 -85.3384      90 -85.4025
      91 -85.1549      92 -85.1954      93 -85.1948      94 -85.4498      95 -85.4130
      96 -85.3261      97 -85.0926      98 -85.3494      99 -85.2038     100 -84.8120
     101 -85.3434     102 -85.4352     103 -85.1666     104 -84.9981     105 -85.1898
     106 -85.4498     107 -85.3948     108 -85.3246     109 -85.0945     110 -85.3422
     111 -85.3433     112 -84.8073     113 -89.6360     114 -90.0516     115 -90.0841
     116 -89.6543     117 -89.4490     118 -89.4726     119 -90.0072     120 -89.8266
     121 -89.6310     122 -90.0685     123 -89.9479     124 -89.6537     125 -89.4706
     126 -89.4728     127 -90.0102     128 -89.8063
```

The point-charge model gives +0.060 eV for the images. Beyond 5.49 Å the 85 far atoms' potentials differ from the model's by +0.019 V, with a scatter of 0.038 V. So E_corr = 0.060 − (+1)(0.019) = +0.040 eV.

E_defect − E_perfect = −2464.9082 − (−2460.9688) = −3.939 eV.

With the second sampling of k the same atoms gave this.

```
   1 F= -.24648358E+04 E0= -.24648358E+04  d E =-.327645E-33
```

There the difference is −2464.8358 − (−2460.9012) = −3.935 eV. The error bar is √(0.005² + 0.038² + 0.001²), which is rounded to 0.04 eV.

Against the pure elements, with E_F = 0, E_f = −3.939 + (0.040) + (−5.676) − (−2.857) + (+1)(4.198) = −2.52 ± 0.04 eV. It becomes −2.52 + (−1.23) − (−3.43) = −0.32 eV when O-rich and −2.52 + (−2.03) − (−3.83) = −0.72 eV when O-poor.

##### Charge 0

VASP printed this energy after each step of the relaxation, in eV, and then these last iterations.

```
   1 F= -.24589430E+04 E0= -.24589395E+04  d E =-.698785E-02  mag=     1.0000
   1 F= -.24594395E+04 E0= -.24594367E+04  d E =-.561935E-02  mag=     1.0000
   1 F= -.24595159E+04 E0= -.24595157E+04  d E =-.533798E-03  mag=     1.0000
   1 F= -.24595874E+04 E0= -.24595869E+04  d E =-.105112E-02  mag=     1.0000
   1 F= -.24595892E+04 E0= -.24595886E+04  d E =-.128546E-02  mag=     1.0000

       N       E                     dE             d eps       ncg     rms          rms(c)
DAV:   1    -0.245959043862E+04   -0.24596E+04   -0.21339E-02  1688   0.187E-01    0.969E-01
DAV:   2    -0.245958931230E+04    0.11263E-02   -0.45982E-03  1248   0.122E-01    0.519E-01
DAV:   3    -0.245958922183E+04    0.90477E-04   -0.11749E-03  1248   0.630E-02
   1 F= -.24595892E+04 E0= -.24595886E+04  d E =-.128546E-02  mag=     1.0000

  free  energy   TOTEN  =     -2459.58922183 eV
  energy  without entropy=    -2459.58793637  energy(sigma->0) =    -2459.58857910
```

It started from PET-OMat's structure, with the bonds round one or two ions bent to hold the extra charge, slightly shaken. In 5 steps F fell by 0.65 eV, E0 ended at −2459.5886 eV, and the largest force ended at 0.201 eV/Å. The cell's moment is 1.00 μB.

Its atoms are O 1 to 71, F 72, Zn 73 to 88, Ce 89 to 112 and Tl 113 to 128. These are the relaxed atoms nearest to the defect, and any others that moved far or hold much spin, with the moments that VASP found in their spheres.

| Atom | From the defect (Å) | Offset x, y, z (Å) | Moved (Å) | Moment (μB) |
|---|---|---|---|---|
| F72 (the defect's) | 0.00 | 0.00 0.00 0.00 | 0.15 | 0.00 |
| Zn76 | 2.03 | −1.78 0.52 0.83 | 0.21 | 0.00 |
| Ce92 | 2.44 | 0.34 −1.90 −1.48 | 0.07 | 0.01 |
| Ce111 | 2.52 | 0.34 1.96 −1.56 | 0.10 | 0.01 |
| O61 | 2.60 | −1.47 2.14 −0.19 | 0.08 | 0.00 |
| O48 | 2.68 | 2.16 −1.59 −0.16 | 0.09 | 0.00 |
| Zn83 | 2.76 | 2.68 0.14 0.65 | 0.10 | 0.00 |
| O19 | 2.76 | −0.72 −2.65 0.29 | 0.11 | 0.00 |
| Tl115 | 2.77 | 0.23 −1.68 2.19 | 0.10 | 0.00 |
| O28 | 2.80 | 0.33 0.06 −2.78 | 0.11 | −0.01 |
| O34 | 2.86 | 2.18 1.84 −0.26 | 0.07 | 0.00 |
| O1 | 3.25 | −1.90 0.00 2.63 | 0.08 | 0.00 |
| O8 | 3.30 | −3.29 −0.01 −0.25 | 0.01 | 0.00 |
| O17 | 3.62 | −1.65 −1.89 −2.61 | 0.04 | 0.00 |
| Ce95 | 4.49 | −1.67 0.06 −4.17 | 0.01 | 0.21 |
| Ce102 | 4.81 | 2.25 0.05 −4.26 | 0.00 | 0.17 |
| Ce90 | 6.94 | −5.48 0.05 −4.26 | 0.01 | 0.13 |
| Ce107 | 7.37 | 6.06 0.06 −4.18 | 0.00 | 0.15 |
| Ce106 | 8.05 | −3.54 2.00 −6.95 | 0.01 | 0.14 |
| Ce94 | 8.35 | 4.18 1.99 −6.94 | 0.01 | 0.12 |

VASP's levels round the last filled one were these, in eV.

```
 spin component 1
 k-point     1 :       0.2300   -0.2300    0.2080
  band No.  band energies     occupation
    556       3.8413      1.00000
    557       3.9881      1.00000
    558       4.1063      1.00000
    559       4.2134      1.00000
    560       4.2375      1.00000
    561       5.3050      0.98175
    562       5.3645      0.01717
    563       5.3780      0.00107
    564       5.4178      0.00000
    565       5.4218      0.00000
    566       5.4380      0.00000
    567       5.4431      0.00000
 spin component 2
 k-point     1 :       0.2300   -0.2300    0.2080
  band No.  band energies     occupation
    555       3.8149      1.00000
    556       3.8411      1.00000
    557       3.9879      1.00000
    558       4.1063      1.00000
    559       4.2132      1.00000
    560       4.2372      1.00000
    561       5.4410      0.00000
    562       5.4693      0.00000
    563       5.4741      0.00000
    564       5.4873      0.00000
    565       5.4990      0.00000
    566       5.5051      0.00000
```

The mean potential at the atoms differs from the perfect cell's so that −0.022 eV is added to each, and the perfect cell's highest filled level, 4.232 eV, is taken away. The shares are from VASP's projections on the atoms.

| Spin | Band | Level (eV) | Filling | Atoms spanned | Largest shares |
|---|---|---|---|---|---|
| up | 561 | 1.05 | 0.98 | 9 | Ce95 19%, Ce102 15%, Ce107 13% |
| up | 562 | 1.11 | 0.02 | 5.6 | Ce94 29%, Ce106 28%, Ce107 8% |
| down | 560 | −0.02 | 1.00 | 23 | Tl117 11%, O1 9%, O36 6% |
| down | 561 | 1.19 | 0.00 | 2 | Ce111 70%, Ce92 7%, Ce89 5% |

The orbital that holds the electron, or part of it, spans 9 atoms and lies near the conduction band's edge, so the electron has gone to the band. From this start the defect doesn't localise that carrier, so this isn't counted as a charge state of its own. The carrier is taken as free, which leaves out any weaker binding.

##### Its transition levels

Only charge +1 counts as a state of its own, so no level is found.

#### The Ba-on-Tl substitute, on site Tl6

##### Charge +1

VASP printed this energy after each step of the relaxation, in eV, and then these last iterations.

```
   1 F= -.24430128E+04 E0= -.24430128E+04  d E =-.488072E-14
   1 F= -.24432832E+04 E0= -.24432832E+04  d E =-.244328E+04
   2 F= -.24434002E+04 E0= -.24434002E+04  d E =-.244340E+04
   3 F= -.24434245E+04 E0= -.24434245E+04  d E =-.244342E+04
   4 F= -.24434423E+04 E0= -.24434423E+04  d E =-.244344E+04
   5 F= -.24434455E+04 E0= -.24434455E+04  d E =-.244345E+04
   6 F= -.24434449E+04 E0= -.24434449E+04  d E =-.244344E+04
   7 F= -.24434516E+04 E0= -.24434516E+04  d E =-.244345E+04
   8 F= -.24434504E+04 E0= -.24434504E+04  d E =-.244345E+04
   9 F= -.24434552E+04 E0= -.24434552E+04  d E =-.244346E+04
  10 F= -.24434519E+04 E0= -.24434519E+04  d E =-.244345E+04
  11 F= -.24434572E+04 E0= -.24434572E+04  d E =-.244346E+04
  12 F= -.24434536E+04 E0= -.24434536E+04  d E =-.244345E+04
  13 F= -.24434539E+04 E0= -.24434539E+04  d E =-.244345E+04
  14 F= -.24434547E+04 E0= -.24434547E+04  d E =-.244345E+04
   1 F= -.24434555E+04 E0= -.24434555E+04  d E =-.561271E-27

       N       E                     dE             d eps       ncg     rms          rms(c)
DAV:   1    -0.244345550502E+04   -0.24435E+04   -0.40860E-04   632   0.465E-02    0.122E-01
DAV:   2    -0.244345551161E+04   -0.65876E-05   -0.13259E-04   632   0.293E-02    0.401E-02
DAV:   3    -0.244345551551E+04   -0.38969E-05   -0.61472E-05   632   0.166E-02
   1 F= -.24434555E+04 E0= -.24434555E+04  d E =-.561271E-27

  free  energy   TOTEN  =     -2443.45551551 eV
  energy  without entropy=    -2443.45551551  energy(sigma->0) =    -2443.45551551
```

At this charge every ion could keep its nominal one. It started from the perfect crystal's positions, slightly shaken. In 16 steps F fell by 0.44 eV, E0 ended at −2443.4555 eV, and the largest force ended at 0.085 eV/Å. Its electrons are even in number, and this run had no unpaired spins.

Its atoms are O 1 to 72, Zn 73 to 88, Ba 89, Ce 90 to 113 and Tl 114 to 128. These are the relaxed atoms nearest to the defect, and any others that moved far.

| Atom | From the defect (Å) | Offset x, y, z (Å) | Moved (Å) |
|---|---|---|---|
| Ba89 (the defect's) | 0.00 | 0.00 0.00 0.00 | 0.12 |
| O24 | 2.57 | 1.92 −0.02 1.70 | 0.03 |
| O22 | 2.59 | −0.07 1.98 1.66 | 0.03 |
| O21 | 2.66 | 0.07 −2.25 1.42 | 0.10 |
| O23 | 2.71 | −2.27 0.04 1.47 | 0.09 |
| O61 | 3.29 | 3.07 0.61 −1.00 | 0.17 |
| Zn85 | 3.32 | 2.29 2.32 −0.63 | 0.14 |
| Tl117 | 3.39 | −2.48 1.79 −1.45 | 0.15 |
| O5 | 3.44 | 0.64 3.24 −0.95 | 0.10 |
| Tl127 | 3.46 | 1.85 −2.50 −1.51 | 0.21 |
| Zn86 | 3.70 | 3.63 −0.23 0.65 | 0.01 |
| Zn74 | 3.79 | −0.27 3.72 0.67 | 0.02 |
| Ce101 | 3.89 | 1.77 1.82 2.95 | 0.03 |
| Ce98 | 3.89 | 1.80 −1.94 2.85 | 0.01 |

VASP's levels round the last filled one were these, in eV.

```
 k-point     1 :       0.2300   -0.2300    0.2080
  band No.  band energies     occupation
    553       3.7085      2.00000
    554       3.8213      2.00000
    555       3.8748      2.00000
    556       4.0028      2.00000
    557       4.1787      2.00000
    558       4.2023      2.00000
    559       5.2944      0.00000
    560       5.3218      0.00000
    561       5.3297      0.00000
    562       5.3372      0.00000
    563       5.3471      0.00000
    564       5.3503      0.00000
```

The mean potential at the atoms differs from the perfect cell's so that +0.014 eV is added to each, and the perfect cell's highest filled level, 4.232 eV, is taken away. The shares are from VASP's projections on the atoms.

| Band | Level (eV) | Filling | Atoms spanned | Largest shares |
|---|---|---|---|---|
| 558 | −0.02 | 1.00 | 19.3 | Tl118 12%, O1 9%, Tl125 8% |
| 559 | 1.08 | 0.00 | 8.5 | Ce107 26%, Ce96 13%, Ce95 9% |

VASP's potentials at the atoms were these, in eV.

```
       1 -73.3384       2 -73.3652       3 -73.7823       4 -73.4288       5 -73.4127
       6 -73.4531       7 -73.2804       8 -73.4414       9 -73.6286      10 -73.5867
      11 -73.5514      12 -73.5667      13 -73.2630      14 -73.7412      15 -73.6392
      16 -73.5986      17 -73.4501      18 -73.4066      19 -73.3059      20 -73.2438
      21 -73.3299      22 -73.4012      23 -73.3283      24 -73.3893      25 -73.4157
      26 -73.3794      27 -73.6738      28 -73.4913      29 -73.6432      30 -73.3949
      31 -73.7285      32 -73.5480      33 -73.6967      34 -73.4801      35 -73.4588
      36 -73.3194      37 -73.2814      38 -73.3535      39 -73.7612      40 -73.3905
      41 -73.4606      42 -73.4946      43 -73.2925      44 -73.4271      45 -73.6357
      46 -73.6069      47 -73.5419      48 -73.5674      49 -73.2571      50 -73.7395
      51 -73.6261      52 -73.5764      53 -73.4569      54 -73.4171      55 -73.2719
      56 -73.2462      57 -73.3781      58 -73.3954      59 -73.3909      60 -73.3612
      61 -73.3667      62 -73.3765      63 -73.6677      64 -73.4819      65 -73.6314
      66 -73.4007      67 -73.7322      68 -73.5519      69 -73.7119      70 -73.4650
      71 -73.4602      72 -73.2822      73 -38.2907      74 -38.3821      75 -38.3791
      76 -38.2693      77 -38.5682      78 -38.3704      79 -38.0418      80 -38.4544
      81 -38.3285      82 -38.3971      83 -38.4032      84 -38.2582      85 -38.5035
      86 -38.3941      87 -38.0576      88 -38.3813      89 -39.0535      90 -85.3351
      91 -85.3914      92 -85.2191      93 -84.9781      94 -85.1185      95 -85.4578
      96 -85.3885      97 -85.3399      98 -85.1353      99 -85.2822     100 -85.1701
     101 -84.8652     102 -85.3327     103 -85.3799     104 -85.2129     105 -84.9736
     106 -85.1241     107 -85.4771     108 -85.3839     109 -85.3331     110 -85.1168
     111 -85.2804     112 -85.1927     113 -84.8252     114 -89.6183     115 -90.2129
     116 -89.9859     117 -89.7658     118 -89.5012     119 -90.1812     120 -89.8770
     121 -89.6261     122 -90.1846     123 -89.9374     124 -89.8320     125 -89.4895
     126 -89.5355     127 -90.1920     128 -89.8866
```

The point-charge model gives +0.060 eV for the images. Beyond 5.49 Å the 90 far atoms' potentials differ from the model's by +0.038 V, with a scatter of 0.032 V. So E_corr = 0.060 − (+1)(0.038) = +0.022 eV.

E_defect − E_perfect = −2443.4555 − (−2460.9688) = 17.513 eV.

With the second sampling of k the same atoms gave this.

```
   1 F= -.24434296E+04 E0= -.24434296E+04  d E =-.124891E-21
```

There the difference is −2443.4296 − (−2460.9012) = 17.472 eV. The error bar is √(0.042² + 0.032² + 0.008²), which is rounded to 0.05 eV.

Against the pure elements, with E_F = 0, E_f = 17.513 + (0.022) + (−52.815) − (−26.195) + (+1)(4.198) = −4.89 ± 0.05 eV. It becomes −4.89 + (−0.31) − (−4.36) = −0.84 eV when O-rich and −4.89 + (0.10) − (−3.55) = −1.24 eV when O-poor.

##### Charge 0

VASP printed this energy after each step of the relaxation, in eV, and then these last iterations.

```
   1 F= -.24377253E+04 E0= -.24377236E+04  d E =-.340641E-02  mag=     1.0000
   1 F= -.24380084E+04 E0= -.24380065E+04  d E =-.243801E+04  mag=     1.0000
   2 F= -.24380342E+04 E0= -.24380319E+04  d E =-.243803E+04  mag=     1.0000
   3 F= -.24381049E+04 E0= -.24381026E+04  d E =-.243810E+04  mag=     1.0000
   4 F= -.24381153E+04 E0= -.24381129E+04  d E =-.243812E+04  mag=     1.0000
   5 F= -.24381223E+04 E0= -.24381199E+04  d E =-.243812E+04  mag=     1.0000
   6 F= -.24381243E+04 E0= -.24381219E+04  d E =-.243812E+04  mag=     1.0000
   7 F= -.24380823E+04 E0= -.24380803E+04  d E =-.243808E+04  mag=     1.0000
   8 F= -.24381213E+04 E0= -.24381189E+04  d E =-.243812E+04  mag=     1.0000
   9 F= -.24380656E+04 E0= -.24380636E+04  d E =-.243807E+04  mag=     1.0000
  10 F= -.24381334E+04 E0= -.24381314E+04  d E =-.243813E+04  mag=     1.0000
  11 F= -.24380975E+04 E0= -.24380954E+04  d E =-.243810E+04  mag=     1.0000
  12 F= -.24381364E+04 E0= -.24381350E+04  d E =-.243814E+04  mag=     1.0000
  13 F= -.24381101E+04 E0= -.24381084E+04  d E =-.243811E+04  mag=     1.0000
   1 F= -.24381241E+04 E0= -.24381219E+04  d E =-.451139E-02  mag=     1.0000
   1 F= -.24381223E+04 E0= -.24381208E+04  d E =-.309907E-02  mag=    -1.0000
   1 F= -.24380553E+04 E0= -.24380535E+04  d E =-.243806E+04  mag=    -1.0000
   2 F= -.24381189E+04 E0= -.24381169E+04  d E =-.243812E+04  mag=    -1.0000
   3 F= -.24380500E+04 E0= -.24380484E+04  d E =-.243805E+04  mag=    -1.0000
   4 F= -.24381058E+04 E0= -.24381036E+04  d E =-.243811E+04  mag=    -1.0000
   5 F= -.24380463E+04 E0= -.24380451E+04  d E =-.243805E+04  mag=    -1.0000
   6 F= -.24381245E+04 E0= -.24381234E+04  d E =-.243812E+04  mag=    -1.0000
   7 F= -.24381101E+04 E0= -.24381087E+04  d E =-.243811E+04  mag=    -1.0000
   8 F= -.24380838E+04 E0= -.24380823E+04  d E =-.243808E+04  mag=    -1.0000
   9 F= -.24375755E+04 E0= -.24375738E+04  d E =-.243758E+04  mag=    -1.0000
  10 F= -.24380736E+04 E0= -.24380717E+04  d E =-.243807E+04  mag=    -1.0000
  11 F= -.24380588E+04 E0= -.24380568E+04  d E =-.243806E+04  mag=    -1.0000
  12 F= -.24380989E+04 E0= -.24380966E+04  d E =-.243810E+04  mag=    -1.0000
   1 F= -.24381069E+04 E0= -.24381050E+04  d E =-.376759E-02  mag=    -1.0000
   1 F= -.24381307E+04 E0= -.24381295E+04  d E =-.231515E-02  mag=    -1.0000
   1 F= -.24381313E+04 E0= -.24381298E+04  d E =-.311371E-02  mag=    -1.0000
   1 F= -.24381044E+04 E0= -.24381032E+04  d E =-.243810E+04  mag=    -1.0000
   2 F= -.24356034E+04 E0= -.24355984E+04  d E =-.243560E+04  mag=    -1.0000
   3 F= -.24381071E+04 E0= -.24381044E+04  d E =-.243811E+04  mag=    -1.0000
   4 F= -.24380714E+04 E0= -.24380682E+04  d E =-.243807E+04  mag=    -1.0000
   5 F= -.24381308E+04 E0= -.24381279E+04  d E =-.243813E+04  mag=    -1.0000
   6 F= -.24381227E+04 E0= -.24381200E+04  d E =-.243812E+04  mag=    -1.0000
   7 F= -.24381083E+04 E0= -.24381057E+04  d E =-.243811E+04  mag=    -1.0000
   8 F= -.24380720E+04 E0= -.24380693E+04  d E =-.243807E+04  mag=    -1.0000
   9 F= -.24381159E+04 E0= -.24381133E+04  d E =-.243812E+04  mag=    -1.0000
  10 F= -.24380681E+04 E0= -.24380653E+04  d E =-.243807E+04  mag=    -1.0000
  11 F= -.24381393E+04 E0= -.24381365E+04  d E =-.243814E+04  mag=    -1.0000
  12 F= -.24381225E+04 E0= -.24381195E+04  d E =-.243812E+04  mag=    -1.0000
  13 F= -.24381442E+04 E0= -.24381412E+04  d E =-.243814E+04  mag=    -1.0000
  14 F= -.24380761E+04 E0= -.24380736E+04  d E =-.243808E+04  mag=    -1.0000
  15 F= -.24381408E+04 E0= -.24381381E+04  d E =-.243814E+04  mag=    -1.0000
  16 F= -.24380827E+04 E0= -.24380800E+04  d E =-.243808E+04  mag=    -1.0000
  17 F= -.24381384E+04 E0= -.24381357E+04  d E =-.243814E+04  mag=    -1.0000
  18 F= -.24381367E+04 E0= -.24381338E+04  d E =-.243814E+04  mag=    -1.0000
   1 F= -.24381408E+04 E0= -.24381379E+04  d E =-.581470E-02  mag=    -1.0000

       N       E                     dE             d eps       ncg     rms          rms(c)
DAV:   1    -0.243814535015E+04   -0.24381E+04   -0.50195E-02  1575   0.266E-01    0.277E+00
DAV:   2    -0.243813964579E+04    0.57044E-02   -0.57182E-02  1410   0.133E-01    0.619E-01
DAV:   3    -0.243814078738E+04   -0.11416E-02   -0.71814E-03  1365   0.832E-02
   1 F= -.24381408E+04 E0= -.24381379E+04  d E =-.581470E-02  mag=    -1.0000

  free  energy   TOTEN  =     -2438.14078738 eV
  energy  without entropy=    -2438.13497268  energy(sigma->0) =    -2438.13788003
```

It started from PET-OMat's structure, with the bonds round one or two ions bent to hold the extra charge, slightly shaken. In 50 steps F fell by 0.42 eV, E0 ended at −2438.1379 eV, and the largest force ended at 0.168 eV/Å. The cell's moment is −1.00 μB.

Its atoms are O 1 to 72, Zn 73 to 88, Ba 89, Ce 90 to 113 and Tl 114 to 128. These are the relaxed atoms nearest to the defect, and any others that moved far or hold much spin, with the moments that VASP found in their spheres.

| Atom | From the defect (Å) | Offset x, y, z (Å) | Moved (Å) | Moment (μB) |
|---|---|---|---|---|
| Ba89 (the defect's) | 0.00 | 0.00 0.00 0.00 | 0.10 | 0.00 |
| O24 | 2.57 | 1.94 −0.03 1.68 | 0.04 | 0.00 |
| O22 | 2.57 | −0.06 1.97 1.65 | 0.03 | 0.00 |
| O21 | 2.66 | 0.10 −2.27 1.39 | 0.12 | 0.01 |
| O23 | 2.70 | −2.28 0.05 1.43 | 0.09 | 0.01 |
| Zn85 | 3.32 | 2.30 2.31 −0.65 | 0.14 | 0.00 |
| O61 | 3.33 | 3.10 0.60 −1.04 | 0.15 | 0.00 |
| Tl117 | 3.39 | −2.48 1.76 −1.49 | 0.17 | 0.00 |
| O5 | 3.42 | 0.65 3.21 −0.99 | 0.13 | 0.00 |
| Tl127 | 3.46 | 1.87 −2.50 −1.49 | 0.19 | 0.00 |
| Zn86 | 3.71 | 3.65 −0.25 0.62 | 0.01 | 0.00 |
| Zn74 | 3.76 | −0.26 3.70 0.64 | 0.01 | 0.00 |
| Ce101 | 3.88 | 1.78 1.81 2.94 | 0.04 | 0.00 |
| Ce98 | 3.89 | 1.82 −1.95 2.84 | 0.03 | −0.02 |
| Ce95 | 3.96 | −2.03 −2.01 2.75 | 0.02 | −0.33 |
| Ce107 | 6.65 | 5.72 −2.02 2.72 | 0.01 | −0.28 |
| Ce108 | 6.77 | −0.14 −3.96 5.49 | 0.01 | −0.11 |

VASP's levels round the last filled one were these, in eV.

```
 spin component 1
 k-point     1 :       0.2300   -0.2300    0.2080
  band No.  band energies     occupation
    553       3.7014      1.00000
    554       3.8057      1.00000
    555       3.8612      1.00000
    556       3.9915      1.00000
    557       4.1481      1.00000
    558       4.1751      1.00000
    559       5.4750      0.00000
    560       5.4923      0.00000
    561       5.4956      0.00000
    562       5.5006      0.00000
    563       5.5127      0.00000
    564       5.5195      0.00000
 spin component 2
 k-point     1 :       0.2300   -0.2300    0.2080
  band No.  band energies     occupation
    554       3.8057      1.00000
    555       3.8614      1.00000
    556       3.9912      1.00000
    557       4.1482      1.00000
    558       4.1752      1.00000
    559       5.3228      0.87527
    560       5.3554      0.12471
    561       5.3968      0.00002
    562       5.4410      0.00000
    563       5.4433      0.00000
    564       5.4595      0.00000
    565       5.4688      0.00000
```

The mean potential at the atoms differs from the perfect cell's so that −0.023 eV is added to each, and the perfect cell's highest filled level, 4.232 eV, is taken away. The shares are from VASP's projections on the atoms.

| Spin | Band | Level (eV) | Filling | Atoms spanned | Largest shares |
|---|---|---|---|---|---|
| up | 558 | −0.08 | 1.00 | 15.2 | Tl125 16%, O37 13%, O54 8% |
| up | 559 | 1.22 | 0.00 | 10.7 | Ce103 17%, Ce90 14%, Ce91 13% |
| down | 559 | 1.07 | 0.88 | 6.4 | Ce95 29%, Ce107 22%, Ce108 10% |
| down | 560 | 1.10 | 0.12 | 3.9 | Ce107 42%, Ce95 27%, Ce109 6% |

The orbital that holds the electron, or part of it, spans 6.4 atoms and lies near the conduction band's edge, so the electron has gone to the band. From this start the defect doesn't localise that carrier, so this isn't counted as a charge state of its own. The carrier is taken as free, which leaves out any weaker binding.

##### Its transition levels

Only charge +1 counts as a state of its own, so no level is found.

#### The H interstitial, from void 6

##### Charge +1, started as a proton on O

VASP printed this energy after each step of the relaxation, in eV, and then these last iterations.

```
   1 F= -.24681741E+04 E0= -.24681741E+04  d E =-.337161E-32
   1 F= -.24692174E+04 E0= -.24692174E+04  d E =-.246922E+04
   2 F= -.24693635E+04 E0= -.24693635E+04  d E =-.246936E+04
   3 F= -.24694639E+04 E0= -.24694639E+04  d E =-.246946E+04
   4 F= -.24695359E+04 E0= -.24695359E+04  d E =-.246954E+04
   5 F= -.24696038E+04 E0= -.24696038E+04  d E =-.246960E+04
   6 F= -.24696404E+04 E0= -.24696404E+04  d E =-.246964E+04
   7 F= -.24696649E+04 E0= -.24696649E+04  d E =-.246966E+04
   8 F= -.24696927E+04 E0= -.24696927E+04  d E =-.246969E+04
   9 F= -.24697128E+04 E0= -.24697128E+04  d E =-.246971E+04
  10 F= -.24697228E+04 E0= -.24697228E+04  d E =-.246972E+04
  11 F= -.24697301E+04 E0= -.24697301E+04  d E =-.246973E+04
  12 F= -.24697390E+04 E0= -.24697390E+04  d E =-.246974E+04
  13 F= -.24697421E+04 E0= -.24697421E+04  d E =-.246974E+04
  14 F= -.24697474E+04 E0= -.24697474E+04  d E =-.246975E+04
  15 F= -.24697537E+04 E0= -.24697537E+04  d E =-.246975E+04
  16 F= -.24697570E+04 E0= -.24697570E+04  d E =-.246976E+04
  17 F= -.24697593E+04 E0= -.24697593E+04  d E =-.246976E+04
  18 F= -.24697612E+04 E0= -.24697612E+04  d E =-.246976E+04
   1 F= -.24697614E+04 E0= -.24697614E+04  d E =-.210540E-27

       N       E                     dE             d eps       ncg     rms          rms(c)
...
DAV:   7    -0.246976271324E+04    0.60124E-02   -0.83195E-02  1648   0.592E-01    0.474E-01
DAV:   8    -0.246976206682E+04    0.64641E-03   -0.16885E-02  1808   0.417E-01    0.440E-01
DAV:   9    -0.246976146496E+04    0.60186E-03   -0.82914E-03  1400   0.274E-01    0.207E-01
DAV:  10    -0.246976132501E+04    0.13995E-03   -0.62325E-03  1336   0.219E-01    0.137E-01
DAV:  11    -0.246976155814E+04   -0.23313E-03   -0.52480E-03  1280   0.139E-01    0.171E-01
DAV:  12    -0.246976142902E+04    0.12912E-03   -0.13300E-03   912   0.947E-02
   1 F= -.24697614E+04 E0= -.24697614E+04  d E =-.210540E-27

  free  energy   TOTEN  =     -2469.76142902 eV
  energy  without entropy=    -2469.76142902  energy(sigma->0) =    -2469.76142902
```

At this charge every ion could keep its nominal one. It started from the perfect crystal's positions. In 20 steps F fell by 1.59 eV, E0 ended at −2469.7614 eV, and the largest force ended at 0.069 eV/Å. Its electrons are even in number, and this run had no unpaired spins.

Its atoms are H 1, O 2 to 73, Zn 74 to 89, Ce 90 to 113 and Tl 114 to 129. These are the relaxed atoms nearest to the defect, and any others that moved far.

| Atom | From the defect (Å) | Offset x, y, z (Å) | Moved (Å) |
|---|---|---|---|
| H1 (the defect's) | 0.00 | 0.00 0.00 0.00 |  |
| O72 | 0.99 | −0.56 −0.81 −0.12 | 0.21 |
| O39 | 1.62 | 1.18 1.09 −0.20 | 0.32 |
| Tl122 | 2.30 | −0.20 1.46 1.77 | 0.62 |
| Ce111 | 2.38 | 1.54 −0.89 −1.57 | 0.13 |
| Zn76 | 2.84 | −0.34 −2.75 0.63 | 0.25 |
| Ce100 | 3.01 | −2.42 −0.93 −1.53 | 0.09 |
| O69 | 3.03 | −0.42 −0.88 −2.86 | 0.06 |
| Zn88 | 3.20 | 2.93 1.00 0.82 | 0.20 |
| O9 | 3.21 | 1.57 −2.79 −0.24 | 0.20 |
| O51 | 3.37 | 1.54 1.04 −2.81 | 0.08 |
| O19 | 3.37 | −0.01 −2.25 2.50 | 0.17 |
| O73 | 3.41 | 2.26 0.45 2.52 | 0.09 |
| O50 | 3.42 | −0.42 3.39 −0.06 | 0.11 |
| O56 | 4.65 | 3.89 2.53 0.17 | 0.63 |

VASP's levels round the last filled one were these, in eV.

```
 k-point     1 :       0.2300   -0.2300    0.2080
  band No.  band energies     occupation
    555       3.8086      2.00000
    556       3.9049      2.00000
    557       4.0046      2.00000
    558       4.1228      2.00000
    559       4.2653      2.00000
    560       4.3155      2.00000
    561       5.2981      0.00000
    562       5.3160      0.00000
    563       5.3306      0.00000
    564       5.3367      0.00000
    565       5.3536      0.00000
    566       5.3565      0.00000
```

The mean potential at the atoms differs from the perfect cell's so that +0.010 eV is added to each, and the perfect cell's highest filled level, 4.232 eV, is taken away. The shares are from VASP's projections on the atoms.

| Band | Level (eV) | Filling | Atoms spanned | Largest shares |
|---|---|---|---|---|
| 560 | 0.09 | 1.00 | 13.8 | Tl118 17%, O2 12%, O19 10% |
| 561 | 1.08 | 0.00 | 11.3 | Ce91 17%, Ce96 13%, Ce108 9% |

VASP's potentials at the atoms were these, in eV.

```
       1 -36.9243       2 -73.2239       3 -73.4129       4 -73.5502       5 -73.3905
       6 -73.4110       7 -73.4295       8 -73.2514       9 -73.5739      10 -73.5812
      11 -73.5675      12 -73.6184      13 -73.6675      14 -73.3055      15 -73.7574
      16 -73.6059      17 -73.5601      18 -73.3875      19 -73.3450      20 -73.2939
      21 -73.3151      22 -73.3213      23 -73.3796      24 -73.3411      25 -73.3198
      26 -73.3284      27 -73.4904      28 -73.7193      29 -73.4583      30 -73.6780
      31 -73.5048      32 -73.7830      33 -73.5715      34 -73.6556      35 -73.4749
      36 -73.5114      37 -73.1659      38 -73.3594      39 -73.4000      40 -73.5413
      41 -73.3780      42 -73.3017      43 -73.4515      44 -73.2529      45 -73.4582
      46 -73.6111      47 -73.5846      48 -73.5324      49 -73.5517      50 -73.2803
      51 -73.7754      52 -73.6291      53 -73.5575      54 -73.5066      55 -73.4486
      56 -73.2821      57 -73.3789      58 -73.3432      59 -73.3506      60 -73.3511
      61 -73.3578      62 -73.4239      63 -73.5239      64 -73.6656      65 -73.4627
      66 -73.6724      67 -73.4081      68 -73.8181      69 -73.6136      70 -73.7441
      71 -73.4696      72 -74.2200      73 -73.1847      74 -38.2427      75 -38.3170
      76 -38.4135      77 -38.3926      78 -38.4369      79 -38.3362      80 -38.0545
      81 -38.3321      82 -38.2269      83 -38.3143      84 -38.4276      85 -38.3156
      86 -38.4832      87 -38.3388      88 -38.1817      89 -38.2893      90 -85.3341
      91 -85.4281      92 -85.1394      93 -85.0069      94 -85.1917      95 -85.4339
      96 -85.3738      97 -85.3159      98 -85.0791      99 -85.3236     100 -85.2449
     101 -84.7836     102 -85.3874     103 -85.3769     104 -85.1643     105 -85.0993
     106 -85.2916     107 -85.4373     108 -85.3594     109 -85.3142     110 -85.0837
     111 -85.3367     112 -85.2575     113 -84.7847     114 -89.5962     115 -90.0321
     116 -89.9415     117 -89.6199     118 -89.4079     119 -89.4459     120 -89.9972
     121 -89.8375     122 -89.9435     123 -90.0109     124 -90.0976     125 -89.7127
     126 -89.6077     127 -89.4701     128 -89.9518     129 -89.7512
```

The point-charge model gives +0.060 eV for the images. Beyond 5.49 Å the 83 far atoms' potentials differ from the model's by +0.012 V, with a scatter of 0.043 V. So E_corr = 0.060 − (+1)(0.012) = +0.048 eV.

E_defect − E_perfect = −2469.7614 − (−2460.9688) = −8.793 eV.

With the second sampling of k the same atoms gave this.

```
   1 F= -.24696715E+04 E0= -.24696715E+04  d E =-.149796E-13
```

There the difference is −2469.6715 − (−2460.9012) = −8.770 eV. The error bar is √(0.022² + 0.043² + 0.003²), which is rounded to 0.05 eV.

Against the pure elements, with E_F = 0, E_f = −8.793 + (0.048) − (−3.410) + (+1)(4.198) = −1.14 ± 0.05 eV. It becomes −1.14 − (−1.01) = −0.13 eV when O-rich and −1.14 − (−0.60) = −0.53 eV when O-poor.

##### Charge +1, another start

VASP printed this energy after each step of the relaxation, in eV, and then these last iterations.

```
   1 F= -.24682723E+04 E0= -.24682723E+04  d E =-.445845E-24
   1 F= -.24679393E+04 E0= -.24679393E+04  d E =-.246794E+04
   2 F= -.24683659E+04 E0= -.24683659E+04  d E =-.246837E+04
   3 F= -.24683976E+04 E0= -.24683976E+04  d E =-.246840E+04
   4 F= -.24684088E+04 E0= -.24684088E+04  d E =-.246841E+04
   5 F= -.24684139E+04 E0= -.24684139E+04  d E =-.246841E+04
   6 F= -.24684147E+04 E0= -.24684147E+04  d E =-.246841E+04
   7 F= -.24684176E+04 E0= -.24684176E+04  d E =-.246842E+04
   8 F= -.24684148E+04 E0= -.24684148E+04  d E =-.246841E+04
   9 F= -.24684193E+04 E0= -.24684193E+04  d E =-.246842E+04
  10 F= -.24683954E+04 E0= -.24683954E+04  d E =-.246840E+04
  11 F= -.24684220E+04 E0= -.24684220E+04  d E =-.246842E+04
  12 F= -.24684186E+04 E0= -.24684186E+04  d E =-.246842E+04
  13 F= -.24684230E+04 E0= -.24684230E+04  d E =-.246842E+04
  14 F= -.24684193E+04 E0= -.24684193E+04  d E =-.246842E+04
   1 F= -.24684200E+04 E0= -.24684200E+04  d E =-.270479E-16

       N       E                     dE             d eps       ncg     rms          rms(c)
DAV:   1    -0.246842001476E+04   -0.24684E+04   -0.29365E-04   608   0.364E-02    0.104E-01
DAV:   2    -0.246842002692E+04   -0.12166E-04   -0.11852E-04   608   0.263E-02    0.266E-02
DAV:   3    -0.246842003163E+04   -0.47052E-05   -0.53127E-05   584   0.144E-02
   1 F= -.24684200E+04 E0= -.24684200E+04  d E =-.270479E-16

  free  energy   TOTEN  =     -2468.42003163 eV
  energy  without entropy=    -2468.42003163  energy(sigma->0) =    -2468.42003163
```

At this charge every ion could keep its nominal one. It started from PET-OMat's structure, slightly shaken. In 16 steps F fell by 0.15 eV, E0 ended at −2468.4200 eV, and the largest force ended at 0.052 eV/Å. Its electrons are even in number, and this run had no unpaired spins.

Its atoms are H 1, O 2 to 73, Zn 74 to 89, Ce 90 to 113 and Tl 114 to 129. These are the relaxed atoms nearest to the defect, and any others that moved far.

| Atom | From the defect (Å) | Offset x, y, z (Å) | Moved (Å) |
|---|---|---|---|
| H1 (the defect's) | 0.00 | 0.00 0.00 0.00 |  |
| Tl122 | 1.69 | 1.27 0.18 −1.10 | 0.34 |
| Tl129 | 2.49 | −0.70 −2.19 0.96 | 0.11 |
| Tl116 | 2.82 | −1.30 2.50 −0.11 | 0.08 |
| O72 | 3.12 | 0.75 −1.72 −2.49 | 0.12 |
| Tl128 | 3.14 | 1.35 −0.06 2.84 | 0.12 |
| O20 | 3.31 | −2.23 1.41 −2.00 | 0.09 |
| O50 | 3.37 | 0.73 2.30 −2.36 | 0.15 |
| O19 | 3.38 | 1.32 −3.10 0.24 | 0.03 |
| O73 | 3.39 | 3.36 −0.42 0.11 | 0.19 |
| Tl115 | 3.57 | −2.91 0.04 2.07 | 0.04 |
| Tl126 | 3.58 | 2.42 2.54 0.70 | 0.13 |
| Zn80 | 3.75 | −3.46 0.08 −1.44 | 0.02 |
| O39 | 3.76 | 2.76 0.38 −2.52 | 0.13 |

VASP's levels round the last filled one were these, in eV.

```
 k-point     1 :       0.2300   -0.2300    0.2080
  band No.  band energies     occupation
    555       3.8034      2.00000
    556       3.8462      2.00000
    557       3.9824      2.00000
    558       4.0945      2.00000
    559       4.1839      2.00000
    560       4.2461      2.00000
    561       5.3234      0.00000
    562       5.3457      0.00000
    563       5.3583      0.00000
    564       5.3611      0.00000
    565       5.3767      0.00000
    566       5.3795      0.00000
```

The mean potential at the atoms differs from the perfect cell's so that +0.003 eV is added to each, and the perfect cell's highest filled level, 4.232 eV, is taken away. The shares are from VASP's projections on the atoms.

| Band | Level (eV) | Filling | Atoms spanned | Largest shares |
|---|---|---|---|---|
| 560 | 0.02 | 1.00 | 17.5 | Tl118 14%, O2 11%, O26 9% |
| 561 | 1.09 | 0.00 | 12 | Ce108 12%, Ce95 11%, Ce91 11% |

VASP's potentials at the atoms were these, in eV.

```
       1 -35.0775       2 -73.2668       3 -73.3707       4 -73.6176       5 -73.3540
       6 -73.3881       7 -73.4349       8 -73.2486       9 -73.4891      10 -73.5959
      11 -73.5650      12 -73.5520      13 -73.6111      14 -73.2502      15 -73.7082
      16 -73.5912      17 -73.5632      18 -73.4346      19 -73.3966      20 -73.2690
      21 -73.2562      22 -73.3210      23 -73.3702      24 -73.3362      25 -73.3618
      26 -73.3633      27 -73.4030      28 -73.6548      29 -73.4651      30 -73.6056
      31 -73.4060      32 -73.6931      33 -73.5599      34 -73.6800      35 -73.4300
      36 -73.4498      37 -73.1610      38 -73.2405      39 -73.9220      40 -73.5492
      41 -73.3559      42 -73.4224      43 -73.4384      44 -73.2428      45 -73.4765
      46 -73.5936      47 -73.5640      48 -73.6058      49 -73.6237      50 -73.3335
      51 -73.7314      52 -73.5860      53 -73.5526      54 -73.4758      55 -73.4082
      56 -73.3283      57 -73.2850      58 -73.3420      59 -73.3934      60 -73.3303
      61 -73.3104      62 -73.4090      63 -73.4685      64 -73.6438      65 -73.4411
      66 -73.6181      67 -73.3958      68 -73.7543      69 -73.5636      70 -73.6822
      71 -73.4598      72 -73.5338      73 -73.4427      74 -38.2329      75 -38.3248
      76 -38.4398      77 -38.2907      78 -38.5124      79 -38.3165      80 -38.0401
      81 -38.3088      82 -38.2147      83 -38.3421      84 -38.4205      85 -38.2967
      86 -38.4793      87 -38.3501      88 -38.2810      89 -38.3131      90 -85.3014
      91 -85.3641      92 -85.1418      93 -85.0105      94 -85.1119      95 -85.4238
      96 -85.3431      97 -85.2885      98 -85.0616      99 -85.2673     100 -85.2400
     101 -84.7902     102 -85.3509     103 -85.3670     104 -85.1338     105 -85.0024
     106 -85.1912     107 -85.4152     108 -85.3567     109 -85.3011     110 -85.0626
     111 -85.3560     112 -85.1846     113 -84.7982     114 -89.5965     115 -90.0403
     116 -89.9287     117 -89.6677     118 -89.4648     119 -89.4826     120 -89.9914
     121 -89.8394     122 -90.5830     123 -90.2059     124 -89.9491     125 -89.6601
     126 -89.5530     127 -89.4682     128 -90.0317     129 -89.8442
```

The point-charge model gives +0.060 eV for the images. Beyond 5.49 Å the 87 far atoms' potentials differ from the model's by +0.013 V, with a scatter of 0.039 V. So E_corr = 0.060 − (+1)(0.013) = +0.047 eV.

E_defect − E_perfect = −2468.4200 − (−2460.9688) = −7.451 eV.

With the second sampling of k the same atoms gave this.

```
   1 F= -.24683461E+04 E0= -.24683461E+04  d E =-.531549E-43
```

There the difference is −2468.3461 − (−2460.9012) = −7.445 eV. The error bar is √(0.006² + 0.039² + 0.009²), which is rounded to 0.04 eV.

Against the pure elements, with E_F = 0, E_f = −7.451 + (0.047) − (−3.410) + (+1)(4.198) = 0.20 ± 0.04 eV. It becomes 0.20 − (−1.01) = 1.21 eV when O-rich and 0.20 − (−0.60) = 0.81 eV when O-poor. The first start shown for this charge has a formation energy lower by 1.340 eV, and that one counts.

##### Charge 0

VASP printed this energy after each step of the relaxation, in eV, and then these last iterations.

```
   1 F= -.24625026E+04 E0= -.24625018E+04  d E =-.160260E-02  mag=    -1.0000
   1 F= -.24627175E+04 E0= -.24627169E+04  d E =-.246272E+04  mag=    -1.0000
   2 F= -.24630167E+04 E0= -.24630161E+04  d E =-.246302E+04  mag=    -1.0000
   3 F= -.24630107E+04 E0= -.24630095E+04  d E =-.246301E+04  mag=    -1.0000
   4 F= -.24630748E+04 E0= -.24630738E+04  d E =-.246307E+04  mag=    -1.0000
   5 F= -.24630807E+04 E0= -.24630796E+04  d E =-.246308E+04  mag=    -1.0000
   6 F= -.24630844E+04 E0= -.24630831E+04  d E =-.246308E+04  mag=    -1.0000
   7 F= -.24630162E+04 E0= -.24630146E+04  d E =-.246302E+04  mag=    -1.0000
   8 F= -.24630839E+04 E0= -.24630825E+04  d E =-.246308E+04  mag=    -1.0000
   9 F= -.24630924E+04 E0= -.24630911E+04  d E =-.246309E+04  mag=    -1.0000
  10 F= -.24630909E+04 E0= -.24630896E+04  d E =-.246309E+04  mag=    -1.0000
  11 F= -.24630978E+04 E0= -.24630964E+04  d E =-.246310E+04  mag=    -1.0000
  12 F= -.24630136E+04 E0= -.24630118E+04  d E =-.246301E+04  mag=    -1.0000
  13 F= -.24630802E+04 E0= -.24630788E+04  d E =-.246308E+04  mag=    -1.0000
  14 F= -.24630713E+04 E0= -.24630698E+04  d E =-.246307E+04  mag=    -1.0000
  15 F= -.24630877E+04 E0= -.24630862E+04  d E =-.246309E+04  mag=    -1.0000
  16 F= -.24630904E+04 E0= -.24630887E+04  d E =-.246309E+04  mag=    -1.0000
   1 F= -.24630946E+04 E0= -.24630925E+04  d E =-.420678E-02  mag=    -1.0000

       N       E                     dE             d eps       ncg     rms          rms(c)
DAV:   1    -0.246309743829E+04   -0.24631E+04   -0.39767E-02  1344   0.328E-01    0.171E+00
DAV:   2    -0.246309472868E+04    0.27096E-02   -0.18694E-02  1272   0.120E-01    0.791E-01
DAV:   3    -0.246309461510E+04    0.11358E-03   -0.25961E-03  1248   0.795E-02
   1 F= -.24630946E+04 E0= -.24630925E+04  d E =-.420678E-02  mag=    -1.0000

  free  energy   TOTEN  =     -2463.09461510 eV
  energy  without entropy=    -2463.09040832  energy(sigma->0) =    -2463.09251171
```

It started from PET-OMat's structure, with the bonds round one or two ions bent to hold the extra charge, slightly shaken. In 18 steps F fell by 0.59 eV, E0 ended at −2463.0925 eV, and the largest force ended at 0.191 eV/Å. The cell's moment is −1.00 μB.

Its atoms are H 1, O 2 to 73, Zn 74 to 89, Ce 90 to 113 and Tl 114 to 129. These are the relaxed atoms nearest to the defect, and any others that moved far or hold much spin, with the moments that VASP found in their spheres.

| Atom | From the defect (Å) | Offset x, y, z (Å) | Moved (Å) | Moment (μB) |
|---|---|---|---|---|
| H1 (the defect's) | 0.00 | 0.00 0.00 0.00 |  | 0.00 |
| Tl122 | 1.70 | 1.26 0.18 −1.12 | 0.35 | 0.00 |
| Tl129 | 2.49 | −0.72 −2.19 0.95 | 0.11 | 0.00 |
| Tl116 | 2.83 | −1.31 2.50 −0.13 | 0.08 | 0.00 |
| O72 | 3.12 | 0.74 −1.71 −2.50 | 0.13 | 0.00 |
| Tl128 | 3.15 | 1.35 −0.05 2.84 | 0.14 | 0.00 |
| O20 | 3.33 | −2.25 1.42 −2.00 | 0.11 | 0.00 |
| O19 | 3.35 | 1.30 −3.08 0.23 | 0.03 | 0.00 |
| O50 | 3.37 | 0.71 2.29 −2.36 | 0.17 | 0.00 |
| O73 | 3.39 | 3.36 −0.39 0.10 | 0.17 | 0.00 |
| Tl126 | 3.57 | 2.40 2.55 0.68 | 0.13 | 0.00 |
| Tl115 | 3.64 | −2.98 0.10 2.09 | 0.09 | 0.00 |
| Zn80 | 3.76 | −3.47 0.08 −1.45 | 0.02 | 0.00 |
| O39 | 3.77 | 2.76 0.39 −2.54 | 0.14 | 0.00 |
| Ce95 | 7.27 | −2.45 0.28 6.84 | 0.00 | −0.25 |
| Ce108 | 8.09 | −3.18 −3.63 −6.49 | 0.02 | −0.13 |
| Ce107 | 8.66 | 5.29 0.28 6.85 | 0.00 | −0.23 |

VASP's levels round the last filled one were these, in eV.

```
 spin component 1
 k-point     1 :       0.2300   -0.2300    0.2080
  band No.  band energies     occupation
    555       3.8040      1.00000
    556       3.8378      1.00000
    557       3.9926      1.00000
    558       4.0949      1.00000
    559       4.1781      1.00000
    560       4.2377      1.00000
    561       5.4784      0.00000
    562       5.4897      0.00000
    563       5.4976      0.00000
    564       5.5102      0.00000
    565       5.5139      0.00000
    566       5.5216      0.00000
 spin component 2
 k-point     1 :       0.2300   -0.2300    0.2080
  band No.  band energies     occupation
    556       3.8380      1.00000
    557       3.9927      1.00000
    558       4.0949      1.00000
    559       4.1782      1.00000
    560       4.2380      1.00000
    561       5.3123      0.92004
    562       5.3520      0.07987
    563       5.3851      0.00009
    564       5.4176      0.00000
    565       5.4354      0.00000
    566       5.4500      0.00000
    567       5.4537      0.00000
```

The mean potential at the atoms differs from the perfect cell's so that −0.030 eV is added to each, and the perfect cell's highest filled level, 4.232 eV, is taken away. The shares are from VASP's projections on the atoms.

| Spin | Band | Level (eV) | Filling | Atoms spanned | Largest shares |
|---|---|---|---|---|---|
| up | 560 | −0.02 | 1.00 | 21.6 | Tl118 11%, O2 10%, O26 8% |
| up | 561 | 1.22 | 0.00 | 11.4 | Ce111 19%, Ce90 11%, Ce102 10% |
| down | 561 | 1.05 | 0.92 | 8.6 | Ce95 21%, Ce107 19%, Ce108 11% |
| down | 562 | 1.09 | 0.08 | 4.5 | Ce95 32%, Ce107 32%, Ce108 7% |

The orbital that holds the electron, or part of it, spans 8.6 atoms and lies near the conduction band's edge, so the electron has gone to the band. From this start the defect doesn't localise that carrier, so this isn't counted as a charge state of its own. The carrier is taken as free, which leaves out any weaker binding.

##### Charge −1

VASP printed this energy after each step of the relaxation, in eV, and then these last iterations.

```
   1 F= -.24566061E+04 E0= -.24566018E+04  d E =-.864202E-02  mag=     2.0000
   1 F= -.24570974E+04 E0= -.24570918E+04  d E =-.245710E+04  mag=     2.0000
   2 F= -.24573704E+04 E0= -.24573642E+04  d E =-.245737E+04  mag=     2.0000
   3 F= -.24575093E+04 E0= -.24575034E+04  d E =-.245751E+04  mag=     2.0000
   4 F= -.24576015E+04 E0= -.24575958E+04  d E =-.245760E+04  mag=     2.0000
   5 F= -.24576176E+04 E0= -.24576121E+04  d E =-.245762E+04  mag=     2.0000
   6 F= -.24576487E+04 E0= -.24576436E+04  d E =-.245765E+04  mag=     2.0000
   7 F= -.24576323E+04 E0= -.24576277E+04  d E =-.245763E+04  mag=     2.0000
   8 F= -.24576039E+04 E0= -.24575990E+04  d E =-.245760E+04  mag=     2.0000
   9 F= -.24576397E+04 E0= -.24576355E+04  d E =-.245764E+04  mag=     2.0000
  10 F= -.24576454E+04 E0= -.24576406E+04  d E =-.245765E+04  mag=     2.0000
  11 F= -.24576684E+04 E0= -.24576638E+04  d E =-.245767E+04  mag=     2.0000
  12 F= -.24576488E+04 E0= -.24576447E+04  d E =-.245765E+04  mag=     2.0000
  13 F= -.24576776E+04 E0= -.24576732E+04  d E =-.245768E+04  mag=     2.0000
  14 F= -.24576811E+04 E0= -.24576770E+04  d E =-.245768E+04  mag=     2.0000
  15 F= -.24576901E+04 E0= -.24576867E+04  d E =-.245769E+04  mag=     2.0000
  16 F= -.24576955E+04 E0= -.24576923E+04  d E =-.245770E+04  mag=     2.0000
  17 F= -.24576558E+04 E0= -.24576526E+04  d E =-.245766E+04  mag=     2.0000
  18 F= -.24577010E+04 E0= -.24576979E+04  d E =-.245770E+04  mag=     2.0000
  19 F= -.24577063E+04 E0= -.24577028E+04  d E =-.245771E+04  mag=     2.0000
  20 F= -.24576488E+04 E0= -.24576448E+04  d E =-.245765E+04  mag=     2.0000
  21 F= -.24577017E+04 E0= -.24576980E+04  d E =-.245770E+04  mag=     2.0000
  22 F= -.24576909E+04 E0= -.24576875E+04  d E =-.245769E+04  mag=     2.0000
   1 F= -.24576956E+04 E0= -.24576923E+04  d E =-.665714E-02  mag=     2.0000
   1 F= -.24576860E+04 E0= -.24576830E+04  d E =-.610357E-02  mag=     2.0000
   1 F= -.24576924E+04 E0= -.24576890E+04  d E =-.245769E+04  mag=     2.0000
   2 F= -.24575492E+04 E0= -.24575460E+04  d E =-.245755E+04  mag=     2.0000
   3 F= -.24577000E+04 E0= -.24576967E+04  d E =-.245770E+04  mag=     2.0000
   4 F= -.24576854E+04 E0= -.24576825E+04  d E =-.245769E+04  mag=     2.0000
   5 F= -.24576916E+04 E0= -.24576884E+04  d E =-.245769E+04  mag=     2.0000
   6 F= -.24576239E+04 E0= -.24576197E+04  d E =-.245762E+04  mag=     2.0000
   7 F= -.24577037E+04 E0= -.24576998E+04  d E =-.245770E+04  mag=     2.0000
   8 F= -.24576764E+04 E0= -.24576726E+04  d E =-.245768E+04  mag=     2.0000
   9 F= -.24577130E+04 E0= -.24577094E+04  d E =-.245771E+04  mag=     2.0000
  10 F= -.24576975E+04 E0= -.24576943E+04  d E =-.245770E+04  mag=     2.0000
  11 F= -.24577051E+04 E0= -.24577020E+04  d E =-.245771E+04  mag=     2.0000
  12 F= -.24576908E+04 E0= -.24576866E+04  d E =-.245769E+04  mag=     2.0000
  13 F= -.24577073E+04 E0= -.24577035E+04  d E =-.245771E+04  mag=     2.0000
  14 F= -.24577073E+04 E0= -.24577040E+04  d E =-.245771E+04  mag=     2.0000
  15 F= -.24576929E+04 E0= -.24576895E+04  d E =-.245769E+04  mag=     2.0000
  16 F= -.24576008E+04 E0= -.24575968E+04  d E =-.245760E+04  mag=     2.0000
   1 F= -.24577010E+04 E0= -.24576976E+04  d E =-.680275E-02  mag=     2.0000

       N       E                     dE             d eps       ncg     rms          rms(c)
DAV:   1    -0.245770296499E+04   -0.24577E+04   -0.36778E-02  2224   0.239E-01    0.118E+00
DAV:   2    -0.245770126883E+04    0.16962E-02   -0.66729E-03  1248   0.121E-01    0.655E-01
DAV:   3    -0.245770100036E+04    0.26847E-03   -0.15053E-03  1248   0.727E-02
   1 F= -.24577010E+04 E0= -.24576976E+04  d E =-.680275E-02  mag=     2.0000

  free  energy   TOTEN  =     -2457.70100036 eV
  energy  without entropy=    -2457.69419762  energy(sigma->0) =    -2457.69759899
```

It started from PET-OMat's structure, with the bonds round one or two ions bent to hold the extra charge, slightly shaken. In 42 steps F fell by 1.09 eV, E0 ended at −2457.6976 eV, and the largest force ended at 0.414 eV/Å. The cell's moment is 2.00 μB.

Its atoms are H 1, O 2 to 73, Zn 74 to 89, Ce 90 to 113 and Tl 114 to 129. These are the relaxed atoms nearest to the defect, and any others that moved far or hold much spin, with the moments that VASP found in their spheres.

| Atom | From the defect (Å) | Offset x, y, z (Å) | Moved (Å) | Moment (μB) |
|---|---|---|---|---|
| H1 (the defect's) | 0.00 | 0.00 0.00 0.00 |  | 0.00 |
| Tl122 | 1.67 | 1.24 0.22 −1.11 | 0.34 | 0.00 |
| Tl129 | 2.46 | −0.71 −2.16 0.96 | 0.11 | 0.00 |
| Tl116 | 2.84 | −1.33 2.51 −0.10 | 0.09 | 0.00 |
| O72 | 3.08 | 0.69 −1.69 −2.49 | 0.12 | −0.01 |
| Tl128 | 3.18 | 1.33 −0.01 2.89 | 0.18 | 0.00 |
| O19 | 3.33 | 1.32 −3.05 0.25 | 0.05 | 0.00 |
| O50 | 3.35 | 0.68 2.27 −2.37 | 0.20 | 0.00 |
| O73 | 3.38 | 3.36 −0.34 0.11 | 0.16 | 0.00 |
| O20 | 3.38 | −2.30 1.48 −2.00 | 0.15 | 0.00 |
| Tl126 | 3.56 | 2.33 2.60 0.69 | 0.18 | 0.00 |
| Tl115 | 3.62 | −2.94 0.06 2.11 | 0.08 | 0.00 |
| O39 | 3.75 | 2.75 0.43 −2.51 | 0.16 | 0.00 |
| Zn81 | 3.77 | 3.01 −2.16 0.69 | 0.04 | 0.00 |
| Ce111 | 4.98 | 2.67 −1.69 −3.85 | 0.07 | 0.27 |
| O56 | 6.29 | 5.87 1.14 −1.98 | 0.39 | 0.00 |
| Ce102 | 6.51 | 0.73 0.23 −6.47 | 0.01 | 0.11 |
| Ce95 | 7.29 | −2.47 0.30 6.85 | 0.01 | 0.36 |
| Ce91 | 7.53 | 0.71 −3.61 −6.56 | 0.01 | 0.17 |
| Ce103 | 7.82 | 0.71 4.19 −6.57 | 0.02 | 0.19 |
| Ce108 | 8.08 | −3.20 −3.61 −6.49 | 0.01 | 0.18 |
| Ce96 | 8.35 | −3.18 4.19 −6.48 | 0.02 | 0.13 |
| Ce107 | 8.66 | 5.29 0.31 6.86 | 0.02 | 0.32 |

VASP's levels round the last filled one were these, in eV.

```
 spin component 1
 k-point     1 :       0.2300   -0.2300    0.2080
  band No.  band energies     occupation
    557       3.9675      1.00000
    558       4.0615      1.00000
    559       4.1469      1.00000
    560       4.2105      1.00000
    561       5.4005      0.99998
    562       5.4442      0.85260
    563       5.4746      0.13399
    564       5.4903      0.01339
    565       5.5148      0.00004
    566       5.5446      0.00000
    567       5.5509      0.00000
    568       5.5729      0.00000
 spin component 2
 k-point     1 :       0.2300   -0.2300    0.2080
  band No.  band energies     occupation
    555       3.7868      1.00000
    556       3.8045      1.00000
    557       3.9671      1.00000
    558       4.0617      1.00000
    559       4.1468      1.00000
    560       4.2104      1.00000
    561       5.6204      0.00000
    562       5.6324      0.00000
    563       5.6486      0.00000
    564       5.6537      0.00000
    565       5.6673      0.00000
    566       5.6763      0.00000
```

The mean potential at the atoms differs from the perfect cell's so that −0.067 eV is added to each, and the perfect cell's highest filled level, 4.232 eV, is taken away. The shares are from VASP's projections on the atoms.

| Spin | Band | Level (eV) | Filling | Atoms spanned | Largest shares |
|---|---|---|---|---|---|
| up | 562 | 1.15 | 0.85 | 8.8 | Ce95 24%, Ce107 15%, Ce103 9% |
| up | 563 | 1.18 | 0.13 | 9.2 | Ce111 23%, Ce103 12%, Ce107 12% |
| down | 560 | −0.09 | 1.00 | 24 | Tl118 10%, O26 8%, O2 8% |
| down | 561 | 1.32 | 0.00 | 9.6 | Ce106 23%, Ce99 16%, Ce100 7% |

The orbital that holds the electron, or part of it, spans 8.8 atoms and lies near the conduction band's edge, so the electron has gone to the band. From this start the defect doesn't localise that carrier, so this isn't counted as a charge state of its own. The carrier is taken as free, which leaves out any weaker binding.

##### Its transition levels

Only charge +1 counts as a state of its own, so no level is found.

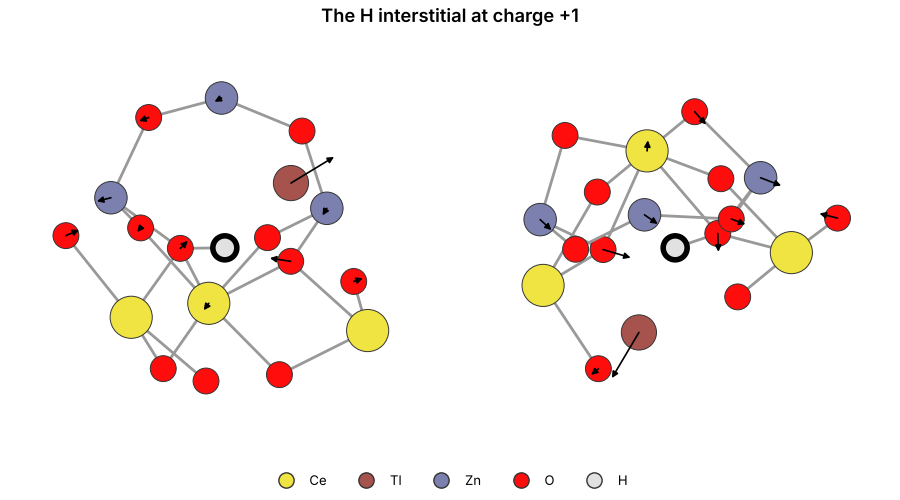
The relaxed atoms within 3.7 Å of the H interstitial at charge +1, in two views. The defect's own atom has a thick black ring. An arrow starts at an atom's new place and shows the move that brought it there, 2 times enlarged, where that is over 0.1 Å.

### All the dopants' energies

| Dopant | Charge | O-rich (eV) | O-poor (eV) | Error bar (eV) |
|---|---|---|---|---|
| Sc-on-Zn substitute | +1 | −0.57 | −0.97 | 0.06 |
| Li-on-Zn substitute | −1 | 0.63 | 1.03 | 0.03 |
| Y-on-Ce substitute | −1 | 0.59 | 0.99 | 0.05 |
| N-on-O substitute | +1 | 2.64 | 1.83 | 0.10 |
| N-on-O substitute | 0 | 2.91 | 2.10 | 0.03 |
| N-on-O substitute | −1 | 3.82 | 3.01 | 0.04 |
| F-on-O substitute | +1 | −0.32 | −0.72 | 0.04 |
| Ba-on-Tl substitute | +1 | −0.84 | −1.24 | 0.05 |
| H interstitial | +1 | −0.13 | −0.53 | 0.05 |

These are for a Fermi level at the valence band's top. A value that stays negative at the crystal's own Fermi level means that the dopant would alloy with it, or form a compound that wasn't counted.

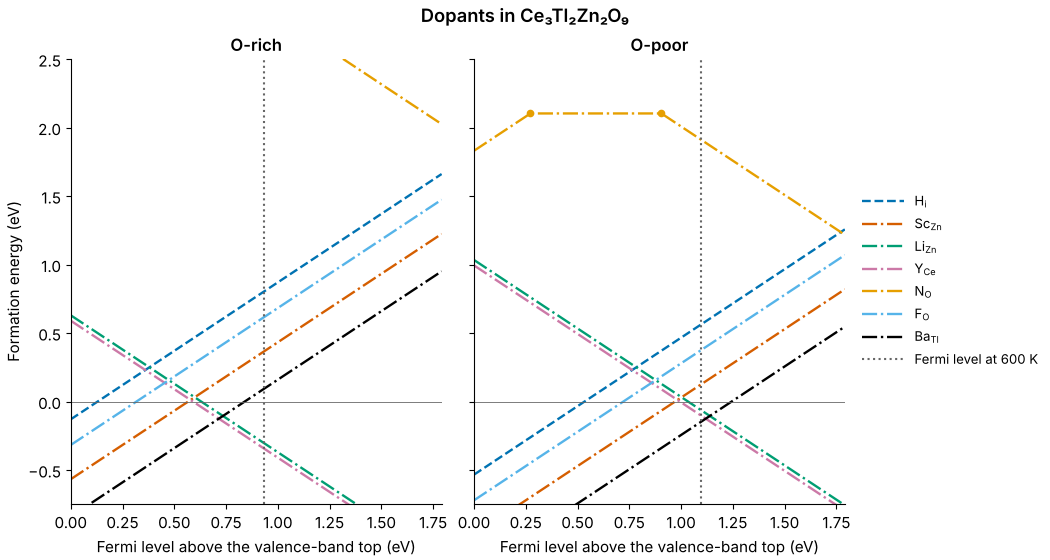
Each dopant's formation energy against the Fermi level, in the lowest of the charge states that gave an energy, under O-rich and O-poor conditions. A line's slope is the charge, and a dot is a transition level. Each dopant is as rich as its element and the binaries that were calculated allow, and its subscript is the site that it takes, or i between the sites. The dotted line is the Fermi level at which the undoped crystal is neutral at 600 K. Lines above 2.5 eV or below −0.7 eV are cut off.

| Dopant | Transition levels (eV above the valence band's top) |
|---|---|
| Sc-on-Zn substitute | +1 throughout, of the charges tried |
| Li-on-Zn substitute | −1 throughout, of the charges tried |
| Y-on-Ce substitute | −1 throughout, of the charges tried |
| N-on-O substitute | (+1/0) at 0.27 ± 0.08; (0/−1) at 0.90 ± 0.06 |
| F-on-O substitute | +1 throughout, of the charges tried |
| Ba-on-Tl substitute | +1 throughout, of the charges tried |
| H interstitial | +1 throughout, of the charges tried |

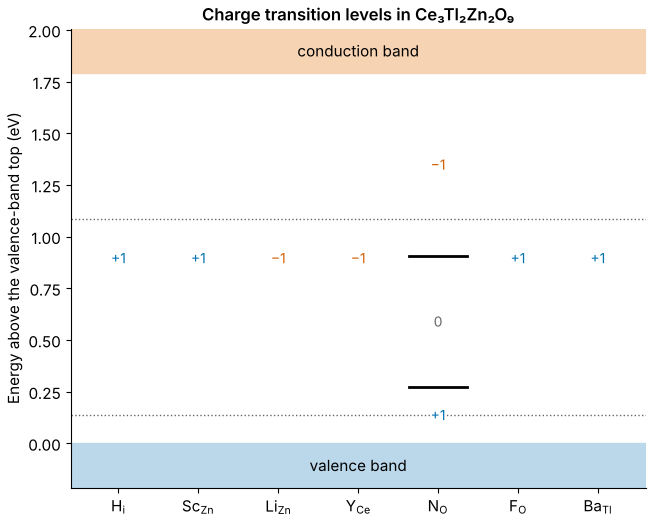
Each dopant's transition levels in the gap, as black bars, with the charge that it takes for a Fermi level between them. Only some charges were tried, so a level can be missing, most of all for a dear defect. One without a bar keeps one of those charges across the gap, and a range too narrow for a label has none. The band edges are HSE06's, and the dotted lines are those of r²SCAN+rVV10.

### What doping would give

For each dopant the neutrality of the crystal was solved again, with 1.0×10¹⁸ of its atoms per cm³ put in whether or not they would dissolve. The native defects reach equilibrium with them at 600 K, and all are then frozen and cooled to 300 K. Where native defects are cheap they take up a dopant's charge, and the carriers stay near the undoped crystal's, which has 2.9×10⁸ holes and 1.6×10³ electrons per cm³ when O-rich and under 1 holes and 5.7×10¹⁵ electrons per cm³ when O-poor.

| Dopant | Condition | Fermi level at 600 K (eV) | Commonest native defect (cm⁻³) | Fermi level at 300 K (eV) | Free holes (cm⁻³) | Free electrons (cm⁻³) | Self-trapped carriers (cm⁻³) | The sought free carrier, middle 68% of 150 draws from the error bars |
|---|---|---|---|---|---|---|---|---|
| Sc-on-Zn substitute | O-rich | 0.94 | Tl-on-Zn antisite, 2.5×10¹⁹ | 0.73 | 2.8×10⁸ | 1.7×10³ | not calculated | electrons, 1.8×10² to 1.1×10⁵ |
| Sc-on-Zn substitute | O-poor | 1.25 | Zn vacancy, 4.4×10¹⁷ | 1.55 | under 1 | 1.1×10¹⁷ | not calculated | electrons, 3.3×10¹⁶ to 4.3×10¹⁷ |
| Li-on-Zn substitute | O-rich | 0.93 | Tl-on-Zn antisite, 2.6×10¹⁹ | 0.72 | 2.9×10⁸ | 1.6×10³ | not calculated | holes, 4.5×10⁶ to 2.7×10⁹ |
| Li-on-Zn substitute | O-poor | 0.96 | O vacancy, 4.8×10¹⁷ | 1.40 | under 1 | 4.1×10¹⁴ | not calculated | holes, under 1 |
| Y-on-Ce substitute | O-rich | 0.93 | Tl-on-Zn antisite, 2.6×10¹⁹ | 0.72 | 2.9×10⁸ | 1.6×10³ | not calculated | holes, 4.5×10⁶ to 2.7×10⁹ |
| Y-on-Ce substitute | O-poor | 0.96 | O vacancy, 4.8×10¹⁷ | 1.40 | under 1 | 4.1×10¹⁴ | not calculated | holes, under 1 |
| N-on-O substitute | O-rich | 0.93 | Tl-on-Zn antisite, 2.6×10¹⁹ | 0.92 | 1.5×10⁵ | 3.1×10⁶ | not calculated | holes, 3.8×10⁴ to 4.5×10⁵ |
| N-on-O substitute | O-poor | 0.97 | O vacancy, 3.7×10¹⁷ | 0.94 | 7.6×10⁴ | 6.2×10⁶ | not calculated | holes, 1.0×10⁴ to 2.2×10⁵ |
| F-on-O substitute | O-rich | 0.94 | Tl-on-Zn antisite, 2.5×10¹⁹ | 0.73 | 2.8×10⁸ | 1.7×10³ | not calculated | electrons, 1.8×10² to 1.1×10⁵ |
| F-on-O substitute | O-poor | 1.25 | Zn vacancy, 4.4×10¹⁷ | 1.55 | under 1 | 1.1×10¹⁷ | not calculated | electrons, 3.3×10¹⁶ to 4.3×10¹⁷ |
| Ba-on-Tl substitute | O-rich | 0.94 | Tl-on-Zn antisite, 2.5×10¹⁹ | 0.73 | 2.8×10⁸ | 1.7×10³ | not calculated | electrons, 1.8×10² to 1.1×10⁵ |
| Ba-on-Tl substitute | O-poor | 1.25 | Zn vacancy, 4.4×10¹⁷ | 1.55 | under 1 | 1.1×10¹⁷ | not calculated | electrons, 3.3×10¹⁶ to 4.3×10¹⁷ |
| H interstitial | O-rich | 0.94 | Tl-on-Zn antisite, 2.5×10¹⁹ | 0.73 | 2.8×10⁸ | 1.7×10³ | not calculated | electrons, 1.8×10² to 1.1×10⁵ |
| H interstitial | O-poor | 1.25 | Zn vacancy, 4.4×10¹⁷ | 1.55 | under 1 | 1.1×10¹⁷ | not calculated | electrons, 3.3×10¹⁶ to 4.3×10¹⁷ |

### Limits

Each dopant was tried on one site, from one start for each charge, or from two spin states for a second carrier on an anion or in a d shell, and all of hydrogen's charges started from its neutral structure, with +1 also started as a proton on the one anion nearest to that. One that would rather sit elsewhere, or pair with a native defect, could compensate itself, and that wasn't tested. The error bars leave out the cell's size and the functional.

Further known sources of error: the PAW files or their frozen cores.

